# Simulated properties of BaZn3Au5, polymorph S248

BaZn3Au5 is treated as an alloy, with no charges. A structure search gave the polymorphs and their orderings their names. “The learned potential” is the interatomic potential of that search. PET-MAD and PET-OMat are open learned potentials, and are named wherever they're used. Our DFT code, like VASP, is a plane-wave DFT code. These logs supplement a report on the compound, whose other calculations supply the inputs that aren't derived here.

S248, an ordered state, as relaxed in r²SCAN+rVV10 with no U, in fractional coordinates:
P1; a 5.535, b 7.368, c 9.142, α 79.8, β 81.9, γ 87.0
Ba 0.503 0.395 0.014
Ba 0.092 0.984 0.519
Zn 0.635 0.678 0.397
Zn 0.040 0.049 0.107
Zn 0.759 0.910 0.906
Zn 0.261 0.893 0.893
Zn 0.321 0.470 0.639
Zn 0.577 0.316 0.433
Au 0.648 0.030 0.316
Au 0.216 0.541 0.365
Au 0.837 0.462 0.608
Au 0.933 0.704 0.139
Au 0.955 0.331 0.225
Au 0.546 0.143 0.712
Au 0.031 0.219 0.832
Au 0.430 0.834 0.145
Au 0.031 0.621 0.832
Au 0.556 0.760 0.692
Ba has 14 or 16 neighbours at 3.25–3.95 Å (uncounted ones from 3.76); Zn has 9 to 12 neighbours at 2.50–4.03 Å (uncounted ones from 2.91); Au has 8 to 12 neighbours at 2.50–4.15 Å (uncounted ones from 3.31).

A calculation below may use another cell or other axes, or relax the structure again.

## Elastic constants of BaZn3Au5, polymorph S248

The elastic tensor says how hard the crystal is to deform in each way, and so whether it is mechanically stable, how stiff a polycrystal or a film of it would be, and how fast sound travels in it. It is found here by straining the cell a little, relaxing the atoms and reading the stress.

### The set-up

The calculations are in VASP, with the projector augmented-wave method, plane waves up to 600 eV and r²SCAN+rVV10. The cell has 18 atoms, and its k-mesh is 8×6×5, centred on Γ. Since it is treated as a metal, as this cell has no gap at rest in this functional without spin polarisation, the levels are filled by linear tetrahedra, without Blöchl's correction and ignoring SIGMA, and the strains are twice the usual ones. Both lessen the swing of the shear constants with the mesh. There is no spin polarisation or spin–orbit coupling. Every distorted cell keeps that mesh and the same Fourier grids, of which the finer is 120×150×192, so that the errors of the grids cancel between cells. VASP calculates one fixed geometry at a time, which is called a point, and a quasi-Newton optimiser outside it moves the atoms between points, with a first guess at the curvatures that it corrects as it goes. The first point of a run starts from rough orbitals in PBE.

These settings move the minimum a little, so the cell was relaxed again, from where an earlier relaxation had ended, and then the atoms alone. The points' volumes were 363.21, 362.92, 362.93, 362.93, 362.93, 362.93, 362.93, 362.93, 362.93, 362.93, 362.93, 362.93, 362.93, 362.93, 362.93, 362.93 and 362.93 Å³. A soft crystal's stress depends strongly on where its atoms sit, so the limit on forces is 3 meV/Å, or 6 after eight points. VASP's input for the last of these points was:

```
ENCUT = 600
PREC = Normal
LASPH = True
GGA_COMPAT = False
LMAXMIX = 6
LREAL = False
ISIF = 2
ALGO = Normal
EDIFF = 9e-07
NELM = 100
NELMIN = 14
NBANDS = 158
ISMEAR = -4
SIGMA = 0.03
NGXF = 120
NGYF = 150
NGZF = 192
NGX = 36
NGY = 48
NGZ = 60
AMIX = 0.4
AMIX_MAG = 0.6
BMIX_MAG = 0.3
AMIN = 0.1
METAGGA = R2SCAN
LUSE_VDW = True
IVDW_NL = 2
BPARAM = 11.95
CPARAM = 0.0093
```

The run was last resumed at point 16, which starts the electrons afresh. There they settled in these cycles, whose columns are the step, the energy in eV, its change, the change of the band energy, the number of evaluations, and the residuals of the orbitals and of the density:

```
DAV:   1    -0.608015969280E+03   -0.60802E+03   -0.81314E+00 61840   0.334E+01    0.544E+00
DAV:   2    -0.607516477264E+03    0.49949E+00   -0.25508E+00 69464   0.331E+01    0.869E+00
DAV:   3    -0.607551178553E+03   -0.34701E-01   -0.48735E-01 72424   0.559E+00    0.809E+00
DAV:   4    -0.607546086112E+03    0.50924E-02   -0.38116E-02 63512   0.421E+00    0.590E+00
DAV:   5    -0.607531049757E+03    0.15036E-01   -0.11904E-01 64880   0.551E+00    0.224E+00
DAV:   6    -0.607527979790E+03    0.30700E-02   -0.24777E-02 67312   0.326E+00    0.126E+00
DAV:   7    -0.607525408698E+03    0.25711E-02   -0.68693E-03 65720   0.141E+00    0.764E-01
DAV:   8    -0.607525101891E+03    0.30681E-03   -0.21650E-03 75400   0.584E-01    0.471E-01
DAV:   9    -0.607524974056E+03    0.12783E-03   -0.82293E-04 73376   0.362E-01    0.224E-01
DAV:  10    -0.607524940811E+03    0.33245E-04   -0.58623E-04 70512   0.353E-01    0.823E-02
DAV:  11    -0.607524978175E+03   -0.37364E-04   -0.15234E-04 64352   0.135E-01    0.528E-02
DAV:  12    -0.607525009531E+03   -0.31357E-04   -0.49740E-05 59520   0.141E-01    0.102E-02
DAV:  13    -0.607525007613E+03    0.19183E-05   -0.13038E-05 56608   0.592E-02    0.922E-03
DAV:  14    -0.607525012350E+03   -0.47370E-05   -0.94021E-07 25376   0.253E-02    0.228E-03
DAV:  15    -0.607525013448E+03   -0.10979E-05   -0.45729E-07 25472   0.114E-02    0.140E-03
DAV:  16    -0.607525013071E+03    0.37673E-06   -0.38763E-07 25376   0.112E-02
```

For each point the next listing has VASP's last cycle, its energy in eV and its stress, and then the largest force. The stress is in kbar, in the order xx, yy, zz, xy, yz, zx, and is positive in compression. Below, stresses are multiplied by −0.1, to be in GPa and positive in tension, and are put in the order xx, yy, zz, yz, xz, xy.

```
point 1
DAV:  16    -0.607517555355E+03    0.28651E-06   -0.61474E-07 25352   0.131E-02
   1 F= -.60751756E+03 E0= -.60751756E+03  d E =0.000000E+00
  in kB      -2.87903    -1.83383     1.10866     1.06400     0.02787     0.59201
  largest force 61.3 meV/Å
point 2
DAV:  15    -0.607523797974E+03   -0.78900E-07   -0.11289E-06 26024   0.239E-02
   1 F= -.60752380E+03 E0= -.60752380E+03  d E =0.000000E+00
  in kB      -0.85421    -0.42110    -0.94315     0.22306    -0.10185     0.13344
  largest force 39.3 meV/Å
point 3
DAV:  11    -0.607524930816E+03   -0.36901E-06   -0.10334E-06 25592   0.205E-02
   1 F= -.60752493E+03 E0= -.60752493E+03  d E =0.000000E+00
  in kB      -0.60834    -0.63748    -0.78998    -0.09749    -0.06199    -0.03968
  largest force 8.8 meV/Å
point 4
DAV:   5    -0.607524931511E+03   -0.58535E-07   -0.51534E-07 23032   0.902E-03
   1 F= -.60752493E+03 E0= -.60752493E+03  d E =0.000000E+00
  in kB      -0.59299    -0.61568    -0.79248    -0.09975    -0.06147    -0.03677
  largest force 8.3 meV/Å
point 5
DAV:  10    -0.607524998469E+03   -0.35432E-06   -0.15493E-06 27600   0.246E-02
   1 F= -.60752500E+03 E0= -.60752500E+03  d E =0.000000E+00
  in kB      -0.56275    -0.49223    -0.78657    -0.21872     0.03517    -0.01928
  largest force 6.0 meV/Å
point 6
DAV:   9    -0.607525023166E+03    0.79750E-06   -0.11005E-06 23488   0.165E-02
   1 F= -.60752502E+03 E0= -.60752502E+03  d E =0.000000E+00
  in kB      -0.51892    -0.46361    -0.66395    -0.19824     0.02294    -0.03614
  largest force 20.0 meV/Å
point 7
DAV:   9    -0.607525004002E+03    0.39458E-06   -0.17312E-06 25464   0.162E-02
   1 F= -.60752500E+03 E0= -.60752500E+03  d E =0.000000E+00
  in kB      -0.56278    -0.56466    -0.81379    -0.21112    -0.02113    -0.01618
  largest force 23.4 meV/Å
point 8
DAV:  17    -0.607525005242E+03   -0.83014E-06   -0.54932E-07 25296   0.988E-03
   1 F= -.60752501E+03 E0= -.60752501E+03  d E =0.000000E+00
  in kB      -0.44941    -0.44535    -0.69185    -0.20966    -0.01926    -0.01487
  largest force 4.1 meV/Å
point 9
DAV:  14    -0.607525012556E+03   -0.32735E-07   -0.17387E-07 22480   0.681E-03
   1 F= -.60752501E+03 E0= -.60752501E+03  d E =0.000000E+00
  in kB      -0.55320    -0.57431    -0.69812    -0.15314    -0.03073    -0.04665
  largest force 2.7 meV/Å
point 10
DAV:  14    -0.607525015475E+03   -0.42171E-07   -0.31969E-07 22448   0.416E-03
   1 F= -.60752502E+03 E0= -.60752502E+03  d E =0.000000E+00
  in kB      -0.54642    -0.54574    -0.74278    -0.17804    -0.01418    -0.04167
  largest force 8.6 meV/Å
point 11
DAV:  14    -0.607525015696E+03   -0.45235E-07   -0.19121E-07 22448   0.484E-03
   1 F= -.60752502E+03 E0= -.60752502E+03  d E =0.000000E+00
  in kB      -0.56439    -0.55135    -0.71831    -0.16084    -0.00574    -0.04492
  largest force 7.0 meV/Å
point 12
DAV:  14    -0.607525011880E+03   -0.15476E-07   -0.22853E-07 22448   0.510E-03
   1 F= -.60752501E+03 E0= -.60752501E+03  d E =0.000000E+00
  in kB      -0.54845    -0.56324    -0.71860    -0.15423    -0.02763    -0.03603
  largest force 7.3 meV/Å
point 13
DAV:  14    -0.607525015814E+03   -0.29322E-07   -0.35543E-07 22432   0.394E-03
   1 F= -.60752502E+03 E0= -.60752502E+03  d E =0.000000E+00
  in kB      -0.53685    -0.52213    -0.73062    -0.18527     0.00074    -0.04547
  largest force 7.4 meV/Å
point 14
DAV:  14    -0.607525019837E+03   -0.52074E-07   -0.35156E-07 22448   0.523E-03
   1 F= -.60752502E+03 E0= -.60752502E+03  d E =0.000000E+00
  in kB      -0.58060    -0.49619    -0.71918    -0.18063     0.01738    -0.05188
  largest force 9.6 meV/Å
point 15
DAV:  14    -0.607525006809E+03   -0.22992E-07   -0.25049E-07 22448   0.376E-03
   1 F= -.60752501E+03 E0= -.60752501E+03  d E =0.000000E+00
  in kB      -0.53581    -0.59249    -0.71098    -0.13635    -0.04128    -0.02619
  largest force 8.4 meV/Å
point 16
DAV:  16    -0.607525013071E+03    0.37673E-06   -0.38763E-07 25376   0.112E-02
   1 F= -.60752501E+03 E0= -.60752501E+03  d E =0.000000E+00
  in kB      -0.60545    -0.62165    -0.74465    -0.15383    -0.02978    -0.04561
  largest force 1.7 meV/Å
point 17
DAV:  14    -0.607525012553E+03    0.27278E-07   -0.20742E-08 22448   0.129E-03
   1 F= -.60752501E+03 E0= -.60752501E+03  d E =0.000000E+00
  in kB      -0.55814    -0.57791    -0.70116    -0.15267    -0.03077    -0.04653
  largest force 2.5 meV/Å
```

The last point's cell, and its atoms' positions in Å and forces in eV/Å, follow. The atoms are in the order 6 Zn, 2 Ba and 10 Au.

```
  volume of cell :      362.93
      direct lattice vectors                 reciprocal lattice vectors
     5.497110200  0.029729300  0.004485100     0.181989729 -0.010365701 -0.024398267
     0.416812600  7.337660600 -0.008376900    -0.000718166  0.136297493 -0.023230369
     1.294288500  1.540713900  8.999681700    -0.000091365  0.000132032  0.111105577

 POSITION                                       TOTAL-FORCE (eV/Angst)
 -----------------------------------------------------------------------------------
      4.30152      5.59367      3.55489        -0.001090      0.000121      0.001346
      0.38254      0.55664      0.94569         0.000142      0.000794      0.000203
      5.72404      8.11096      8.14774         0.000142      0.000100      0.000310
      2.96992      7.93492      8.03321         0.000106      0.000033     -0.000187
      2.78745      4.45491      5.74955         0.000478      0.000154     -0.000195
      3.83966      2.98063      3.92649         0.001458     -0.000229     -0.000269
      2.94859      2.95257      0.13315         0.000671     -0.000168     -0.000615
      1.58543      8.00043      4.65897         0.000067      0.000711     -0.000401
      3.98902      0.71942      2.82742        -0.000978      0.001727     -0.000051
      1.88164      4.56269      3.28453        -0.000922     -0.002125     -0.001051
      5.57970      4.33453      5.46714         0.000292     -0.000670      0.001024
      5.62209      5.40359      1.21443         0.000616     -0.000312     -0.001029
      5.67181      2.81302      2.07453        -0.000173     -0.000518     -0.001637
      3.97856      2.15809      6.41226         0.000700     -0.001316      0.000235
      1.33498      2.89031      7.49534        -0.000670     -0.000582      0.000732
      2.90199      6.35278      1.30098        -0.000810      0.000046     -0.000878
      1.50034      5.83376      7.48751        -0.000289      0.000425      0.001259
      4.26898      6.66080      6.21360         0.000262      0.001809      0.001204
 -----------------------------------------------------------------------------------
    total drift:                               -0.008701     -0.021953      0.013826
```

This is the unstrained structure of polymorph S248. Reduced by its symmetry, with the conventional cell in Å and degrees and one atom of each site, it is:

```
P1; a 5.497, b 7.349, c 9.222, α 80.0, β 81.8, γ 86.4
Ba 0.503 0.397 0.015
Ba 0.092 0.981 0.519
Zn 0.638 0.677 0.395
Zn 0.041 0.054 0.105
Zn 0.759 0.912 0.906
Zn 0.262 0.893 0.893
Zn 0.321 0.472 0.639
Zn 0.572 0.312 0.436
Au 0.650 0.030 0.314
Au 0.215 0.544 0.365
Au 0.837 0.460 0.607
Au 0.938 0.704 0.135
Au 0.952 0.331 0.230
Au 0.545 0.142 0.712
Au 0.030 0.219 0.833
Au 0.431 0.834 0.145
Au 0.030 0.620 0.833
Au 0.556 0.760 0.691
Ba has 15 or 18 neighbours at 3.25–3.91 Å; Zn has 9 to 12 neighbours at 2.50–4.03 Å; Au has 8 to 12 neighbours at 2.50–4.20 Å.
```

Tensors and directions refer to the Cartesian frame of the conventional cell's vectors. In it the conventional cell's vectors, in Å, are:

```
a = 5.4971 0.0297 0.0045
b = 0.4168 7.3377 -0.0084
c = 1.2943 1.5407 8.9997
```

### The strained cells

Hooke's law in Voigt's notation is σ = C ε, where the indices 1 to 6 stand for xx, yy, zz, yz, xz and xy, and a shear is the engineering strain, twice the tensor's entry. The symmetry of this cell leaves 21 independent constants. Each strain gives six stresses, and 6 strains fix them all. Each is taken with both signs, and half the difference of the two stresses is used, which cancels the stress at rest and the term of second order. In each run the first point has the atoms carried along by the strain, and the later ones relax them at a fixed cell. The last geometry is calculated again, from its own orbitals, since the stress settles later than the energy. The forces' change between such repeats is their noise, and can take them a little over the limit.

Strain 1 is ε₄ = 3%.

```
point 1
DAV:  13    -0.607491164269E+03    0.19237E-06   -0.43328E-07 26130   0.180E-02
   1 F= -.60749116E+03 E0= -.60749116E+03  d E =0.000000E+00
  in kB       0.42820    -0.05948     1.90045    -0.54691    -9.88938     1.47665
  largest force 150.1 meV/Å
point 2
DAV:  12    -0.607505997127E+03   -0.24475E-06   -0.53339E-06 54390   0.388E-02
   1 F= -.60750600E+03 E0= -.60750600E+03  d E =0.000000E+00
  in kB      -0.07294     1.73125     0.98440    -1.69712    -5.45379     0.67198
  largest force 19.9 meV/Å
point 3
DAV:  11    -0.607506412434E+03   -0.72172E-06   -0.77948E-06 40860   0.179E-02
   1 F= -.60750641E+03 E0= -.60750641E+03  d E =0.000000E+00
  in kB      -0.37652     1.23433     1.28346    -1.27802    -5.51562     0.57908
  largest force 12.0 meV/Å
point 4
DAV:  10    -0.607506523448E+03   -0.40700E-06   -0.12557E-06 26280   0.262E-02
   1 F= -.60750652E+03 E0= -.60750652E+03  d E =0.000000E+00
  in kB      -0.33335     1.26287     1.39875    -1.33552    -5.52283     0.55315
  largest force 7.8 meV/Å
point 5
DAV:  14    -0.607506553205E+03   -0.77773E-07   -0.32043E-07 25620   0.636E-03
   1 F= -.60750655E+03 E0= -.60750655E+03  d E =0.000000E+00
  in kB      -0.16137     1.40493     1.34976    -1.44452    -5.52539     0.58370
  largest force 8.8 meV/Å
point 6
DAV:  14    -0.607506563231E+03   -0.18954E-07   -0.51682E-08 25620   0.384E-03
   1 F= -.60750656E+03 E0= -.60750656E+03  d E =0.000000E+00
  in kB      -0.14917     1.40917     1.25057    -1.47012    -5.50415     0.61342
  largest force 4.6 meV/Å
point 7
DAV:  14    -0.607506520180E+03   -0.26273E-07   -0.30528E-07 25620   0.646E-03
   1 F= -.60750652E+03 E0= -.60750652E+03  d E =0.000000E+00
  in kB      -0.23762     1.38610     1.24150    -1.39812    -5.46747     0.60812
  largest force 10.3 meV/Å
point 8
DAV:  14    -0.607506573678E+03   -0.46202E-07   -0.21845E-07 25485   0.369E-03
   1 F= -.60750657E+03 E0= -.60750657E+03  d E =0.000000E+00
  in kB      -0.20782     1.38996     1.28883    -1.42064    -5.48432     0.59306
  largest force 5.7 meV/Å
point 9
DAV:  14    -0.607506543518E+03   -0.58404E-07   -0.10815E-07 25620   0.495E-03
   1 F= -.60750654E+03 E0= -.60750654E+03  d E =0.000000E+00
  in kB      -0.28029     1.38442     1.32746    -1.42642    -5.46505     0.55518
  largest force 5.0 meV/Å
point 10
DAV:  14    -0.607506543599E+03   -0.73051E-08   -0.45754E-09 24900   0.644E-04
   1 F= -.60750654E+03 E0= -.60750654E+03  d E =0.000000E+00
  in kB      -0.28770     1.37985     1.32339    -1.42623    -5.46446     0.55504
  largest force 5.0 meV/Å
```

The last point's cell, positions and forces are:

```
  volume of cell :      362.85
      direct lattice vectors                 reciprocal lattice vectors
     5.497110200  0.029796600  0.004931000     0.181989729 -0.010001977 -0.024248237
     0.416812600  7.337534900  0.101688000    -0.000718167  0.136676701 -0.025280519
     1.294288500  1.675709100  9.022792400    -0.000091364 -0.001534897  0.111128601

 POSITION                                       TOTAL-FORCE (eV/Angst)
 -----------------------------------------------------------------------------------
      4.28959      5.65787      3.62231         0.000804     -0.000791      0.000461
      0.36781      0.54317      0.97616         0.001305      0.003849      0.001568
      5.72806      8.21663      8.25709         0.000325      0.003151     -0.000622
      2.96586      8.04445      8.16947        -0.000916     -0.001302      0.000146
      2.79078      4.56302      5.80205        -0.000837     -0.000547      0.000113
      3.87139      3.06240      3.95986        -0.003542     -0.002895     -0.001577
      2.95942      2.93770      0.17551        -0.000659     -0.000679      0.000185
      1.57515      8.08458      4.79010         0.000365     -0.000348      0.000155
      3.94773      0.78868      2.85575         0.000654      0.003706      0.000856
      1.86846      4.59008      3.35035         0.001996     -0.001694     -0.000077
      5.57234      4.45210      5.53659         0.001536      0.001154     -0.001380
      5.62415      5.39026      1.27746         0.001638      0.003246      0.003477
      5.70789      2.80508      2.10620        -0.001912     -0.000230     -0.003646
      3.96920      2.26128      6.44382         0.001031     -0.000416      0.001020
      1.34021      3.00414      7.54266        -0.001824     -0.001879     -0.001688
      2.92224      6.39195      1.39793         0.000104      0.000243     -0.000094
      1.50901      5.94196      7.56310        -0.000012     -0.002862     -0.000511
      4.25895      6.76231      6.33573        -0.000057     -0.001705      0.001615
 -----------------------------------------------------------------------------------
    total drift:                                0.010623      0.006244      0.009288
```

Strain 1 reversed is ε₄ = −3%.

```
point 1
DAV:  14    -0.607491233999E+03    0.13194E-06   -0.44366E-07 25815   0.737E-03
   1 F= -.60749123E+03 E0= -.60749123E+03  d E =0.000000E+00
  in kB      -0.46073     0.64428    -1.62986     0.20307    10.07068    -1.49406
  largest force 165.0 meV/Å
point 2
DAV:  12    -0.607504752583E+03    0.80014E-06   -0.78297E-06 50295   0.612E-02
   1 F= -.60750475E+03 E0= -.60750475E+03  d E =0.000000E+00
  in kB      -0.69870    -2.81440    -2.02386     1.08557     5.28413    -0.70597
  largest force 33.5 meV/Å
point 3
DAV:  11    -0.607505384093E+03    0.71701E-06   -0.13090E-06 27240   0.289E-02
   1 F= -.60750538E+03 E0= -.60750538E+03  d E =0.000000E+00
  in kB      -0.45280    -1.99527    -2.01129     0.50064     5.67754    -0.65880
  largest force 24.7 meV/Å
point 4
DAV:  10    -0.607505636364E+03    0.49456E-06   -0.23784E-06 34290   0.326E-02
   1 F= -.60750564E+03 E0= -.60750564E+03  d E =0.000000E+00
  in kB      -0.61299    -2.17641    -1.97949     0.58300     5.86356    -0.86678
  largest force 11.6 meV/Å
point 5
DAV:  14    -0.607505800534E+03   -0.50401E-07   -0.33120E-07 25620   0.802E-03
   1 F= -.60750580E+03 E0= -.60750580E+03  d E =0.000000E+00
  in kB      -0.67623    -2.34764    -1.94198     0.75225     5.73769    -0.83150
  largest force 7.4 meV/Å
point 6
DAV:  14    -0.607505592605E+03   -0.44747E-08   -0.29411E-07 25620   0.413E-03
   1 F= -.60750559E+03 E0= -.60750559E+03  d E =0.000000E+00
  in kB      -0.56372    -2.37430    -1.96092     0.80388     5.52341    -0.68324
  largest force 11.4 meV/Å
point 7
DAV:  14    -0.607505840364E+03   -0.29177E-07   -0.25765E-07 25620   0.706E-03
   1 F= -.60750584E+03 E0= -.60750584E+03  d E =0.000000E+00
  in kB      -0.63231    -2.34294    -1.95027     0.73597     5.67512    -0.78357
  largest force 5.5 meV/Å
point 8
DAV:  14    -0.607505851279E+03   -0.21348E-07   -0.22238E-07 25620   0.305E-03
   1 F= -.60750585E+03 E0= -.60750585E+03  d E =0.000000E+00
  in kB      -0.63876    -2.35921    -2.00633     0.69283     5.68783    -0.76464
  largest force 6.0 meV/Å
point 9
DAV:  14    -0.607505849402E+03   -0.38395E-07   -0.26317E-07 25560   0.287E-03
   1 F= -.60750585E+03 E0= -.60750585E+03  d E =0.000000E+00
  in kB      -0.63777    -2.30999    -1.96473     0.71291     5.71041    -0.78902
  largest force 5.4 meV/Å
point 10
DAV:  14    -0.607505849439E+03    0.41473E-09   -0.17691E-09 24810   0.488E-04
   1 F= -.60750585E+03 E0= -.60750585E+03  d E =0.000000E+00
  in kB      -0.63667    -2.30878    -1.96332     0.71300     5.71010    -0.78860
  largest force 2.5 meV/Å
```

The last point's cell, positions and forces are:

```
  volume of cell :      362.85
      direct lattice vectors                 reciprocal lattice vectors
     5.497110200  0.029662000  0.004039200     0.181989729 -0.010734090 -0.024559278
     0.416812600  7.337786300 -0.118441800    -0.000718165  0.135979632 -0.021190675
     1.294288500  1.405718700  8.976571000    -0.000091366  0.001799020  0.111132563

 POSITION                                       TOTAL-FORCE (eV/Angst)
 -----------------------------------------------------------------------------------
      4.32302      5.52071      3.47802         0.000088      0.000202     -0.000077
      0.39134      0.56102      0.92451        -0.000347      0.000052     -0.000458
      5.71708      8.01013      8.03422        -0.000029     -0.000016     -0.000225
      2.97369      7.82877      7.89544        -0.000090     -0.000041      0.000062
      2.78574      4.35850      5.69341         0.000148     -0.000009     -0.000012
      3.81424      2.90359      3.88920        -0.000075      0.000377     -0.000125
      2.93522      2.96084      0.08999         0.000266     -0.000528      0.000073
      1.59636      7.91942      4.53265         0.000258      0.000276     -0.000113
      4.02469      0.64840      2.80995         0.001392     -0.001250     -0.000002
      1.89460      4.53284      3.21690        -0.000266     -0.002125     -0.000175
      5.59010      4.21877      5.40148         0.000533      0.000432      0.000580
      5.61733      5.40805      1.14402        -0.001058      0.001058      0.001734
      5.63654      2.81484      2.04190        -0.001269      0.000185     -0.002178
      3.98296      2.05933      6.37603         0.000602      0.000398      0.000288
      1.33102      2.77908      7.45456         0.000173      0.000075     -0.000052
      2.88175      6.31748      1.20102        -0.000718      0.000154      0.000873
      1.49002      5.72533      7.41624         0.000271      0.000128      0.000794
      4.28256      6.56272      6.09318         0.000123      0.000632     -0.000987
 -----------------------------------------------------------------------------------
    total drift:                                0.002734      0.007399     -0.005991
```

Strain 2 is ε₅ = 3%.

```
point 1
DAV:  13    -0.607481509514E+03    0.28456E-06   -0.34814E-07 25890   0.119E-02
   1 F= -.60748151E+03 E0= -.60748151E+03  d E =0.000000E+00
  in kB       0.41722    -0.81409    -0.68793     0.10018     1.38000   -12.88048
  largest force 144.2 meV/Å
point 2
DAV:  11    -0.607490782865E+03   -0.43327E-06   -0.74998E-06 51840   0.826E-02
   1 F= -.60749078E+03 E0= -.60749078E+03  d E =0.000000E+00
  in kB       0.73752    -1.46417    -1.81109     0.42074     0.33994    -9.53762
  largest force 30.2 meV/Å
point 3
DAV:  11    -0.607491076227E+03   -0.71181E-07   -0.11642E-06 27750   0.338E-02
   1 F= -.60749108E+03 E0= -.60749108E+03  d E =0.000000E+00
  in kB       0.09864    -1.10717    -1.73498     0.44654     0.74868   -10.00792
  largest force 24.0 meV/Å
point 4
DAV:  10    -0.607491493415E+03    0.19214E-06   -0.19793E-06 31515   0.253E-02
   1 F= -.60749149E+03 E0= -.60749149E+03  d E =0.000000E+00
  in kB       0.53497    -1.06577    -1.64308     0.37847     0.61922    -9.98701
  largest force 11.2 meV/Å
point 5
DAV:  14    -0.607491324116E+03   -0.73996E-07   -0.45278E-07 25620   0.719E-03
   1 F= -.60749132E+03 E0= -.60749132E+03  d E =0.000000E+00
  in kB       0.76831    -1.06390    -1.71514     0.33713     0.46080    -9.80803
  largest force 5.0 meV/Å
point 6
DAV:  14    -0.607491491037E+03   -0.53777E-07   -0.32853E-07 25620   0.743E-03
   1 F= -.60749149E+03 E0= -.60749149E+03  d E =0.000000E+00
  in kB       0.60879    -1.06325    -1.68587     0.36952     0.55627    -9.91261
  largest force 14.5 meV/Å
point 7
DAV:  14    -0.607491515268E+03   -0.29446E-07   -0.16791E-07 25620   0.447E-03
   1 F= -.60749152E+03 E0= -.60749152E+03  d E =0.000000E+00
  in kB       0.55143    -1.10985    -1.68736     0.41599     0.53620    -9.87003
  largest force 3.2 meV/Å
point 8
DAV:  14    -0.607491511101E+03   -0.55123E-07   -0.15175E-07 25620   0.462E-03
   1 F= -.60749151E+03 E0= -.60749151E+03  d E =0.000000E+00
  in kB       0.52752    -1.09338    -1.72512     0.39063     0.58200    -9.89976
  largest force 5.1 meV/Å
point 9
DAV:  14    -0.607491520340E+03   -0.12609E-07   -0.14631E-07 25230   0.342E-03
   1 F= -.60749152E+03 E0= -.60749152E+03  d E =0.000000E+00
  in kB       0.55236    -1.07458    -1.68284     0.40283     0.56063    -9.88882
  largest force 6.1 meV/Å
point 10
DAV:  14    -0.607491515102E+03   -0.32174E-07   -0.12289E-07 24810   0.572E-03
   1 F= -.60749152E+03 E0= -.60749152E+03  d E =0.000000E+00
  in kB       0.56934    -1.06272    -1.67808     0.41228     0.55979    -9.88699
  largest force 4.0 meV/Å
point 11
DAV:  14    -0.607491515158E+03    0.39654E-08   -0.24720E-09 24180   0.598E-04
   1 F= -.60749152E+03 E0= -.60749152E+03  d E =0.000000E+00
  in kB       0.54838    -1.08417    -1.69849     0.41265     0.55951    -9.88749
  largest force 1.8 meV/Å
```

The last point's cell, positions and forces are:

```
  volume of cell :      362.85
      direct lattice vectors                 reciprocal lattice vectors
     5.497177500  0.029729300  0.086941800     0.182396741 -0.010365699 -0.027134217
     0.416686900  7.337660600 -0.002124700    -0.000369794  0.136297493 -0.023224822
     1.429283700  1.540713900  9.019096000    -0.001758345  0.000132031  0.111131953

 POSITION                                       TOTAL-FORCE (eV/Angst)
 -----------------------------------------------------------------------------------
      4.35085      5.57400      3.63241        -0.000043     -0.000341     -0.000110
      0.41315      0.58108      0.93810        -0.000188      0.000014      0.000008
      5.84760      8.11696      8.22753         0.000012      0.000109      0.000147
      3.09180      7.92608      8.09405        -0.000020      0.000283     -0.000020
      2.86857      4.45436      5.77934         0.000091      0.000036     -0.000086
      3.88977      2.96222      3.99667         0.000202     -0.000071      0.000080
      2.95428      2.96198      0.17063         0.000053     -0.000165     -0.000015
      1.65119      7.99862      4.67538        -0.000081     -0.000051     -0.000001
      4.04981      0.69823      2.89535        -0.000237     -0.000111      0.000985
      1.93574      4.54136      3.30337        -0.000178      0.000200     -0.000206
      5.65603      4.32454      5.57043        -0.000064      0.000162     -0.000145
      5.64605      5.42784      1.30880         0.000332     -0.001313     -0.001233
      5.68956      2.83472      2.14527        -0.000072     -0.000676      0.000286
      4.08050      2.14727      6.47588        -0.000272      0.000279      0.000030
      1.44643      2.88876      7.51061         0.000235      0.000777      0.000904
      2.91723      6.37341      1.35278         0.000389      0.000139      0.000150
      1.60921      5.83703      7.51837        -0.000303      0.000762     -0.001150
      4.35439      6.66528      6.25149         0.000145     -0.000033      0.000375
 -----------------------------------------------------------------------------------
    total drift:                                0.003210     -0.013334      0.008713
```

Strain 2 reversed is ε₅ = −3%.

```
point 1
DAV:  13    -0.607482178092E+03    0.54135E-06   -0.37419E-07 26190   0.134E-02
   1 F= -.60748218E+03 E0= -.60748218E+03  d E =0.000000E+00
  in kB       0.35928     0.79996     1.71018    -0.45745    -1.62335    12.61845
  largest force 137.1 meV/Å
point 2
DAV:  11    -0.607491325497E+03    0.52332E-06   -0.63358E-06 50565   0.645E-02
   1 F= -.60749133E+03 E0= -.60749133E+03  d E =0.000000E+00
  in kB      -1.21921     0.29976     1.49966    -0.66591    -0.98632     9.59429
  largest force 38.1 meV/Å
point 3
DAV:  12    -0.607490233375E+03   -0.26439E-06   -0.79873E-07 26955   0.176E-02
   1 F= -.60749023E+03 E0= -.60749023E+03  d E =0.000000E+00
  in kB      -0.15631     1.30510     1.45036    -1.12098    -0.70386     9.78400
  largest force 47.0 meV/Å
point 4
DAV:  12    -0.607491888217E+03    0.13228E-06   -0.98586E-07 31125   0.142E-02
   1 F= -.60749189E+03 E0= -.60749189E+03  d E =0.000000E+00
  in kB      -0.56850     0.71340     1.61585    -0.81038    -0.90663     9.89432
  largest force 8.9 meV/Å
point 5
DAV:  14    -0.607491883038E+03   -0.29977E-07   -0.56360E-07 25620   0.636E-03
   1 F= -.60749188E+03 E0= -.60749188E+03  d E =0.000000E+00
  in kB      -0.61711     0.88489     1.56496    -0.92506    -0.78385     9.81115
  largest force 6.8 meV/Å
point 6
DAV:  14    -0.607491896679E+03   -0.18852E-07   -0.19193E-07 25620   0.429E-03
   1 F= -.60749190E+03 E0= -.60749190E+03  d E =0.000000E+00
  in kB      -0.63665     0.86540     1.55017    -0.93262    -0.79255     9.80281
  largest force 8.2 meV/Å
point 7
DAV:  14    -0.607491873414E+03    0.34641E-07   -0.11563E-07 25620   0.394E-03
   1 F= -.60749187E+03 E0= -.60749187E+03  d E =0.000000E+00
  in kB      -0.66047     0.78430     1.63824    -0.86842    -0.84837     9.80551
  largest force 15.9 meV/Å
point 8
DAV:  14    -0.607491955245E+03   -0.28485E-07   -0.75906E-08 25620   0.297E-03
   1 F= -.60749196E+03 E0= -.60749196E+03  d E =0.000000E+00
  in kB      -0.65460     0.79721     1.59260    -0.88767    -0.81876     9.79781
  largest force 5.0 meV/Å
point 9
DAV:  14    -0.607491960704E+03   -0.26717E-07   -0.11746E-07 25620   0.375E-03
   1 F= -.60749196E+03 E0= -.60749196E+03  d E =0.000000E+00
  in kB      -0.61881     0.71612     1.60721    -0.86605    -0.84621     9.78306
  largest force 4.3 meV/Å
point 10
DAV:  14    -0.607491960735E+03   -0.16735E-09   -0.41752E-09 25020   0.631E-04
   1 F= -.60749196E+03 E0= -.60749196E+03  d E =0.000000E+00
  in kB      -0.61060     0.72442     1.61525    -0.86631    -0.84610     9.78345
  largest force 3.0 meV/Å
```

The last point's cell, positions and forces are:

```
  volume of cell :      362.85
      direct lattice vectors                 reciprocal lattice vectors
     5.497042900  0.029729300 -0.077971600     0.181664630 -0.010365702 -0.021673298
     0.416938300  7.337660600 -0.014629100    -0.001066862  0.136297493 -0.023246372
     1.159293300  1.540713900  8.980267400     0.001575574  0.000132032  0.111129210

 POSITION                                       TOTAL-FORCE (eV/Angst)
 -----------------------------------------------------------------------------------
      4.25378      5.61436      3.48150         0.000203      0.000042     -0.000373
      0.35581      0.52845      0.95672         0.000957      0.000115      0.000637
      5.60064      8.10800      8.06696        -0.000066      0.001071     -0.000829
      2.85022      7.94668      7.96866         0.000668      0.000180      0.000325
      2.70568      4.45698      5.72001        -0.000117      0.000580     -0.000092
      3.79073      2.99976      3.85300         0.000681      0.001083     -0.000256
      2.94367      2.94132      0.09468         0.000028      0.000825     -0.000247
      1.51656      8.00247      4.64032         0.000450     -0.000085      0.000723
      3.92267      0.74131      2.75789         0.001017     -0.000371      0.001161
      1.82811      4.58277      3.26598        -0.001400     -0.001024      0.000510
      5.50674      4.34609      5.36809        -0.001659     -0.000962      0.002347
      5.59132      5.37763      1.12227         0.001340     -0.000094     -0.001419
      5.65747      2.78853      2.00139        -0.000539      0.000184     -0.001874
      3.87825      2.17003      6.34667        -0.001168     -0.001244     -0.001552
      1.22374      2.89193      7.48372         0.000089     -0.000147      0.001208
      2.88374      6.32770      1.24876         0.001544     -0.000245      0.000704
      1.39520      5.83191      7.46270        -0.001092      0.000379     -0.000818
      4.18003      6.65780      6.16911        -0.000936     -0.000287     -0.000154
 -----------------------------------------------------------------------------------
    total drift:                               -0.012991     -0.002876      0.008478
```

Strain 3 is ε₆ = 3%.

```
point 1
DAV:  13    -0.607486534324E+03    0.10014E-06   -0.35595E-07 26040   0.159E-02
   1 F= -.60748653E+03 E0= -.60748653E+03  d E =0.000000E+00
  in kB       0.02275    -0.77984     1.08043   -11.25422    -0.42438     0.29695
  largest force 149.3 meV/Å
point 2
DAV:  13    -0.607493578715E+03   -0.27776E-06   -0.32070E-06 34230   0.140E-02
   1 F= -.60749358E+03 E0= -.60749358E+03  d E =0.000000E+00
  in kB      -1.09266    -4.15241     1.97536    -7.31342    -1.63925     0.61539
  largest force 79.5 meV/Å
point 3
DAV:  13    -0.607485286567E+03    0.75803E-06   -0.11831E-06 26985   0.199E-02
   1 F= -.60748529E+03 E0= -.60748529E+03  d E =0.000000E+00
  in kB      -0.49322    -3.51586     1.77837    -6.46919    -1.29541     1.10854
  largest force 123.9 meV/Å
point 4
DAV:  12    -0.607497352636E+03   -0.20817E-07   -0.26945E-06 35085   0.304E-02
   1 F= -.60749735E+03 E0= -.60749735E+03  d E =0.000000E+00
  in kB      -0.79544    -3.56437     1.81518    -7.69773    -1.20061     0.63128
  largest force 13.8 meV/Å
point 5
DAV:  14    -0.607497666906E+03    0.52074E-07   -0.14392E-07 25620   0.537E-03
   1 F= -.60749767E+03 E0= -.60749767E+03  d E =0.000000E+00
  in kB      -0.87173    -3.30617     1.68347    -7.85262    -1.08057     0.53465
  largest force 12.5 meV/Å
point 6
DAV:  14    -0.607497720080E+03    0.21930E-07   -0.32549E-07 25620   0.551E-03
   1 F= -.60749772E+03 E0= -.60749772E+03  d E =0.000000E+00
  in kB      -0.69072    -3.24058     1.61484    -7.91281    -1.09837     0.62857
  largest force 5.2 meV/Å
point 7
DAV:  14    -0.607497697047E+03   -0.77343E-08   -0.19322E-07 25620   0.499E-03
   1 F= -.60749770E+03 E0= -.60749770E+03  d E =0.000000E+00
  in kB      -0.60670    -3.23614     1.53436    -7.92640    -1.16113     0.69468
  largest force 7.9 meV/Å
point 8
DAV:  14    -0.607497743391E+03   -0.11489E-07   -0.74295E-08 25620   0.512E-03
   1 F= -.60749774E+03 E0= -.60749774E+03  d E =0.000000E+00
  in kB      -0.67607    -3.26440     1.56535    -7.89232    -1.15068     0.67134
  largest force 3.7 meV/Å
point 9
DAV:  14    -0.607497748742E+03   -0.30785E-07   -0.14554E-07 25575   0.375E-03
   1 F= -.60749775E+03 E0= -.60749775E+03  d E =0.000000E+00
  in kB      -0.69650    -3.24753     1.57753    -7.90324    -1.11803     0.62866
  largest force 5.5 meV/Å
point 10
DAV:  14    -0.607497748806E+03    0.40527E-08   -0.23485E-09 24630   0.555E-04
   1 F= -.60749775E+03 E0= -.60749775E+03  d E =0.000000E+00
  in kB      -0.70404    -3.25448     1.56974    -7.90321    -1.11772     0.62893
  largest force 2.3 meV/Å
```

The last point's cell, positions and forces are:

```
  volume of cell :      362.85
      direct lattice vectors                 reciprocal lattice vectors
     5.497556100  0.112186000  0.004485100     0.182186207 -0.013098494 -0.024398267
     0.526877500  7.343912800 -0.008376900    -0.002763251  0.136338941 -0.023230368
     1.317399200  1.560128200  8.999681700    -0.000093367  0.000133432  0.111105577

 POSITION                                       TOTAL-FORCE (eV/Angst)
 -----------------------------------------------------------------------------------
      4.38752      5.64084      3.53559         0.000049      0.000145      0.000798
      0.40189      0.58245      0.94761        -0.000374      0.001031     -0.000161
      5.84740      8.22873      8.16056        -0.000066      0.000337     -0.000084
      3.08902      7.96005      8.03441         0.000120      0.000448      0.000054
      2.85652      4.52088      5.74624        -0.000272     -0.000330      0.000035
      3.86901      3.01643      3.93771        -0.000221      0.000016     -0.000096
      2.98578      2.99890      0.14076         0.000146     -0.000545      0.000506
      1.70620      8.01730      4.65802         0.000135     -0.000785      0.000294
      4.00329      0.77460      2.80308         0.000243     -0.000005      0.000569
      1.94279      4.60817      3.28504        -0.000365      0.000677      0.000007
      5.64085      4.37982      5.45248        -0.000263     -0.001165     -0.000304
      5.73013      5.49652      1.19807         0.000353     -0.000675     -0.001672
      5.70947      2.91124      2.10719         0.000349      0.000401      0.001594
      3.99854      2.21130      6.41247        -0.000193     -0.001046     -0.001411
      1.37635      2.91641      7.50358        -0.000272      0.000301      0.000260
      3.00452      6.39060      1.30845         0.001003      0.002021     -0.000056
      1.57331      5.85870      7.49073        -0.000199     -0.000116     -0.000321
      4.38038      6.71981      6.20545        -0.000172     -0.000710     -0.000015
 -----------------------------------------------------------------------------------
    total drift:                               -0.000383      0.020899     -0.006474
```

Strain 3 reversed is ε₆ = −3%.

```
point 1
DAV:  14    -0.607488139688E+03    0.89407E-07   -0.55085E-07 25710   0.811E-03
   1 F= -.60748814E+03 E0= -.60748814E+03  d E =0.000000E+00
  in kB       0.61551     1.56041    -1.32357    10.98847     0.33219    -0.26317
  largest force 144.1 meV/Å
point 2
DAV:  11    -0.607499991168E+03    0.22404E-06   -0.41665E-06 43335   0.634E-02
   1 F= -.60749999E+03 E0= -.60749999E+03  d E =0.000000E+00
  in kB       0.03917     3.06195    -2.55075     7.19391     1.30827    -0.50077
  largest force 34.8 meV/Å
point 3
DAV:  11    -0.607500124258E+03   -0.43333E-06   -0.22723E-06 33195   0.294E-02
   1 F= -.60750012E+03 E0= -.60750012E+03  d E =0.000000E+00
  in kB      -0.00629     2.38046    -2.10592     7.69994     0.73878    -0.58284
  largest force 9.7 meV/Å
point 4
DAV:  10    -0.607500409857E+03   -0.62986E-06   -0.12572E-06 25620   0.296E-02
   1 F= -.60750041E+03 E0= -.60750041E+03  d E =0.000000E+00
  in kB       0.04079     2.54754    -2.19122     7.63447     0.92374    -0.60096
  largest force 11.1 meV/Å
point 5
DAV:  14    -0.607498119330E+03    0.44092E-08   -0.43497E-07 25620   0.102E-02
   1 F= -.60749812E+03 E0= -.60749812E+03  d E =0.000000E+00
  in kB       0.30546     3.31183    -2.75726     6.98434     1.63182    -0.67461
  largest force 35.1 meV/Å
point 6
DAV:  14    -0.607500488257E+03   -0.21217E-07   -0.51728E-07 25620   0.731E-03
   1 F= -.60750049E+03 E0= -.60750049E+03  d E =0.000000E+00
  in kB       0.15435     2.77413    -2.31508     7.40283     1.04511    -0.59992
  largest force 3.7 meV/Å
point 7
DAV:  14    -0.607500509265E+03   -0.65156E-07   -0.22909E-07 25620   0.507E-03
   1 F= -.60750051E+03 E0= -.60750051E+03  d E =0.000000E+00
  in kB       0.17406     2.76917    -2.23875     7.43398     1.01672    -0.58376
  largest force 5.9 meV/Å
point 8
DAV:  14    -0.607500499045E+03   -0.26295E-07   -0.27642E-07 25560   0.369E-03
   1 F= -.60750050E+03 E0= -.60750050E+03  d E =0.000000E+00
  in kB       0.15798     2.73497    -2.27251     7.42882     1.02372    -0.59751
  largest force 6.7 meV/Å
point 9
DAV:  14    -0.607500503475E+03   -0.29315E-07   -0.30879E-07 25440   0.409E-03
   1 F= -.60750050E+03 E0= -.60750050E+03  d E =0.000000E+00
  in kB       0.14907     2.74755    -2.27770     7.41554     1.02642    -0.59075
  largest force 5.6 meV/Å
point 10
DAV:  14    -0.607500503530E+03    0.21464E-08   -0.25460E-09 24555   0.647E-04
   1 F= -.60750050E+03 E0= -.60750050E+03  d E =0.000000E+00
  in kB       0.16749     2.76712    -2.25914     7.41530     1.02664    -0.59101
  largest force 2.1 meV/Å
```

The last point's cell, positions and forces are:

```
  volume of cell :      362.85
      direct lattice vectors                 reciprocal lattice vectors
     5.496664300 -0.052727400  0.004485100     0.181875164 -0.007637573 -0.024398267
     0.306747700  7.331408400 -0.008376900     0.001326596  0.136317392 -0.023230370
     1.271177800  1.521299600  8.999681700    -0.000089405  0.000130690  0.111105577

 POSITION                                       TOTAL-FORCE (eV/Angst)
 -----------------------------------------------------------------------------------
      4.21598      5.54563      3.57509         0.000355      0.000195     -0.000087
      0.36169      0.52326      0.94941         0.000500      0.000378     -0.000218
      5.60227      8.00104      8.13669        -0.000063      0.000048     -0.000040
      2.85275      7.91546      8.03128        -0.000176     -0.000284      0.000048
      2.72033      4.39731      5.74978         0.000039     -0.000436      0.000119
      3.81764      2.94825      3.90833         0.000349     -0.000331      0.000027
      2.90852      2.89901      0.12335         0.000076      0.000147      0.000066
      1.46404      7.98744      4.66149         0.000057      0.000046     -0.000087
      3.96824      0.66306      2.85629         0.001164     -0.000612     -0.000286
      1.81862      4.51112      3.28511         0.000711      0.000878      0.000667
      5.52002      4.28942      5.48130        -0.000374     -0.001046      0.000146
      5.51059      5.30640      1.23342         0.000557      0.000603     -0.001187
      5.63433      2.71062      2.03151         0.000172      0.001381      0.001224
      3.95713      2.10684      6.40654        -0.001736     -0.001160      0.000163
      1.29547      2.86824      7.49267        -0.000708      0.000535      0.000492
      2.79897      6.30743      1.29271        -0.000010      0.000293     -0.000244
      1.42803      5.80875      7.49372        -0.001111      0.000242     -0.001087
      4.15891      6.60544      6.21874         0.000201     -0.000877      0.000283
 -----------------------------------------------------------------------------------
    total drift:                                0.005869      0.011170     -0.007242
```

Strain 4 is ε₁ = 2%.

```
point 1
DAV:  13    -0.607471189462E+03    0.67776E-06   -0.30718E-07 25935   0.139E-02
   1 F= -.60747119E+03 E0= -.60747119E+03  d E =0.000000E+00
  in kB     -23.45579   -14.67663   -16.07983    -0.29453     0.26107    -0.03781
  largest force 87.4 meV/Å
point 2
DAV:  11    -0.607477007112E+03   -0.18992E-06   -0.22792E-06 35775   0.598E-02
   1 F= -.60747701E+03 E0= -.60747701E+03  d E =0.000000E+00
  in kB     -20.79055   -15.26181   -16.39306    -0.44335     0.18073     0.23723
  largest force 18.9 meV/Å
point 3
DAV:  10    -0.607476970536E+03    0.75746E-06   -0.44694E-06 44490   0.384E-02
   1 F= -.60747697E+03 E0= -.60747697E+03  d E =0.000000E+00
  in kB     -21.15007   -14.96261   -16.33118    -0.37400     0.24170     0.03316
  largest force 13.9 meV/Å
point 4
DAV:   9    -0.607476904829E+03   -0.16572E-06   -0.38110E-06 41340   0.128E-02
   1 F= -.60747690E+03 E0= -.60747690E+03  d E =0.000000E+00
  in kB     -21.24667   -14.95680   -16.21824    -0.34362     0.25763     0.03313
  largest force 18.4 meV/Å
point 5
DAV:  14    -0.607477005732E+03    0.26339E-08   -0.95590E-08 25620   0.297E-03
   1 F= -.60747701E+03 E0= -.60747701E+03  d E =0.000000E+00
  in kB     -21.20790   -14.96132   -16.25164    -0.36269     0.24973     0.05021
  largest force 9.9 meV/Å
point 6
DAV:  14    -0.607477042503E+03    0.14406E-08   -0.18568E-07 25620   0.532E-03
   1 F= -.60747704E+03 E0= -.60747704E+03  d E =0.000000E+00
  in kB     -21.22336   -15.02053   -16.19438    -0.35193     0.23785     0.07695
  largest force 14.8 meV/Å
point 7
DAV:  14    -0.607477082515E+03   -0.24673E-07   -0.19868E-07 25620   0.494E-03
   1 F= -.60747708E+03 E0= -.60747708E+03  d E =0.000000E+00
  in kB     -21.16184   -14.99190   -16.20852    -0.36011     0.23413     0.07395
  largest force 12.1 meV/Å
point 8
DAV:  14    -0.607477121506E+03   -0.86438E-08   -0.11671E-07 25620   0.574E-03
   1 F= -.60747712E+03 E0= -.60747712E+03  d E =0.000000E+00
  in kB     -21.08746   -14.98721   -16.26055    -0.38771     0.23506     0.06702
  largest force 7.4 meV/Å
point 9
DAV:  14    -0.607477212262E+03    0.28958E-07   -0.11233E-07 25620   0.290E-03
   1 F= -.60747721E+03 E0= -.60747721E+03  d E =0.000000E+00
  in kB     -20.99415   -15.05655   -16.27507    -0.37827     0.18563     0.08692
  largest force 6.0 meV/Å
point 10
DAV:  14    -0.607477212293E+03   -0.14261E-08   -0.33521E-09 25200   0.458E-04
   1 F= -.60747721E+03 E0= -.60747721E+03  d E =0.000000E+00
  in kB     -20.99463   -15.05808   -16.27726    -0.37841     0.18577     0.08707
  largest force 6.5 meV/Å
```

The last point's cell, positions and forces are:

```
  volume of cell :      370.19
      direct lattice vectors                 reciprocal lattice vectors
     5.607052400  0.029729300  0.004485100     0.178421303 -0.010365702 -0.024398267
     0.425148900  7.337660600 -0.008376900    -0.000704084  0.136297493 -0.023230369
     1.320174300  1.540713900  8.999681700    -0.000089574  0.000132032  0.111105577

 POSITION                                       TOTAL-FORCE (eV/Angst)
 -----------------------------------------------------------------------------------
      4.35502      5.59414      3.56472         0.001958      0.002920     -0.000438
      0.40241      0.56577      0.94123        -0.000877      0.006158     -0.001723
      5.83832      8.10472      8.14673         0.000572     -0.000422      0.000180
      3.02588      7.92767      8.03223        -0.000723     -0.000898     -0.001048
      2.83121      4.44770      5.75244         0.000289     -0.000040     -0.000529
      3.93059      2.97835      3.93096         0.000267     -0.003474      0.001550
      3.01338      2.95702      0.13123        -0.000186     -0.000991      0.000278
      1.62106      7.99636      4.65370         0.000194      0.000087      0.001078
      4.09212      0.71451      2.81596         0.001248     -0.000863     -0.001298
      1.93663      4.53984      3.27575        -0.001007     -0.001425     -0.001628
      5.69415      4.33808      5.46063         0.000115      0.000836     -0.000662
      5.72423      5.42785      1.23994        -0.002221      0.000292      0.004920
      5.77972      2.82394      2.07899         0.000599      0.000480     -0.003852
      4.05412      2.15819      6.42050         0.001005      0.000619     -0.000400
      1.36342      2.88196      7.48263        -0.001404     -0.003084     -0.001152
      2.95435      6.37017      1.29597        -0.000267      0.001615      0.001016
      1.53095      5.83458      7.48968         0.000557     -0.001364      0.003006
      4.34607      6.65287      6.21416        -0.000118     -0.000446      0.000701
 -----------------------------------------------------------------------------------
    total drift:                               -0.006376     -0.018338      0.006372
```

Strain 4 reversed is ε₁ = −2%.

```
point 1
DAV:  13    -0.607465360785E+03    0.35096E-06   -0.40141E-06 36765   0.304E-02
   1 F= -.60746536E+03 E0= -.60746536E+03  d E =0.000000E+00
  in kB      26.69416    15.26367    16.66441     0.06050    -0.35817    -0.04823
  largest force 113.6 meV/Å
point 2
DAV:  13    -0.607468932447E+03   -0.46222E-06   -0.39144E-06 37245   0.142E-02
   1 F= -.60746893E+03 E0= -.60746893E+03  d E =0.000000E+00
  in kB      22.35386    14.61411    17.56455     0.72461    -0.22005    -1.26611
  largest force 85.0 meV/Å
point 3
DAV:  12    -0.607466805053E+03    0.45606E-06   -0.29416E-06 37380   0.350E-02
   1 F= -.60746681E+03 E0= -.60746681E+03  d E =0.000000E+00
  in kB      22.28481    16.49208    16.90549    -0.24900     0.54371    -0.83031
  largest force 72.2 meV/Å
point 4
DAV:  12    -0.607471913979E+03   -0.29318E-06   -0.21051E-06 30960   0.381E-02
   1 F= -.60747191E+03 E0= -.60747191E+03  d E =0.000000E+00
  in kB      22.81774    15.02906    17.39706     0.40083     0.02961    -0.98453
  largest force 16.2 meV/Å
point 5
DAV:  14    -0.607472476360E+03   -0.38810E-07   -0.27918E-07 25620   0.598E-03
   1 F= -.60747248E+03 E0= -.60747248E+03  d E =0.000000E+00
  in kB      23.00091    15.14990    17.27512     0.26121     0.03229    -0.89205
  largest force 17.4 meV/Å
point 6
DAV:  14    -0.607469332381E+03    0.77096E-07   -0.43891E-07 25620   0.110E-02
   1 F= -.60746933E+03 E0= -.60746933E+03  d E =0.000000E+00
  in kB      23.91232    16.12506    16.70443    -0.41157    -0.00781    -0.32603
  largest force 39.7 meV/Å
point 7
DAV:  14    -0.607472677218E+03    0.15988E-06   -0.36477E-07 25620   0.102E-02
   1 F= -.60747268E+03 E0= -.60747268E+03  d E =0.000000E+00
  in kB      23.25589    15.39635    17.08652     0.10142     0.02289    -0.71429
  largest force 4.3 meV/Å
point 8
DAV:  14    -0.607472697603E+03   -0.23480E-07   -0.97306E-08 25620   0.319E-03
   1 F= -.60747270E+03 E0= -.60747270E+03  d E =0.000000E+00
  in kB      23.20811    15.39988    17.12018     0.13558     0.03370    -0.74002
  largest force 2.9 meV/Å
point 9
DAV:  14    -0.607472703035E+03    0.12915E-07   -0.10299E-07 25620   0.377E-03
   1 F= -.60747270E+03 E0= -.60747270E+03  d E =0.000000E+00
  in kB      23.16891    15.36056    17.13051     0.16358     0.02253    -0.73544
  largest force 4.8 meV/Å
point 10
DAV:  14    -0.607472702967E+03    0.41546E-08   -0.18729E-09 25215   0.491E-04
   1 F= -.60747270E+03 E0= -.60747270E+03  d E =0.000000E+00
  in kB      23.17748    15.36931    17.13930     0.16367     0.02246    -0.73563
  largest force 3.2 meV/Å
```

The last point's cell, positions and forces are:

```
  volume of cell :      355.67
      direct lattice vectors                 reciprocal lattice vectors
     5.387168000  0.029729300  0.004485100     0.185703805 -0.010365700 -0.024398266
     0.408476300  7.337660600 -0.008376900    -0.000732823  0.136297493 -0.023230369
     1.268402700  1.540713900  8.999681700    -0.000093230  0.000132032  0.111105577

 POSITION                                       TOTAL-FORCE (eV/Angst)
 -----------------------------------------------------------------------------------
      4.25689      5.59275      3.53865         0.001135      0.000070     -0.001155
      0.35971      0.53962      0.95764         0.000138      0.000226      0.001470
      5.60706      8.12002      8.14757         0.000385      0.000251     -0.000970
      2.91158      7.94547      8.03472         0.000344      0.000039     -0.000194
      2.74179      4.46325      5.74497        -0.000087     -0.000705      0.000419
      3.75114      2.98977      3.91910        -0.002801      0.001134     -0.000929
      2.88660      2.94488      0.13560         0.000121      0.000203     -0.000078
      1.54657      8.00482      4.66721         0.000180      0.000606      0.000307
      3.88053      0.72718      2.84258        -0.000097     -0.000152      0.000006
      1.82699      4.59287      3.29180         0.000099     -0.001199      0.000230
      5.46649      4.33052      5.47574        -0.000300     -0.000326     -0.000092
      5.52136      5.36672      1.17851         0.000229     -0.000236      0.000747
      5.57187      2.79605      2.07680         0.000005     -0.000120      0.000221
      3.89830      2.15627      6.39889         0.000220     -0.000005      0.000330
      1.30697      2.90252      7.51570         0.000375     -0.000570     -0.000038
      2.85285      6.33901      1.30490         0.000072     -0.000158     -0.000287
      1.46912      5.83442      7.48264         0.000073      0.000459     -0.000078
      4.18708      6.66758      6.21443        -0.000091      0.000482      0.000092
 -----------------------------------------------------------------------------------
    total drift:                                0.003239     -0.000858      0.008046
```

Strain 5 is ε₂ = 2%.

```
point 1
DAV:  12    -0.607456025193E+03    0.79872E-06   -0.55409E-07 27420   0.142E-02
   1 F= -.60745603E+03 E0= -.60745603E+03  d E =0.000000E+00
  in kB     -14.52704   -29.75674   -14.17079    -0.83233    -0.20053    -0.59241
  largest force 137.8 meV/Å
point 2
DAV:  12    -0.607462221821E+03   -0.93612E-07   -0.44477E-06 41565   0.405E-02
   1 F= -.60746222E+03 E0= -.60746222E+03  d E =0.000000E+00
  in kB     -14.80410   -25.76392   -15.67328    -2.44738     1.46036    -0.55096
  largest force 44.1 meV/Å
point 3
DAV:  12    -0.607463774497E+03    0.32946E-07   -0.12377E-06 27915   0.239E-02
   1 F= -.60746377E+03 E0= -.60746377E+03  d E =0.000000E+00
  in kB     -14.90725   -25.86707   -15.43508    -1.91213     1.25471    -0.76135
  largest force 24.5 meV/Å
point 4
DAV:  10    -0.607464460896E+03    0.56461E-06   -0.26584E-06 32775   0.374E-02
   1 F= -.60746446E+03 E0= -.60746446E+03  d E =0.000000E+00
  in kB     -14.71526   -26.37015   -15.17063    -1.72364     0.96528    -0.61557
  largest force 13.1 meV/Å
point 5
DAV:  14    -0.607463880755E+03   -0.66590E-07   -0.54165E-07 25620   0.592E-03
   1 F= -.60746388E+03 E0= -.60746388E+03  d E =0.000000E+00
  in kB     -14.56983   -26.42399   -15.26011    -1.85789     0.86104    -0.49302
  largest force 14.6 meV/Å
point 6
DAV:  14    -0.607464499088E+03    0.56447E-07   -0.26880E-07 25620   0.550E-03
   1 F= -.60746450E+03 E0= -.60746450E+03  d E =0.000000E+00
  in kB     -14.73336   -26.35127   -15.24519    -1.80472     0.96336    -0.59045
  largest force 10.1 meV/Å
point 7
DAV:  14    -0.607464545437E+03   -0.69856E-07   -0.41759E-07 25620   0.612E-03
   1 F= -.60746455E+03 E0= -.60746455E+03  d E =0.000000E+00
  in kB     -14.73067   -26.25575   -15.24466    -1.86032     1.06473    -0.61675
  largest force 5.8 meV/Å
point 8
DAV:  14    -0.607464563148E+03   -0.49804E-07   -0.12863E-07 25620   0.331E-03
   1 F= -.60746456E+03 E0= -.60746456E+03  d E =0.000000E+00
  in kB     -14.75122   -26.23073   -15.24434    -1.84079     1.06013    -0.61951
  largest force 3.2 meV/Å
point 9
DAV:  14    -0.607464555999E+03   -0.25233E-07   -0.10287E-07 25515   0.316E-03
   1 F= -.60746456E+03 E0= -.60746456E+03  d E =0.000000E+00
  in kB     -14.71219   -26.22212   -15.26223    -1.85839     1.06000    -0.60713
  largest force 5.3 meV/Å
point 10
DAV:  14    -0.607464556016E+03    0.53697E-08   -0.22541E-09 24855   0.616E-04
   1 F= -.60746456E+03 E0= -.60746456E+03  d E =0.000000E+00
  in kB     -14.71592   -26.22662   -15.26616    -1.85807     1.05969    -0.60713
  largest force 1.8 meV/Å
```

The last point's cell, positions and forces are:

```
  volume of cell :      370.19
      direct lattice vectors                 reciprocal lattice vectors
     5.497110200  0.030323900  0.004485100     0.181989729 -0.010162452 -0.024398267
     0.416812600  7.484413800 -0.008376900    -0.000718167  0.133624993 -0.023230369
     1.294288500  1.571528200  8.999681700    -0.000091365  0.000129443  0.111105577

 POSITION                                       TOTAL-FORCE (eV/Angst)
 -----------------------------------------------------------------------------------
      4.28933      5.73354      3.56386         0.000486      0.001076     -0.000570
      0.37365      0.54884      0.95275        -0.000842      0.000362     -0.000181
      5.72663      8.26326      8.14796        -0.000046     -0.000081      0.000342
      2.97016      8.09961      8.03731         0.000031      0.000065      0.000162
      2.78401      4.52753      5.75410        -0.000120     -0.000433     -0.000140
      3.86365      3.04967      3.91949         0.000323      0.001176      0.000217
      2.95520      3.02872      0.11954         0.000195     -0.000173      0.000059
      1.58229      8.16975      4.65967        -0.000048     -0.000338      0.000222
      3.98033      0.75068      2.83299        -0.000336     -0.001531     -0.000217
      1.88169      4.62366      3.28384        -0.000588      0.000765      0.000013
      5.55894      4.43556      5.48959        -0.000350     -0.000660     -0.000320
      5.62828      5.49443      1.22085         0.000363     -0.001305     -0.001177
      5.67695      2.85671      2.04155         0.000360     -0.000204      0.001785
      3.98101      2.19325      6.41268         0.000004      0.000193      0.001154
      1.33463      2.93348      7.48945        -0.000185      0.000649      0.000469
      2.90429      6.48289      1.31816         0.000815     -0.000352     -0.000289
      1.51263      5.97078      7.46456        -0.000001      0.000914     -0.001570
      4.26459      6.79766      6.21908        -0.000060     -0.000123      0.000041
 -----------------------------------------------------------------------------------
    total drift:                                0.008233      0.005995     -0.001741
```

Strain 5 reversed is ε₂ = −2%.

```
point 1
DAV:  12    -0.607449267959E+03    0.15176E-06   -0.36825E-06 39915   0.177E-02
   1 F= -.60744927E+03 E0= -.60744927E+03  d E =0.000000E+00
  in kB      15.30039    34.27221    14.58811     0.69981     0.19557     0.51616
  largest force 171.3 meV/Å
point 2
DAV:  12    -0.607459584343E+03    0.41781E-06   -0.23381E-06 34020   0.323E-02
   1 F= -.60745958E+03 E0= -.60745958E+03  d E =0.000000E+00
  in kB      15.73459    28.91220    16.47721     2.45327    -1.64761     0.64609
  largest force 24.5 meV/Å
point 3
DAV:  10    -0.607459944008E+03   -0.60078E-06   -0.76090E-06 55515   0.457E-02
   1 F= -.60745994E+03 E0= -.60745994E+03  d E =0.000000E+00
  in kB      15.69133    29.48138    16.45907     2.10592    -1.37338     0.47516
  largest force 9.1 meV/Å
point 4
DAV:   9    -0.607459969354E+03   -0.11890E-06   -0.53492E-06 46245   0.155E-02
   1 F= -.60745997E+03 E0= -.60745997E+03  d E =0.000000E+00
  in kB      15.71880    29.49170    16.45488     2.08895    -1.39717     0.55573
  largest force 11.0 meV/Å
point 5
DAV:  14    -0.607459981247E+03    0.27831E-07   -0.10595E-07 25620   0.316E-03
   1 F= -.60745998E+03 E0= -.60745998E+03  d E =0.000000E+00
  in kB      15.63023    29.40220    16.50199     2.14831    -1.40255     0.54794
  largest force 6.7 meV/Å
point 6
DAV:  14    -0.607459996032E+03   -0.14908E-07   -0.90402E-08 25620   0.340E-03
   1 F= -.60746000E+03 E0= -.60746000E+03  d E =0.000000E+00
  in kB      15.71412    29.33501    16.53715     2.19268    -1.45598     0.54368
  largest force 3.1 meV/Å
point 7
DAV:  14    -0.607459995142E+03   -0.16538E-07   -0.18362E-07 25605   0.390E-03
   1 F= -.60746000E+03 E0= -.60746000E+03  d E =0.000000E+00
  in kB      15.71316    29.37126    16.52195     2.16887    -1.43291     0.51582
  largest force 5.2 meV/Å
point 8
DAV:  14    -0.607460004809E+03   -0.65789E-07   -0.19798E-07 25620   0.501E-03
   1 F= -.60746000E+03 E0= -.60746000E+03  d E =0.000000E+00
  in kB      15.70406    29.36421    16.55025     2.18097    -1.44731     0.54633
  largest force 5.4 meV/Å
point 9
DAV:  14    -0.607459991137E+03   -0.27008E-07   -0.11302E-07 25575   0.275E-03
   1 F= -.60745999E+03 E0= -.60745999E+03  d E =0.000000E+00
  in kB      15.73552    29.35226    16.52074     2.18006    -1.45102     0.53794
  largest force 2.1 meV/Å
point 10
DAV:  14    -0.607459991154E+03   -0.29613E-08   -0.15481E-09 25050   0.498E-04
   1 F= -.60745999E+03 E0= -.60745999E+03  d E =0.000000E+00
  in kB      15.72686    29.34355    16.51214     2.18000    -1.45072     0.53807
  largest force 1.8 meV/Å
```

The last point's cell, positions and forces are:

```
  volume of cell :      355.67
      direct lattice vectors                 reciprocal lattice vectors
     5.497110200  0.029134700  0.004485100     0.181989729 -0.010577246 -0.024398267
     0.416812600  7.190907400 -0.008376900    -0.000718166  0.139079074 -0.023230369
     1.294288500  1.509899600  8.999681700    -0.000091365  0.000134726  0.111105577

 POSITION                                       TOTAL-FORCE (eV/Angst)
 -----------------------------------------------------------------------------------
      4.32419      5.44553      3.53705         0.000021     -0.000861      0.000143
      0.39220      0.56850      0.93841         0.000152     -0.001006      0.000627
      5.71491      7.96147      8.15156         0.000146      0.000253      0.000646
      2.97159      7.77160      8.03004         0.000617      0.000245      0.000342
      2.78649      4.38510      5.74380        -0.000527     -0.000094     -0.000236
      3.81484      2.90658      3.93980         0.000020      0.000712     -0.000242
      2.94179      2.87937      0.14700        -0.000021      0.000317     -0.000072
      1.58880      7.83205      4.66053        -0.000184      0.000076     -0.000073
      3.99644      0.68657      2.82200         0.001220     -0.001151      0.000229
      1.88611      4.49980      3.28296         0.000436     -0.000719      0.000395
      5.60232      4.23334      5.44435        -0.000157     -0.000084      0.000634
      5.61865      5.30860      1.19986         0.000866      0.000343     -0.001524
      5.66443      2.76883      2.11531        -0.001312      0.000304     -0.000057
      3.97448      2.12813      6.41746        -0.000169     -0.000221      0.000766
      1.32979      2.83779      7.49665        -0.000298      0.000515      0.000532
      2.89795      6.22446      1.28620         0.000065     -0.000000     -0.000463
      1.48571      5.70661      7.50334        -0.000169      0.000946     -0.001003
      4.27756      6.52310      6.21113        -0.000706      0.000425     -0.000644
 -----------------------------------------------------------------------------------
    total drift:                                0.005249     -0.006685      0.004845
```

Strain 6 is ε₃ = 2%.

```
point 1
DAV:  13    -0.607467819557E+03    0.70325E-06   -0.29690E-07 26025   0.125E-02
   1 F= -.60746782E+03 E0= -.60746782E+03  d E =0.000000E+00
  in kB     -15.76403   -14.18617   -24.65305     0.52099     0.99738    -0.75158
  largest force 103.7 meV/Å
point 2
DAV:  12    -0.607477662473E+03   -0.35331E-06   -0.48674E-06 39660   0.414E-02
   1 F= -.60747766E+03 E0= -.60747766E+03  d E =0.000000E+00
  in kB     -16.36381   -15.70901   -20.21989     1.17385     1.27528    -1.15875
  largest force 31.7 meV/Å
point 3
DAV:  10    -0.607478306685E+03   -0.33678E-06   -0.51793E-06 49455   0.506E-02
   1 F= -.60747831E+03 E0= -.60747831E+03  d E =0.000000E+00
  in kB     -16.15244   -15.68840   -19.99333     0.82567     1.35218    -1.28482
  largest force 18.4 meV/Å
point 4
DAV:  10    -0.607478663672E+03   -0.27633E-06   -0.15489E-06 34125   0.251E-02
   1 F= -.60747866E+03 E0= -.60747866E+03  d E =0.000000E+00
  in kB     -16.23470   -15.66551   -19.85139     0.86788     1.40553    -1.39788
  largest force 12.7 meV/Å
point 5
DAV:  14    -0.607478013709E+03   -0.58717E-07   -0.22219E-07 25620   0.513E-03
   1 F= -.60747801E+03 E0= -.60747801E+03  d E =0.000000E+00
  in kB     -16.67725   -15.75916   -19.53779     1.05514     1.66378    -1.57334
  largest force 24.1 meV/Å
point 6
DAV:  14    -0.607478821816E+03   -0.36081E-07   -0.14440E-07 25620   0.547E-03
   1 F= -.60747882E+03 E0= -.60747882E+03  d E =0.000000E+00
  in kB     -16.32072   -15.72987   -19.69967     0.95066     1.48508    -1.41510
  largest force 5.2 meV/Å
point 7
DAV:  14    -0.607478824435E+03   -0.38024E-07   -0.17968E-07 25620   0.493E-03
   1 F= -.60747882E+03 E0= -.60747882E+03  d E =0.000000E+00
  in kB     -16.35234   -15.76062   -19.71745     0.96099     1.49093    -1.41313
  largest force 3.0 meV/Å
point 8
DAV:  14    -0.607478832903E+03   -0.83470E-07   -0.34248E-07 25620   0.508E-03
   1 F= -.60747883E+03 E0= -.60747883E+03  d E =0.000000E+00
  in kB     -16.31718   -15.75807   -19.75071     0.96459     1.47731    -1.39540
  largest force 9.4 meV/Å
point 9
DAV:  14    -0.607478835192E+03   -0.21042E-07   -0.17263E-07 25500   0.314E-03
   1 F= -.60747884E+03 E0= -.60747884E+03  d E =0.000000E+00
  in kB     -16.33118   -15.74613   -19.70108     0.95739     1.50653    -1.40947
  largest force 6.1 meV/Å
point 10
DAV:  14    -0.607478823919E+03   -0.23269E-07   -0.98221E-08 25470   0.276E-03
   1 F= -.60747882E+03 E0= -.60747882E+03  d E =0.000000E+00
  in kB     -16.33820   -15.75377   -19.75828     0.97355     1.47530    -1.39520
  largest force 3.5 meV/Å
point 11
DAV:  14    -0.607478823964E+03    0.10332E-08   -0.25191E-09 24570   0.445E-04
   1 F= -.60747882E+03 E0= -.60747882E+03  d E =0.000000E+00
  in kB     -16.34156   -15.75675   -19.76068     0.97329     1.47469    -1.39587
  largest force 1.2 meV/Å
```

The last point's cell, positions and forces are:

```
  volume of cell :      370.19
      direct lattice vectors                 reciprocal lattice vectors
     5.497110200  0.029729300  0.004574800     0.181989729 -0.010365701 -0.023919869
     0.416812600  7.337660600 -0.008544400    -0.000718166  0.136297493 -0.022774872
     1.294288500  1.540713900  9.179675300    -0.000091365  0.000132031  0.108927037

 POSITION                                       TOTAL-FORCE (eV/Angst)
 -----------------------------------------------------------------------------------
      4.33799      5.54622      3.55405        -0.000056      0.000116     -0.000120
      0.36086      0.57472      0.95624        -0.000613      0.000070      0.000045
      5.72074      8.11714      8.31576        -0.000104     -0.000018      0.000186
      2.97144      7.96740      8.20815        -0.000089      0.000517      0.000257
      2.77979      4.45438      5.85090        -0.000049      0.000058     -0.000410
      3.84050      2.95810      4.03783         0.000598      0.000068      0.000614
      2.93932      2.95940      0.14621         0.000122     -0.000163     -0.000008
      1.58507      7.97838      4.76423        -0.000041     -0.000049      0.000169
      3.99154      0.70287      2.88948         0.000436      0.000033      0.000199
      1.88645      4.56516      3.35434        -0.000115     -0.000696     -0.000298
      5.57617      4.35835      5.56202         0.000264      0.000717     -0.000566
      5.65622      5.38782      1.19153        -0.000054     -0.000060      0.000055
      5.65054      2.81923      2.14401        -0.000121     -0.000241     -0.000229
      3.98189      2.16425      6.54572         0.000121      0.000242      0.000356
      1.32018      2.90891      7.64600        -0.000352     -0.000707     -0.000820
      2.90950      6.36019      1.31589         0.000244      0.000515     -0.000282
      1.50468      5.84510      7.61756         0.000278     -0.000557     -0.000264
      4.25538      6.64611      6.40603        -0.000470      0.000153      0.001114
 -----------------------------------------------------------------------------------
    total drift:                                0.001402     -0.005849      0.004892
```

Strain 6 reversed is ε₃ = −2%.

```
point 1
DAV:  14    -0.607464405698E+03    0.40682E-06   -0.44397E-07 25755   0.112E-02
   1 F= -.60746441E+03 E0= -.60746441E+03  d E =0.000000E+00
  in kB      17.08077    14.75142    27.43252    -1.12528    -1.42401     0.89716
  largest force 131.2 meV/Å
point 2
DAV:  11    -0.607474436995E+03   -0.23397E-06   -0.21124E-06 35085   0.417E-02
   1 F= -.60747444E+03 E0= -.60747444E+03  d E =0.000000E+00
  in kB      17.25212    16.20052    22.49665    -1.85193    -0.72843     1.24639
  largest force 32.3 meV/Å
point 3
DAV:  12    -0.607470421412E+03    0.18006E-06   -0.19012E-06 30285   0.318E-02
   1 F= -.60747042E+03 E0= -.60747042E+03  d E =0.000000E+00
  in kB      17.16453    15.46500    22.07007    -1.25732    -1.22265     0.95199
  largest force 74.6 meV/Å
point 4
DAV:  12    -0.607474962953E+03    0.40170E-06   -0.86222E-07 30045   0.156E-02
   1 F= -.60747496E+03 E0= -.60747496E+03  d E =0.000000E+00
  in kB      17.32245    16.02826    22.85789    -1.58053    -0.95527     1.08847
  largest force 5.6 meV/Å
point 5
DAV:  14    -0.607475003771E+03   -0.16742E-07   -0.11856E-07 25620   0.487E-03
   1 F= -.60747500E+03 E0= -.60747500E+03  d E =0.000000E+00
  in kB      17.28232    16.02705    22.69285    -1.62670    -0.92384     1.12599
  largest force 2.0 meV/Å
point 6
DAV:  14    -0.607475006486E+03   -0.30508E-07   -0.11171E-07 25620   0.388E-03
   1 F= -.60747501E+03 E0= -.60747501E+03  d E =0.000000E+00
  in kB      17.25339    16.03474    22.70293    -1.62530    -0.92750     1.11584
  largest force 3.6 meV/Å
point 7
DAV:  14    -0.607475010555E+03   -0.33033E-07   -0.35242E-07 25620   0.515E-03
   1 F= -.60747501E+03 E0= -.60747501E+03  d E =0.000000E+00
  in kB      17.25120    15.98755    22.67329    -1.62486    -0.93089     1.12563
  largest force 6.8 meV/Å
point 8
DAV:  14    -0.607475005900E+03   -0.20933E-07   -0.13927E-07 25590   0.433E-03
   1 F= -.60747501E+03 E0= -.60747501E+03  d E =0.000000E+00
  in kB      17.24995    16.03341    22.67931    -1.63127    -0.91584     1.12055
  largest force 4.9 meV/Å
point 9
DAV:  14    -0.607475011560E+03   -0.85201E-08   -0.12267E-07 25230   0.407E-03
   1 F= -.60747501E+03 E0= -.60747501E+03  d E =0.000000E+00
  in kB      17.26183    15.99666    22.69195    -1.61774    -0.93510     1.12652
  largest force 6.0 meV/Å
point 10
DAV:  14    -0.607475011554E+03   -0.12078E-08   -0.45795E-09 24585   0.570E-04
   1 F= -.60747501E+03 E0= -.60747501E+03  d E =0.000000E+00
  in kB      17.26898    16.00287    22.69835    -1.61751    -0.93528     1.12670
  largest force 1.6 meV/Å
```

The last point's cell, positions and forces are:

```
  volume of cell :      355.67
      direct lattice vectors                 reciprocal lattice vectors
     5.497110200  0.029729300  0.004395400     0.181989729 -0.010365701 -0.024896190
     0.416812600  7.337660600 -0.008209400    -0.000718166  0.136297493 -0.023704458
     1.294288500  1.540713900  8.819688100    -0.000091365  0.000132032  0.113373037

 POSITION                                       TOTAL-FORCE (eV/Angst)
 -----------------------------------------------------------------------------------
      4.28658      5.60682      3.50685         0.000025     -0.000057      0.000042
      0.40028      0.53741      0.94889        -0.000082     -0.000543      0.000196
      5.72827      8.11482      7.97564         0.000060      0.000135     -0.000018
      2.96059      7.91821      7.86186         0.000096      0.000317     -0.000015
      2.79844      4.46480      5.64546        -0.000047      0.000173     -0.000062
      3.83625      3.00117      3.82074         0.000503      0.000393     -0.000283
      2.95188      2.94168      0.12410        -0.000039     -0.000021     -0.000133
      1.58767      8.01276      4.56099        -0.000055      0.000093     -0.000022
      3.98547      0.72823      2.78236        -0.000829      0.000517     -0.000013
      1.87639      4.55871      3.21266        -0.000349     -0.000291      0.000076
      5.57866      4.32236      5.36688         0.000147     -0.000175      0.001059
      5.60223      5.40838      1.20851        -0.000251      0.000297      0.000725
      5.68177      2.80818      2.00695         0.000479      0.000119     -0.001482
      3.97196      2.15833      6.28003        -0.000258     -0.000824     -0.001136
      1.34573      2.88224      7.34901         0.000490     -0.000089      0.000587
      2.90057      6.35288      1.28297         0.000354     -0.000177     -0.000018
      1.49138      5.82439      7.35354         0.000087     -0.000158      0.000909
      4.28413      6.67239      6.06146        -0.000331      0.000292     -0.000413
 -----------------------------------------------------------------------------------
    total drift:                                0.010446     -0.005526     -0.002658
```

### From the stresses to their changes

With a finite basis, VASP's normal stresses carry an offset, which its energies don't, and which falls as one over the volume. It can be read from any strain that changes the volume, provided that both its cells settled and stayed in the same state. Between the two signs, Simpson's rule gives the work per volume as (σ₊ + 4σ₀ + σ₋)·ε/3, and the excess of that over the rise in energy per volume, divided by the change in relative volume, is the offset.

| strain | work (MPa) | rise in energy (MPa) | change in relative volume | offset (GPa) |
| --- | --- | --- | --- | --- |
| 4 | 0.03 | -1.99 | 0.040 | 0.051 |
| 5 | -0.54 | -2.02 | 0.040 | 0.037 |
| 6 | -0.09 | -1.68 | 0.040 | 0.040 |

Their median, 0.040 GPa, times the unstrained volume over the cell's own, is taken off every normal stress from here on. The values span 0.014 GPa. That leaves the unstrained cell with a stress of 0.016 0.018 0.030 0.003 0.005 0.015 GPa.

Strain 1. Less the offset, the relaxed stress is -0.011 -0.178 -0.172 0.546 -0.056 0.143 GPa, and the opposite strain's 0.024 0.191 0.156 -0.571 0.079 -0.071. Half their difference is -0.017 -0.184 -0.164 0.559 -0.067 0.107 GPa. From the first points, with the atoms clamped, it is -0.044 0.035 -0.177 0.998 -0.149 0.037 GPa. The atoms relaxed away from where the strain put them. Taking half the difference between the two signs, the root mean square and the largest shift of each element are, in mÅ: Zn 27.0 and 36.4; Ba 18.5 and 18.7; Au 31.1 and 51.7.

Strain 2. Less the offset, the relaxed stress is -0.095 0.069 0.130 -0.056 0.989 -0.041 GPa, and the opposite strain's 0.021 -0.112 -0.201 0.085 -0.978 0.087. Half their difference is -0.058 0.090 0.166 -0.070 0.984 -0.064 GPa. From the first points, with the atoms clamped, it is -0.003 0.081 0.120 -0.150 1.275 -0.028 GPa. The atoms relaxed away from where the strain put them. Taking half the difference between the two signs, the root mean square and the largest shift of each element are, in mÅ: Zn 22.3 and 33.6; Ba 10.2 and 12.5; Au 22.8 and 31.5.

Strain 3. Less the offset, the relaxed stress is 0.031 0.286 -0.197 0.112 -0.063 0.790 GPa, and the opposite strain's -0.057 -0.317 0.186 -0.103 0.059 -0.742. Half their difference is 0.044 0.301 -0.191 0.107 -0.061 0.766 GPa. From the first points, with the atoms clamped, it is 0.030 0.117 -0.120 0.038 -0.028 1.112 GPa. The atoms relaxed away from where the strain put them. Taking half the difference between the two signs, the root mean square and the largest shift of each element are, in mÅ: Zn 26.9 and 33.6; Ba 10.6 and 11.9; Au 25.9 and 41.4.

Strain 4. Less the offset, the relaxed stress is 2.060 1.467 1.589 -0.019 -0.009 0.038 GPa, and the opposite strain's -2.358 -1.578 -1.755 -0.002 0.074 -0.016. Half their difference is 2.209 1.522 1.672 -0.008 -0.041 0.027 GPa. From the first points, with the atoms clamped, it is 2.508 1.498 1.638 -0.031 -0.001 0.018 GPa. The atoms relaxed away from where the strain put them. Taking half the difference between the two signs, the root mean square and the largest shift of each element are, in mÅ: Zn 20.6 and 39.2; Ba 8.8 and 9.7; Au 22.9 and 44.7.

Strain 5. Less the offset, the relaxed stress is 1.433 2.584 1.488 -0.106 0.061 0.186 GPa, and the opposite strain's -1.613 -2.975 -1.692 0.145 -0.054 -0.218. Half their difference is 1.523 2.779 1.590 -0.126 0.057 0.202 GPa. From the first points, with the atoms clamped, it is 1.492 3.202 1.439 0.020 0.055 0.077 GPa. The atoms relaxed away from where the strain put them. Taking half the difference between the two signs, the root mean square and the largest shift of each element are, in mÅ: Zn 24.1 and 38.9; Ba 16.8 and 21.9; Au 24.0 and 39.4.

Strain 6. Less the offset, the relaxed stress is 1.595 1.537 1.937 -0.147 0.140 -0.097 GPa, and the opposite strain's -1.768 -1.641 -2.311 0.094 -0.113 0.162. Half their difference is 1.681 1.589 2.124 -0.120 0.126 -0.130 GPa. From the first points, with the atoms clamped, it is 1.643 1.448 2.605 -0.121 0.082 -0.082 GPa. The atoms relaxed away from where the strain put them. Taking half the difference between the two signs, the root mean square and the largest shift of each element are, in mÅ: Zn 34.9 and 61.9; Ba 16.7 and 19.2; Au 27.0 and 51.8.

### Checks

The energies give a second estimate of each strain's stiffness, ε·Cε/|ε|², which owes nothing to the stresses. It can be much noisier, since the number of plane waves changes in steps with the cell, and so is only a check against gross errors. The sag is the work done on a cell, by the trapezoid rule, less its rise in energy, as a mean over the two signs. It is near zero if the response is linear, and large if the atoms or electrons fell into another state.

| strain | stiffness from the stresses (GPa) | from the energies (GPa) | mean sag (meV/atom) | largest shift of an atom (mÅ) | largest stress that the fit misses (GPa) |
| --- | --- | --- | --- | --- | --- |
| 1 | 18.6 | 18.5 | 0.009 | 54.2 | 0.005 |
| 2 | 32.8 | 32.6 | 0.008 | 35.1 | 0.007 |
| 3 | 25.5 | 25.4 | 0.008 | 46.6 | 0.001 |
| 4 | 110.5 | 110.5 | 0.000 | 52.8 | 0.005 |
| 5 | 139.0 | 138.5 | 0.012 | 46.3 | 0.002 |
| 6 | 106.2 | 106.2 | 0.001 | 93.6 | 0.011 |

To test the strain's size, strain 3 was repeated at half of it.

For ε₆ = 1.5%, the points were:

```
point 1
DAV:  13    -0.607515243843E+03    0.44889E-06   -0.34164E-07 25905   0.125E-02
   1 F= -.60751524E+03 E0= -.60751524E+03  d E =0.000000E+00
  in kB      -0.47165    -0.91126     0.05952    -5.70832    -0.22560     0.11257
  largest force 73.9 meV/Å
point 2
DAV:  11    -0.607517119222E+03    0.37770E-06   -0.12853E-06 29160   0.401E-02
   1 F= -.60751712E+03 E0= -.60751712E+03  d E =0.000000E+00
  in kB      -1.12104    -2.67497     0.37656    -3.75039    -0.80641     0.25578
  largest force 32.5 meV/Å
point 3
DAV:  10    -0.607516449877E+03    0.31406E-06   -0.52300E-06 48195   0.518E-02
   1 F= -.60751645E+03 E0= -.60751645E+03  d E =0.000000E+00
  in kB      -0.63283    -1.95189     0.26630    -3.69659    -0.49370     0.41511
  largest force 41.0 meV/Å
point 4
DAV:  10    -0.607517859423E+03    0.33648E-06   -0.23925E-06 33120   0.369E-02
   1 F= -.60751786E+03 E0= -.60751786E+03  d E =0.000000E+00
  in kB      -0.75213    -2.10162     0.41396    -3.98725    -0.56781     0.27894
  largest force 9.3 meV/Å
point 5
DAV:  14    -0.607517764457E+03   -0.62362E-07   -0.40878E-07 25620   0.637E-03
   1 F= -.60751776E+03 E0= -.60751776E+03  d E =0.000000E+00
  in kB      -0.69368    -2.08164     0.33564    -4.02368    -0.42275     0.21660
  largest force 12.3 meV/Å
point 6
DAV:  14    -0.607517889600E+03   -0.34619E-07   -0.30597E-07 25620   0.652E-03
   1 F= -.60751789E+03 E0= -.60751789E+03  d E =0.000000E+00
  in kB      -0.76596    -2.15703     0.39094    -3.95584    -0.53549     0.25613
  largest force 8.1 meV/Å
point 7
DAV:  14    -0.607517916755E+03   -0.26681E-07   -0.18407E-07 25620   0.462E-03
   1 F= -.60751792E+03 E0= -.60751792E+03  d E =0.000000E+00
  in kB      -0.72568    -2.11936     0.39277    -3.91866    -0.51716     0.23790
  largest force 7.6 meV/Å
point 8
DAV:  14    -0.607517933606E+03   -0.19492E-07   -0.17318E-07 25620   0.365E-03
   1 F= -.60751793E+03 E0= -.60751793E+03  d E =0.000000E+00
  in kB      -0.68475    -2.11389     0.35492    -3.97423    -0.53903     0.27450
  largest force 4.5 meV/Å
point 9
DAV:  14    -0.607517935491E+03   -0.97352E-08   -0.49663E-08 25605   0.196E-03
   1 F= -.60751794E+03 E0= -.60751794E+03  d E =0.000000E+00
  in kB      -0.74782    -2.05248     0.34270    -4.01343    -0.51222     0.26034
  largest force 3.4 meV/Å
point 10
DAV:  14    -0.607517935551E+03    0.18917E-09   -0.15104E-09 24900   0.392E-04
   1 F= -.60751794E+03 E0= -.60751794E+03  d E =0.000000E+00
  in kB      -0.74512    -2.05022     0.34484    -4.01339    -0.51240     0.26031
  largest force 3.2 meV/Å
```

For ε₆ = −1.5%, the points were:

```
point 1
DAV:  13    -0.607516023418E+03    0.69381E-06   -0.45046E-07 25875   0.159E-02
   1 F= -.60751602E+03 E0= -.60751602E+03  d E =0.000000E+00
  in kB      -0.24606     0.19060    -1.19502     5.40618     0.15851    -0.17594
  largest force 71.9 meV/Å
point 2
DAV:  11    -0.607519132422E+03   -0.28113E-06   -0.13788E-06 27960   0.207E-02
   1 F= -.60751913E+03 E0= -.60751913E+03  d E =0.000000E+00
  in kB      -0.29056     1.19208    -1.73188     3.54337     0.67286    -0.30009
  largest force 9.4 meV/Å
point 3
DAV:  10    -0.607519247862E+03   -0.73109E-06   -0.27778E-06 37350   0.275E-02
   1 F= -.60751925E+03 E0= -.60751925E+03  d E =0.000000E+00
  in kB      -0.31909     1.16899    -1.58370     3.50768     0.59308    -0.39475
  largest force 5.7 meV/Å
point 4
DAV:   9    -0.607519263715E+03    0.17426E-06   -0.16424E-06 28440   0.131E-02
   1 F= -.60751926E+03 E0= -.60751926E+03  d E =0.000000E+00
  in kB      -0.33621     1.04105    -1.61915     3.59524     0.53570    -0.38529
  largest force 10.9 meV/Å
point 5
DAV:  14    -0.607519254427E+03   -0.47803E-07   -0.59841E-08 25620   0.465E-03
   1 F= -.60751925E+03 E0= -.60751925E+03  d E =0.000000E+00
  in kB      -0.34141     1.13574    -1.61048     3.56808     0.59632    -0.39000
  largest force 3.6 meV/Å
point 6
DAV:  14    -0.607519262930E+03   -0.33091E-07   -0.29936E-07 25620   0.623E-03
   1 F= -.60751926E+03 E0= -.60751926E+03  d E =0.000000E+00
  in kB      -0.35670     1.11202    -1.59660     3.56961     0.57984    -0.39200
  largest force 7.2 meV/Å
point 7
DAV:  14    -0.607519258360E+03   -0.32691E-07   -0.28099E-07 25575   0.357E-03
   1 F= -.60751926E+03 E0= -.60751926E+03  d E =0.000000E+00
  in kB      -0.35244     1.08549    -1.61959     3.57479     0.55469    -0.38929
  largest force 6.0 meV/Å
point 8
DAV:  14    -0.607519257786E+03    0.54351E-08   -0.28342E-07 25530   0.403E-03
   1 F= -.60751926E+03 E0= -.60751926E+03  d E =0.000000E+00
  in kB      -0.38514     1.05574    -1.63840     3.59591     0.57459    -0.39457
  largest force 9.2 meV/Å
point 9
DAV:  14    -0.607519262043E+03   -0.16109E-07   -0.35028E-07 25470   0.544E-03
   1 F= -.60751926E+03 E0= -.60751926E+03  d E =0.000000E+00
  in kB      -0.33253     1.13283    -1.60630     3.57300     0.57875    -0.38630
  largest force 8.6 meV/Å
point 10
DAV:  14    -0.607519260952E+03   -0.51441E-07   -0.21298E-07 25620   0.582E-03
   1 F= -.60751926E+03 E0= -.60751926E+03  d E =0.000000E+00
  in kB      -0.34832     1.05756    -1.58563     3.60457     0.52876    -0.38589
  largest force 6.9 meV/Å
point 11
DAV:  14    -0.607519260849E+03   -0.83804E-07   -0.23225E-07 25560   0.438E-03
   1 F= -.60751926E+03 E0= -.60751926E+03  d E =0.000000E+00
  in kB      -0.33979     1.07526    -1.61772     3.58941     0.56409    -0.39358
  largest force 5.9 meV/Å
point 12
DAV:  14    -0.607519260914E+03    0.49549E-08   -0.43047E-09 23865   0.673E-04
   1 F= -.60751926E+03 E0= -.60751926E+03  d E =0.000000E+00
  in kB      -0.33525     1.07971    -1.61363     3.58954     0.56427    -0.39310
  largest force 2.0 meV/Å
```

Less the offset, the relaxed stress is 0.035 0.165 -0.074 0.051 -0.026 0.401 GPa, and the opposite strain's -0.006 -0.148 0.122 -0.056 0.039 -0.359. Half their difference is 0.020 0.156 -0.098 0.054 -0.033 0.380 GPa. Doubled, that is 0.041 0.313 -0.196 0.108 -0.065 0.760 GPa, against the whole strain's 0.044 0.301 -0.191 0.107 -0.061 0.766. The difference has a part of 0.0016 GPa that is common to the three normal stresses, and at most 0.0103 GPa besides. The first is read as noise in the pressure, which any strain would have, and over a normal strain of 2% it is 0.08 GPa in a constant. The second holds noise as well as any curvature, and over the whole strain's smallest component, 3%, it is 0.34 GPa.

### The tensor

A least-squares fit of a tensor with the crystal's symmetry to all these stresses has 15 to spare. It leaves at most 0.54 GPa unexplained in a constant, and a standard deviation of 0.22 GPa. With the atoms relaxed it is, in GPa:

```
   110.5     76.1     83.8     -0.5     -2.0      1.4
    76.1    139.0     79.5     -6.2      3.0     10.1
    83.8     79.5    106.2     -5.6      5.8     -6.4
    -0.5     -6.2     -5.6     18.6     -2.3      3.6
    -2.0      3.0      5.8     -2.3     32.8     -2.1
     1.4     10.1     -6.4      3.6     -2.1     25.5
```

With the atoms clamped it is:

```
   125.4     74.7     82.0     -1.5     -0.1      1.0
    74.7    160.1     72.2      1.1      2.7      3.9
    82.0     72.2    130.3     -5.9      4.0     -4.0
    -1.5      1.1     -5.9     33.3     -5.0      1.3
    -0.1      2.7      4.0     -5.0     42.5     -0.9
     1.0      3.9     -4.0      1.3     -0.9     37.1
```

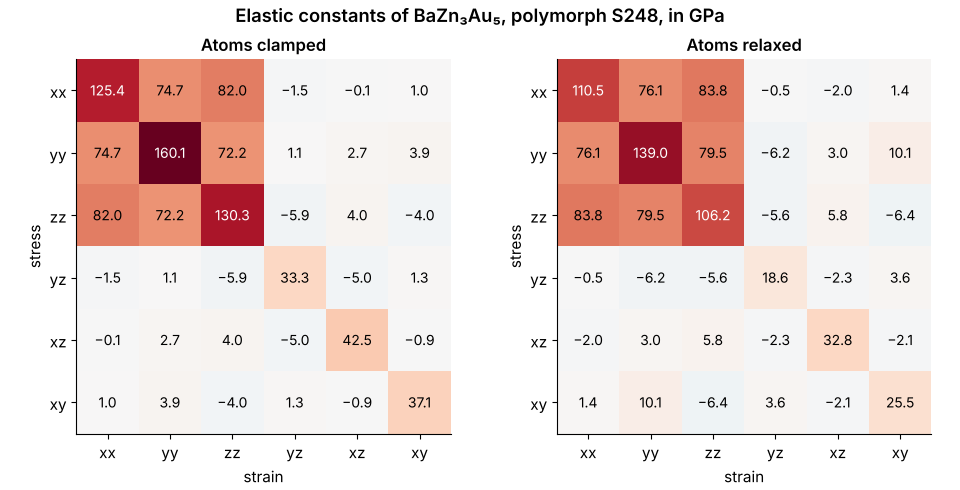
The elastic constants of polymorph S248 in GPa, with the atoms carried along by the strain (left) and after they relax (right). The atoms' own relaxation lowers the six diagonal constants by 12 to 44%.

The error bar of a constant is taken as the root of the summed squares of the fit's scatter and the change with the size of the strain, which is √(0.22² + 0.34²) = 0.41 GPa. A constant with an index of 1, 2 or 3 also has the noise in the pressure, which makes √(0.41² + 0.08²) = 0.41 GPa. It covers those alone, as far as the runs here test them. It leaves out the k-mesh, which wasn't tested, the cutoff, the Fourier grids, the limit on forces, the stress left in the unstrained cell, the functional's error and the effect of temperature.

A crystal is mechanically stable if every strain costs energy, which needs all six eigenvalues to be positive in Kelvin's form, where each shear's row and column is multiplied by √2. They are 19.9, 29.9, 44.9, 64.0, 71.4 and 279.4 GPa. It is mechanically stable, since the tensor's least eigenvalue is 19.9 GPa, for a strain in the proportions ε₁ = −0.76, ε₂ = −0.22, ε₃ = 1, ε₄ = 0.16, ε₅ = −0.22, ε₆ = 0.55. This tests uniform strains only. The atoms relax within each strained cell's own size and symmetry, so an unstable vibration need not show.

### A polycrystal's moduli

The compliance is the tensor's inverse. In 1/TPa it is:

```
   25.26    -3.66   -17.90    -4.72     4.45    -3.44
   -3.66    14.84    -8.50     3.81    -0.33    -8.33
  -17.90    -8.50    31.03     3.32    -4.81    11.28
   -4.72     3.81     3.32    57.70     2.29    -8.28
    4.45    -0.33    -4.81     2.29    31.87     0.95
   -3.44    -8.33    11.28    -8.28     0.95    46.71
```

Voigt's bound gives every grain the same strain. With A = C₁₁ + C₂₂ + C₃₃ = 355.6, B = C₁₂ + C₁₃ + C₂₃ = 239.4 and D = C₄₄ + C₅₅ + C₆₆ = 76.9 GPa, the bulk modulus is (A + 2B)/9 = 92.7 GPa and the shear modulus (A − B + 3D)/15 = 23.1 GPa. Reuss's bound gives every grain the same stress. The same sums of the compliance are A′ = 71.12, B′ = -30.06 and D′ = 136.28 per TPa, so the bulk modulus is 1/(A′ + 2B′) = 90.8 GPa and the shear modulus 15/(4A′ − 4B′ + 3D′) = 18.4 GPa.

Hill's means of the two bounds are K = 91.8 GPa and G = 20.8 GPa. Young's modulus is then 9KG/(3K + G) = 58.0 GPa, and Poisson's ratio (3K − 2G)/(6K + 2G) = 0.395. The universal index of anisotropy comes from the ratios of the bounds, as 5 × 23.135/18.437 + 92.717/90.848 − 6 = 1.29, where an isotropic solid has 0.

Pugh's ratio K/G is 4.42. The larger it is, the more easily the crystal shears for its resistance to compression.

### How it depends on direction

Written with four indices, C_ijkl is the entry of Voigt's matrix, and S_ijkl is that of the compliance above, halved for each of its two pairs of indices that is a shear. Along a unit vector n, Young's modulus is 1/(S_ijkl n_i n_j n_k n_l), and the linear compressibility, by which a pressure shortens that direction, is S_ijkk n_i n_j. The shear modulus and Poisson's ratio also depend on a second direction at right angles, so the table has their ranges. The squares of the three sound speeds are the eigenvalues of C_ijkl n_j n_l over the density. The directions are those of the conventional cell.

| direction | Young's modulus (GPa) | linear compressibility (1/TPa) | shear modulus (GPa) | Poisson's ratio | sound speeds (km/s) |
| --- | --- | --- | --- | --- | --- |
| [1 0 0] | 39.6 | 3.70 | 21.4 to 31.4 | 0.13 to 0.72 | 1.44, 1.66, 3.03 |
| [0 1 0] | 71.8 | 2.65 | 15.8 to 23.6 | 0.24 to 0.57 | 1.15, 1.47, 3.43 |
| [0 0 1] | 33.9 | 4.84 | 18.4 to 24.6 | 0.20 to 0.63 | 1.30, 1.52, 3.00 |
| [1 1 0] | 80.1 | 2.84 | 18.4 to 22.3 | 0.17 to 0.60 | 1.32, 1.37, 3.44 |
| [1 −1 0] | 41.0 | 3.24 | 19.1 to 25.7 | 0.17 to 0.70 | 1.41, 1.52, 3.13 |
| [1 0 1] | 66.4 | 4.15 | 10.8 to 25.6 | 0.15 to 0.57 | 0.96, 1.51, 3.27 |
| [1 0 −1] | 43.8 | 5.04 | 14.2 to 17.1 | 0.24 to 0.54 | 1.12, 1.34, 3.06 |
| [0 1 1] | 41.8 | 4.74 | 17.0 to 22.9 | 0.29 to 0.51 | 1.33, 1.45, 3.06 |
| [0 1 −1] | 49.0 | 2.94 | 14.2 to 29.9 | 0.31 to 0.55 | 1.20, 1.63, 3.26 |
| [1 1 1] | 59.6 | 4.22 | 13.4 to 26.3 | 0.23 to 0.52 | 1.09, 1.58, 3.22 |
| [1 1 −1] | 44.1 | 3.19 | 17.6 to 29.7 | 0.20 to 0.65 | 1.40, 1.61, 3.16 |
| [1 −1 1] | 85.9 | 3.02 | 10.2 to 23.4 | 0.14 to 0.60 | 0.93, 1.41, 3.43 |
| [1 −1 −1] | 41.8 | 5.01 | 11.8 to 29.4 | 0.28 to 0.51 | 1.06, 1.60, 2.97 |

Over all directions, given as Cartesian unit vectors, Young's modulus runs from 31.6 GPa along (-0.05, 0.13, 0.99) to 92.0 GPa along (0.41, 0.91, 0.02), and the linear compressibility runs from 2.10 per TPa along (0.05, 0.90, -0.42) to 5.31 per TPa along (-0.25, 0.42, 0.87). The shear modulus runs from 10.0 to 35.1 GPa, and Poisson's ratio from 0.08 to 0.78.

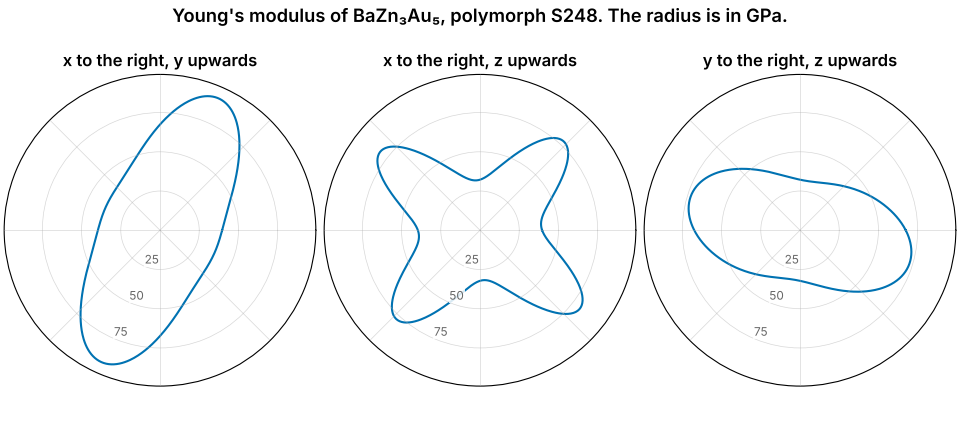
Young's modulus of polymorph S248 along each direction in the three Cartesian planes. An isotropic solid would give three equal circles. Over all directions, in these planes or not, it runs from 31.6 to 92.0 GPa.

### Sound and the Debye temperature

With the standard atomic masses, the cell's 2636.60 u in 362.93 Å³ make a density ρ of 12.063 g/cm³. In a polycrystal the longitudinal speed is √((K + 4G/3)/ρ) = 3.147 km/s and the transverse √(G/ρ) = 1.313 km/s. With these as v_l and v_t, Debye's mean speed is v = [(2/v_t³ + 1/v_l³)/3]^(−1/3) = 1.485 km/s. Averaging the single crystal's own 1/v³ over directions gives 1.462 km/s instead. With 18 atoms in the cell, Debye's wave number is k_D = (6π² N/V)^(1/3) = 1.4321 per Å, and the Debye temperature is ħ k_D v/k_B = 162 K. It governs the lattice's heat capacity at low temperatures, and ignores the optical branches.

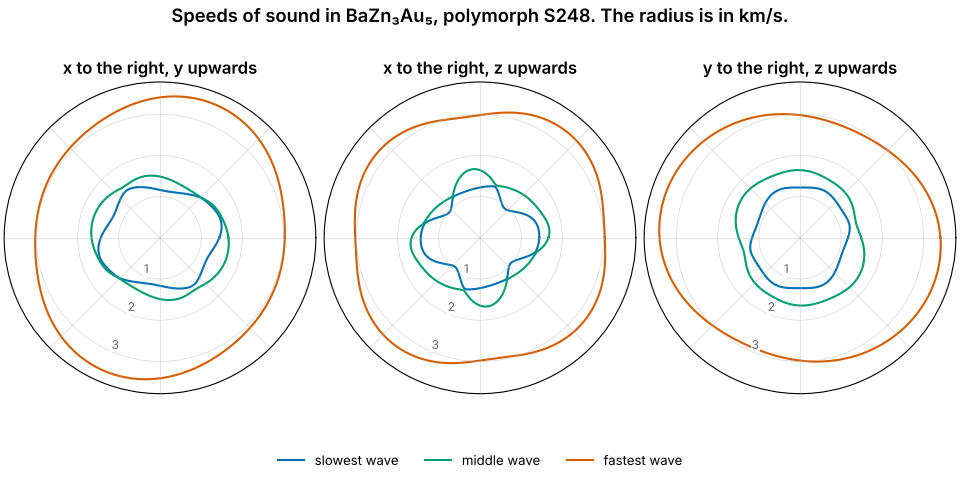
The phase speeds of the three sound waves of polymorph S248 along each direction in the three Cartesian planes. In these planes the slowest falls to 0.93 km/s, and the fastest reaches 3.50 km/s.

For error bars, the working above was repeated on 1,000 tensors. In each, every independent constant was shifted by a Gaussian draw with a standard deviation of 0.41 GPa. The noise in the pressure, 0.08 GPa, was drawn once for all the constants whose indices are both at most 3, and separately for each that has one such index. Half the range that holds the middle 68% of the results gives K = 91.8 ± 0.2 GPa, G = 20.8 ± 0.2 GPa, a Young's modulus of 58.0 ± 0.5 GPa, a Poisson's ratio of 0.395 ± 0.001, a longitudinal speed of 3.147 ± 0.004 km/s, a transverse speed of 1.31 ± 0.01 km/s and a Debye temperature of 162 ± 1 K. These leave out the uncertainty of Hill's mean itself, which the bounds put within ±0.9 GPa for K and ±2.3 GPa for G.

### Films

A film that is held to a substrate has an equal strain e in its plane and no stress on its faces. Its energy per volume is M e², where M is the plane's biaxial modulus, and its strain along the normal is proportional to e. The tensor gives these for the low-index planes:

| plane | biaxial modulus (GPa) | normal strain over e | energy at a misfit of 2% (meV/atom) |
| --- | --- | --- | --- |
| (1 0 0) | 89.2 | -1.42 | 4.5 |
| (0 1 0) | 101.1 | -1.13 | 5.1 |
| (0 0 1) | 74.3 | -1.56 | 3.7 |
| (1 1 0) | 107.3 | -1.20 | 5.4 |
| (1 0 1) | 94.9 | -1.36 | 4.8 |
| (1 0 −1) | 141.5 | -1.08 | 7.1 |
| (1 −1 0) | 83.3 | -1.42 | 4.2 |
| (0 1 1) | 84.8 | -1.44 | 4.3 |
| (0 1 −1) | 83.5 | -1.29 | 4.2 |
| (1 1 1) | 102.4 | -1.25 | 5.2 |
| (1 1 −1) | 102.8 | -1.22 | 5.2 |
| (1 −1 1) | 101.2 | -1.24 | 5.1 |
| (1 −1 −1) | 98.0 | -1.37 | 4.9 |

### How far to trust it

These are the constants of a perfect crystal at 0 K without vibrations. Warming usually softens a crystal, and pores soften a polycrystal much more. No error bar here covers the functional's own error.

## Ideal strength of BaZn3Au5, polymorph S248

The ideal strength is the highest stress that a perfect crystal bears before it gives way. A real one fails at its flaws far sooner, but the ideal strength sets the limit, and shows which bonds go first and whether shear or tension is the easier way to fail.

The settings and the unstrained structure are those of the elastic constants: VASP with plane waves up to 600 eV and r²SCAN+rVV10, in a cell of 18 atoms with a 8×6×5 k-mesh. In this calculation the cell at rest has no gap, so every cell's levels are filled by linear tetrahedra, whether or not its distortion opens one. There is no spin polarisation or spin–orbit coupling. A load is applied in steps, each to the last one's relaxed cell. One strain is imposed, and the other five and the atoms relax until those stresses match the unstrained cell's, to forces under 10 meV/Å, or 20 after eight points. A relaxation starts from a guess in the open learned potential PET-OMat, where that stays near the start. That guess could break a bond too soon, so where the stress falls by over 3% straight after its highest, the step is done again without it. A load ends once its stress has fallen by about 2% from its highest, or after twelve steps, or at a step that doesn't settle. So only the first peak is found, which may be a slip or a change of structure rather than a fracture. The first pull is across the most widely spaced planes. The shear slides the most widely spaced planes along their shortest repeat, in one sense only. The cell keeps whatever symmetry the load leaves it, so a weaker way of failing that breaks that symmetry, or needs a larger cell, would be missed. The numbers of k-points and of points in the Fourier grids stay as they were, so along a stretch the k-mesh gets finer and the grids coarser.

For each point the listings have VASP's last cycle, its energy in eV and its stress, and then the largest force. The stress is in kbar, in the order xx, yy, zz, xy, yz, zx, and is positive in compression. In the tables it is multiplied by −0.1 and resolved on the load. It is the true stress, and the strain is the engineering one. Normal stresses first have the finite basis's offset taken off, which is 0.040 GPa, with tension positive, times the unstrained volume over the cell's own. The unstrained cell keeps a stress of 0.016 0.018 0.030 0.003 0.005 0.015 GPa, with tension positive and in the order xx, yy, zz, yz, xz, xy. Indices are the conventional cell's, and Cartesian directions refer to the Cartesian frame of the conventional cell's vectors. The unstrained cell's last point was:

```
DAV:  14    -0.607525012553E+03    0.27278E-07   -0.20742E-08 22448   0.129E-03
   1 F= -.60752501E+03 E0= -.60752501E+03  d E =0.000000E+00
  in kB      -0.55814    -0.57791    -0.70116    -0.15267    -0.03077    -0.04653
```

### The pull across (0 0 1)

In Cartesian axes the pull is along (0.00, 0.00, 1.00). Each step adds a strain of 3% to the last cell. Step 5, where the stress falls, started without a guess.

Step 1:

```
point 1
DAV:  13    -0.607497162039E+03    0.66138E-06   -0.36935E-07 25860   0.119E-02
   1 F= -.60749716E+03 E0= -.60749716E+03  d E =0.000000E+00
  in kB      -0.19441     0.44923    -5.61908    -0.75991     0.14419     0.22507
  largest force 57.4 meV/Å
point 2
DAV:  11    -0.607504334546E+03   -0.81112E-07   -0.53097E-06 36885   0.354E-02
   1 F= -.60750433E+03 E0= -.60750433E+03  d E =0.000000E+00
  in kB      -1.29536    -0.71920    -5.73573    -0.03906     0.04833    -0.02125
  largest force 20.7 meV/Å
point 3
DAV:  10    -0.607504815421E+03    0.43002E-06   -0.10589E-06 26580   0.149E-02
   1 F= -.60750482E+03 E0= -.60750482E+03  d E =0.000000E+00
  in kB      -0.55220    -0.60747    -4.56271    -0.04629    -0.04621    -0.07171
  largest force 11.5 meV/Å
point 4
DAV:   9    -0.607504809272E+03    0.42935E-06   -0.16547E-06 28890   0.308E-02
   1 F= -.60750481E+03 E0= -.60750481E+03  d E =0.000000E+00
  in kB      -0.27834    -0.47320    -4.66230    -0.16500    -0.07777    -0.05449
  largest force 9.8 meV/Å
point 5
DAV:   9    -0.607504869835E+03   -0.83310E-06   -0.51145E-06 41490   0.298E-02
   1 F= -.60750487E+03 E0= -.60750487E+03  d E =0.000000E+00
  in kB      -0.31893    -0.38026    -4.40063    -0.10122    -0.06902    -0.03516
  largest force 13.1 meV/Å
point 6
DAV:   8    -0.607504840044E+03   -0.22718E-06   -0.42236E-06 33675   0.248E-02
   1 F= -.60750484E+03 E0= -.60750484E+03  d E =0.000000E+00
  in kB      -0.48027    -0.54670    -4.63997    -0.13226    -0.12303     0.04706
  largest force 18.0 meV/Å
point 7
DAV:   8    -0.607504885322E+03   -0.40515E-06   -0.52915E-06 40950   0.214E-02
   1 F= -.60750489E+03 E0= -.60750489E+03  d E =0.000000E+00
  in kB      -0.52807    -0.58153    -4.64355    -0.12474    -0.08020    -0.01345
  largest force 12.8 meV/Å
point 8
DAV:   8    -0.607504852399E+03   -0.54511E-07   -0.92632E-07 25620   0.208E-02
   1 F= -.60750485E+03 E0= -.60750485E+03  d E =0.000000E+00
  in kB      -0.66234    -0.75069    -4.81231    -0.11893    -0.11631     0.01449
  largest force 16.7 meV/Å
point 9
DAV:   7    -0.607504862471E+03    0.16260E-06   -0.16046E-06 29400   0.178E-02
   1 F= -.60750486E+03 E0= -.60750486E+03  d E =0.000000E+00
  in kB      -0.32284    -0.30626    -4.53891    -0.21223    -0.03019    -0.04087
  largest force 5.9 meV/Å
```

The last point's cell, positions and forces are:

```
  volume of cell :      364.34
      direct lattice vectors                 reciprocal lattice vectors
     5.406989358  0.053901643 -0.015882187     0.184989570 -0.011142430 -0.022916238
     0.442380300  7.273413012  0.034571424    -0.001441327  0.137685953 -0.023406203
     1.244610255  1.589601377  9.274117870     0.000322173 -0.000532338  0.107874974

 POSITION                                       TOTAL-FORCE (eV/Angst)
 -----------------------------------------------------------------------------------
      4.35930      5.45821      3.47347         0.002312     -0.001718     -0.004348
      0.32574      0.57971      0.98389         0.000984     -0.000461      0.001133
      5.62745      8.14846      8.43579         0.000896      0.000522      0.000514
      2.92204      7.99174      8.34374        -0.000911      0.002266      0.001347
      2.73819      4.49544      5.90852         0.000428      0.000913      0.000104
      3.75186      2.95699      4.10271        -0.002831      0.000001      0.000151
      2.89297      2.92415      0.17946        -0.000176      0.000498     -0.000209
      1.56855      7.92233      4.87626        -0.000406      0.001037      0.000955
      3.88332      0.72473      2.92734         0.000057      0.000679     -0.003237
      1.84856      4.60017      3.41389         0.000041      0.005260      0.001648
      5.47743      4.40500      5.59257        -0.000355     -0.005319     -0.002496
      5.63100      5.31867      1.12293        -0.001511      0.001303      0.000784
      5.56506      2.81612      2.20859         0.002359      0.001333      0.003884
      3.89320      2.21922      6.60632        -0.000630     -0.001700     -0.001335
      1.26263      2.97010      7.74754         0.001079     -0.000625     -0.000441
      2.90773      6.32662      1.35058        -0.002748      0.001007     -0.000365
      1.47221      5.85034      7.70705        -0.002602     -0.001768      0.003988
      4.18952      6.63686      6.58557         0.004014     -0.003230     -0.002076
 -----------------------------------------------------------------------------------
    total drift:                                0.003979     -0.004193      0.002637
```

Step 2:

```
point 1
DAV:  13    -0.607444108722E+03    0.38143E-06   -0.38428E-07 25875   0.109E-02
   1 F= -.60744411E+03 E0= -.60744411E+03  d E =0.000000E+00
  in kB       0.45128     0.18717   -11.44954    -0.26598    -0.90380     0.40413
  largest force 37.8 meV/Å
point 2
DAV:  12    -0.607446342962E+03   -0.58712E-06   -0.70097E-06 43005   0.265E-02
   1 F= -.60744634E+03 E0= -.60744634E+03  d E =0.000000E+00
  in kB      -0.81910    -0.91316   -15.38150    -0.26709    -0.03747    -0.13588
  largest force 31.3 meV/Å
point 3
DAV:  10    -0.607448575099E+03    0.46115E-06   -0.22681E-06 33870   0.375E-02
   1 F= -.60744858E+03 E0= -.60744858E+03  d E =0.000000E+00
  in kB      -0.47166    -0.43346   -14.17260    -0.10959    -0.03779    -0.01745
  largest force 11.3 meV/Å
point 4
DAV:   9    -0.607448608578E+03   -0.63253E-06   -0.35929E-06 39915   0.470E-02
   1 F= -.60744861E+03 E0= -.60744861E+03  d E =0.000000E+00
  in kB      -0.61060    -0.59853   -13.71401    -0.10883    -0.01994    -0.03884
  largest force 21.7 meV/Å
point 5
DAV:   9    -0.607448679796E+03   -0.40774E-06   -0.13096E-06 27030   0.272E-02
   1 F= -.60744868E+03 E0= -.60744868E+03  d E =0.000000E+00
  in kB      -0.62984    -0.65598   -14.14401    -0.13292    -0.02412    -0.02810
  largest force 12.6 meV/Å
point 6
DAV:   9    -0.607448672744E+03    0.14016E-06   -0.59370E-06 45840   0.228E-02
   1 F= -.60744867E+03 E0= -.60744867E+03  d E =0.000000E+00
  in kB      -0.53539    -0.60616   -13.81065    -0.23261     0.04282    -0.10997
  largest force 17.9 meV/Å
point 7
DAV:   8    -0.607448708996E+03    0.37991E-06   -0.87906E-07 25620   0.200E-02
   1 F= -.60744871E+03 E0= -.60744871E+03  d E =0.000000E+00
  in kB      -0.60200    -0.59619   -13.99276    -0.15790     0.02762    -0.06933
  largest force 12.8 meV/Å
point 8
DAV:   8    -0.607448677529E+03    0.32062E-06   -0.15998E-06 29370   0.186E-02
   1 F= -.60744868E+03 E0= -.60744868E+03  d E =0.000000E+00
  in kB      -0.52738    -0.56330   -13.80230    -0.21007     0.01779    -0.08737
  largest force 18.0 meV/Å
point 9
DAV:   7    -0.607448711145E+03   -0.15643E-08   -0.10539E-06 25830   0.185E-02
   1 F= -.60744871E+03 E0= -.60744871E+03  d E =0.000000E+00
  in kB      -0.66252    -0.73759   -13.99659    -0.13437    -0.07146    -0.01562
  largest force 3.8 meV/Å
```

The last point's cell, positions and forces are:

```
  volume of cell :      366.42
      direct lattice vectors                 reciprocal lattice vectors
     5.340852949  0.062362545 -0.034033696     0.187232751 -0.011503107 -0.021589628
     0.449105459  7.191460154  0.063137348    -0.001775698  0.139369105 -0.023280783
     1.200670429  1.611260143  9.554139797     0.000678694 -0.000961980  0.104743612

 POSITION                                       TOTAL-FORCE (eV/Angst)
 -----------------------------------------------------------------------------------
      4.37518      5.34243      3.45628        -0.001391     -0.000770      0.003398
      0.27930      0.58707      1.01194        -0.001140     -0.000040     -0.000071
      5.53684      8.11517      8.71653         0.000353     -0.000257     -0.000011
      2.87893      7.98279      8.64240         0.000435     -0.000911      0.000629
      2.68179      4.48826      6.07652         0.000749     -0.000600     -0.000311
      3.69875      2.92548      4.26740        -0.001514     -0.000753      0.000390
      2.85200      2.87979      0.21168        -0.000404      0.000870      0.000059
      1.53868      7.83435      5.07887         0.000287      0.001571     -0.000250
      3.79966      0.72428      3.01148        -0.000779      0.000674      0.000933
      1.82790      4.60281      3.53554         0.001014      0.000295     -0.000678
      5.39702      4.42682      5.71470         0.000661      0.000369     -0.001509
      5.60589      5.22967      1.08543         0.001089     -0.000765     -0.000013
      5.48935      2.79573      2.30920         0.000344     -0.001014     -0.000105
      3.82487      2.23942      6.79722         0.000906      0.001271      0.000337
      1.19863      2.99861      7.98801        -0.001144     -0.000558     -0.001418
      2.89698      6.26905      1.38725         0.001078      0.000991     -0.000472
      1.44157      5.82684      7.94412        -0.000359     -0.001044     -0.000931
      4.11706      6.57160      6.90359        -0.000185      0.000671      0.000022
 -----------------------------------------------------------------------------------
    total drift:                               -0.000921      0.008983     -0.001329
```

Step 3:

```
point 1
DAV:  13    -0.607309334632E+03    0.35975E-06   -0.42189E-07 25740   0.126E-02
   1 F= -.60730933E+03 E0= -.60730933E+03  d E =0.000000E+00
  in kB       0.62009    -0.02845   -24.80236    -0.38788    -0.59775     0.06281
  largest force 48.0 meV/Å
point 2
DAV:  12    -0.607312936930E+03   -0.76725E-07   -0.88449E-07 26340   0.182E-02
   1 F= -.60731294E+03 E0= -.60731294E+03  d E =0.000000E+00
  in kB      -0.73870    -0.85019   -27.51936     0.09082    -0.12411     0.06819
  largest force 17.4 meV/Å
point 3
DAV:   8    -0.607313243413E+03   -0.51969E-06   -0.28029E-06 39540   0.326E-02
   1 F= -.60731324E+03 E0= -.60731324E+03  d E =0.000000E+00
  in kB      -0.64760    -0.62130   -27.31476    -0.09960    -0.05748     0.03879
  largest force 17.1 meV/Å
point 4
DAV:   9    -0.607313344679E+03    0.30276E-06   -0.68195E-06 49050   0.379E-02
   1 F= -.60731334E+03 E0= -.60731334E+03  d E =0.000000E+00
  in kB      -0.40610    -0.31063   -26.79067    -0.35236     0.06029    -0.12087
  largest force 16.7 meV/Å
point 5
DAV:   9    -0.607313376087E+03   -0.53464E-06   -0.16518E-06 30465   0.463E-02
   1 F= -.60731338E+03 E0= -.60731338E+03  d E =0.000000E+00
  in kB      -0.52698    -0.53089   -27.18396    -0.13431    -0.03836    -0.00507
  largest force 5.6 meV/Å
point 6
DAV:  10    -0.607313498125E+03   -0.75852E-07   -0.49862E-06 40830   0.400E-02
   1 F= -.60731350E+03 E0= -.60731350E+03  d E =0.000000E+00
  in kB      -0.49494    -0.51635   -26.98591    -0.22527    -0.01626    -0.09110
  largest force 5.7 meV/Å
```

The last point's cell, positions and forces are:

```
  volume of cell :      368.94
      direct lattice vectors                 reciprocal lattice vectors
     5.283756112  0.062527144 -0.042451764     0.189230816 -0.011624826 -0.020667800
     0.445519531  7.106425081  0.082015023    -0.001854110  0.141098804 -0.022947459
     1.174320264  1.616208114  9.842820348     0.000831596 -0.001225839  0.101698966

 POSITION                                       TOTAL-FORCE (eV/Angst)
 -----------------------------------------------------------------------------------
      4.36300      5.25218      3.49198         0.000867     -0.001815      0.001929
      0.23713      0.58171      1.04603         0.001758      0.001105     -0.001223
      5.46362      8.04666      9.00010        -0.000743     -0.000540     -0.000800
      2.85050      7.93417      8.94251         0.000097     -0.000503      0.001175
      2.63770      4.45634      6.25368         0.000974      0.000155      0.001146
      3.66471      2.89142      4.43337        -0.000864     -0.000215     -0.000896
      2.81504      2.83581      0.23322        -0.000174      0.000182      0.000061
      1.50923      7.74684      5.27477        -0.001430      0.000606      0.000530
      3.72109      0.72253      3.10820        -0.001447      0.000728      0.002933
      1.81329      4.57969      3.65369         0.000547     -0.001109     -0.000749
      5.33298      4.42029      5.84861        -0.000069      0.003537     -0.001441
      5.56296      5.14077      1.07960         0.001158     -0.004499     -0.003355
      5.42472      2.76280      2.39785         0.001093     -0.001646     -0.001049
      3.77813      2.23485      6.99756         0.000649      0.000930      0.001132
      1.15885      2.99602      8.22441        -0.000655     -0.000049      0.000063
      2.88175      6.20890      1.42083        -0.001592      0.002710     -0.001099
      1.42235      5.78628      8.18589        -0.000969      0.000971      0.000325
      4.06066      6.49333      7.18480         0.000797     -0.000548      0.001318
 -----------------------------------------------------------------------------------
    total drift:                                0.001523      0.013578     -0.007919
```

Step 4:

```
point 1
DAV:  12    -0.607087363479E+03    0.81190E-06   -0.33820E-07 26520   0.133E-02
   1 F= -.60708736E+03 E0= -.60708736E+03  d E =0.000000E+00
  in kB       0.93439    -0.36371   -38.14270    -0.57591    -0.25146    -0.48572
  largest force 49.0 meV/Å
point 2
DAV:  10    -0.607089696850E+03   -0.21848E-06   -0.36445E-06 42420   0.381E-02
   1 F= -.60708970E+03 E0= -.60708970E+03  d E =0.000000E+00
  in kB      -0.87080    -0.77765   -39.63597    -0.12593    -0.03992    -0.15839
  largest force 14.9 meV/Å
point 3
DAV:  10    -0.607090075658E+03    0.59303E-06   -0.13121E-06 26835   0.241E-02
   1 F= -.60709008E+03 E0= -.60709008E+03  d E =0.000000E+00
  in kB      -0.35933    -0.33978   -38.87402    -0.19952    -0.04176    -0.04115
  largest force 6.3 meV/Å
```

The last point's cell, positions and forces are:

```
  volume of cell :      371.42
      direct lattice vectors                 reciprocal lattice vectors
     5.230057768  0.041576779 -0.053407990     0.191088851 -0.010983448 -0.019677351
     0.413815564  7.015712514  0.102596503    -0.001367801  0.142949275 -0.022661597
     1.137200608  1.618385383 10.140130567     0.001020303 -0.001504192  0.098743706

 POSITION                                       TOTAL-FORCE (eV/Angst)
 -----------------------------------------------------------------------------------
      4.33087      5.15466      3.52058         0.002448     -0.002180      0.000052
      0.19173      0.53482      1.12676         0.000221      0.005204     -0.001526
      5.36350      7.94881      9.29367        -0.000143     -0.000555     -0.001563
      2.78798      7.87363      9.25262         0.001458     -0.002304      0.000055
      2.57814      4.42432      6.43900         0.000193      0.001441     -0.000449
      3.61367      2.85916      4.59536        -0.000732     -0.001716      0.000514
      2.77605      2.76268      0.24197         0.000733     -0.000295      0.000791
      1.43306      7.66712      5.49086        -0.004238      0.002522      0.003942
      3.59966      0.71753      3.22956         0.000210     -0.000349      0.001940
      1.78330      4.55728      3.77551         0.000444     -0.001186     -0.000513
      5.24844      4.40913      5.97720        -0.000387      0.001690     -0.000543
      5.49959      5.00379      1.06835        -0.001370     -0.002278     -0.000484
      5.37087      2.68674      2.48229         0.001241     -0.000972     -0.001536
      3.72295      2.22661      7.20457        -0.000453      0.000036      0.000873
      1.11315      2.97628      8.44080        -0.000118     -0.000709     -0.003408
      2.85446      6.13789      1.44771         0.000348      0.001801      0.002924
      1.37546      5.73747      8.43807         0.000451      0.000355     -0.001031
      3.98344      6.40898      7.46154        -0.000306     -0.000505     -0.000038
 -----------------------------------------------------------------------------------
    total drift:                               -0.002919      0.004863     -0.011130
```

Step 5:

```
point 1
DAV:  12    -0.606724318523E+03    0.42969E-06   -0.63746E-07 26550   0.158E-02
   1 F= -.60672432E+03 E0= -.60672432E+03  d E =0.000000E+00
  in kB     -19.12360   -19.80517   -65.62803    -0.74337    -0.48017     0.31261
  largest force 132.9 meV/Å
point 2
DAV:  20    -0.606798456291E+03   -0.14374E-06   -0.13031E-06 31605   0.675E-03
   1 F= -.60679846E+03 E0= -.60679846E+03  d E =0.000000E+00
  in kB       0.17626    -0.39971   -47.01121    -0.45968     0.22482    -0.52937
  largest force 74.0 meV/Å
point 3
DAV:  12    -0.606815318331E+03   -0.59427E-06   -0.81511E-06 49305   0.303E-02
   1 F= -.60681532E+03 E0= -.60681532E+03  d E =0.000000E+00
  in kB       1.39809     0.06376   -43.74252    -0.41082     0.43909    -0.76751
  largest force 97.4 meV/Å
point 4
DAV:  12    -0.606836765094E+03    0.42036E-06   -0.38470E-06 42645   0.193E-02
   1 F= -.60683677E+03 E0= -.60683677E+03  d E =0.000000E+00
  in kB       1.25492    -0.02821   -41.77168    -0.50701     0.43244    -0.52708
  largest force 132.7 meV/Å
point 5
DAV:  11    -0.606857991050E+03   -0.85515E-06   -0.10381E-06 29925   0.217E-02
   1 F= -.60685799E+03 E0= -.60685799E+03  d E =0.000000E+00
  in kB      -0.80012    -1.30424   -40.88765    -0.59595     0.38895    -0.10190
  largest force 153.0 meV/Å
point 6
DAV:  12    -0.606881526013E+03   -0.70978E-06   -0.23116E-06 32640   0.206E-02
   1 F= -.60688153E+03 E0= -.60688153E+03  d E =0.000000E+00
  in kB      -3.32186    -2.93543   -40.12519    -0.53649     0.34526     0.31666
  largest force 164.7 meV/Å
point 7
DAV:  13    -0.606910073019E+03   -0.19343E-06   -0.19980E-06 29835   0.209E-02
   1 F= -.60691007E+03 E0= -.60691007E+03  d E =0.000000E+00
  in kB      -5.94214    -5.13605   -39.57480    -0.29432     0.09887     0.62617
  largest force 184.0 meV/Å
point 8
DAV:  11    -0.606944718903E+03    0.77610E-06   -0.28575E-06 37560   0.241E-02
   1 F= -.60694472E+03 E0= -.60694472E+03  d E =0.000000E+00
  in kB      -5.71145    -4.85373   -37.34183    -0.13179     0.05224     0.50812
  largest force 208.1 meV/Å
point 9
DAV:  12    -0.606984892021E+03    0.38981E-06   -0.51517E-07 26235   0.162E-02
   1 F= -.60698489E+03 E0= -.60698489E+03  d E =0.000000E+00
  in kB      -3.19815    -3.10359   -33.32294     0.13592    -0.21804     0.29928
  largest force 158.3 meV/Å
point 10
DAV:  12    -0.607015977369E+03   -0.19301E-06   -0.12992E-06 29580   0.311E-02
   1 F= -.60701598E+03 E0= -.60701598E+03  d E =0.000000E+00
  in kB       1.55321     1.52706   -27.42672    -0.18151    -0.79337     0.10932
  largest force 101.2 meV/Å
point 11
DAV:  13    -0.607004617004E+03   -0.51742E-06   -0.20314E-06 32025   0.202E-02
   1 F= -.60700462E+03 E0= -.60700462E+03  d E =0.000000E+00
  in kB      -5.38618    -2.99135   -27.88169    -0.06127    -1.71903     1.18990
  largest force 219.5 meV/Å
point 12
DAV:  11    -0.607023915902E+03   -0.51533E-06   -0.39591E-06 43215   0.332E-02
   1 F= -.60702392E+03 E0= -.60702392E+03  d E =0.000000E+00
  in kB       0.43172     0.21509   -27.78494     0.07835     0.06111    -0.19126
  largest force 72.1 meV/Å
point 13
DAV:  11    -0.607026982785E+03    0.27100E-06   -0.20161E-06 34110   0.278E-02
   1 F= -.60702698E+03 E0= -.60702698E+03  d E =0.000000E+00
  in kB      -1.84981    -1.97284   -28.52539    -0.16546    -0.21112     0.22446
  largest force 47.0 meV/Å
point 14
DAV:  12    -0.607026355688E+03    0.35150E-06   -0.82108E-07 25620   0.120E-02
   1 F= -.60702636E+03 E0= -.60702636E+03  d E =0.000000E+00
  in kB       0.69554    -0.27188   -26.41410    -0.07812     0.23080    -0.02240
  largest force 65.1 meV/Å
point 15
DAV:  10    -0.607028053120E+03   -0.13152E-06   -0.76445E-07 26910   0.176E-02
   1 F= -.60702805E+03 E0= -.60702805E+03  d E =0.000000E+00
  in kB      -0.56056    -0.80713   -27.63368    -0.07314    -0.23994     0.13037
  largest force 12.5 meV/Å
```

The last point's cell, positions and forces are:

```
  volume of cell :      370.75
      direct lattice vectors                 reciprocal lattice vectors
     5.189131019 -0.023668882 -0.106552339     0.192320967 -0.008593422 -0.017061150
     0.324348922  6.852826062  0.204550742     0.000172882  0.146637986 -0.024153836
     1.004496643  1.721139134 10.456228890     0.001956431 -0.002956186  0.095935427

 POSITION                                       TOTAL-FORCE (eV/Angst)
 -----------------------------------------------------------------------------------
      4.31722      5.06938      3.46220        -0.003857     -0.001850     -0.001647
      0.81035      6.99233      2.55111         0.006316     -0.009218      0.005642
      5.13674      7.81538      9.53526         0.003051      0.001300      0.000690
      2.57058      7.82303      9.56573        -0.007611      0.007216      0.001930
      2.38040      4.46693      6.56917         0.001372      0.003497     -0.002104
      3.38895      2.88443      4.62924        -0.002089      0.005641     -0.005923
      2.77717      2.50517      0.26498         0.004723     -0.001880     -0.003326
      1.14124      7.68601      5.93164        -0.002587      0.001831     -0.001527
      3.16488      0.77893      3.25719         0.006069     -0.002193     -0.000004
      1.74485      4.80985      3.95215         0.000955     -0.002720      0.001896
      5.01930      4.44107      5.99069         0.000195      0.000058      0.003882
      5.42176      4.78556      0.96380        -0.005569      0.002088      0.006047
      5.38970      2.58994      2.68116        -0.003317      0.000025     -0.003115
      3.52547      2.28381      7.32030         0.000751      0.000547     -0.001298
      0.93833      2.97000      8.43925         0.003388      0.002014     -0.005435
      2.85887      5.92362      1.34617         0.000907      0.002307      0.010695
      1.22259      5.66083      8.76578        -0.004108     -0.004628     -0.004144
      3.79948      6.28729      7.74628         0.001411     -0.004033     -0.002261
 -----------------------------------------------------------------------------------
    total drift:                                0.000032      0.002259      0.003971
```

The table follows the longest of each kind of bond that the unstrained crystal has, which are the contacts within 1.2 times an atom's nearest distance and under 1 Å longer than the sum of the covalent radii. Together, the steps are:

| strain (%) | stress (GPa) | energy (meV/atom) | volume (Å³/atom) | space group | longest Au–Au (Å) | longest Au–Zn (Å) | longest Ba–Zn (Å) | longest Zn–Zn (Å) |
| --- | --- | --- | --- | --- | --- | --- | --- | --- |
| 0.00 | 0.030 | 0.00 | 20.163 | P1 | 2.949 | 2.865 | 3.991 | 2.921 |
| 3.00 | 0.414 | 1.12 | 20.241 | P1 | 2.964 | 3.332 | 4.016 | 3.080 |
| 6.09 | 1.360 | 4.24 | 20.357 | P1 | 2.982 | 3.669 | 4.143 | 3.235 |
| 9.28 | 2.659 | 11.75 | 20.497 | P1 | 3.032 | 3.908 | 4.286 | 3.352 |
| 12.56 | 3.848 | 24.16 | 20.634 | P1 | 3.085 | 4.150 | 4.434 | 3.482 |
| 15.97 | 2.724 | 27.61 | 20.597 | P1 | 3.254 | 4.536 | 4.799 | 3.947 |

In the relaxed steps the other five stresses stay within 0.027 GPa of the unstrained cell's. The first step's rise in stress over its strain is 12.8 GPa, where the elastic tensor, calculated separately, gives 32.2 for a very small one. The work of a step is the mean of stress times volume at its two ends, times its logarithmic strain, summed over the components. Up to step 4 that comes to 24.0 meV per atom, against a rise in energy of 24.2.

The highest stress is 3.85 GPa, at step 4, so the peak lies at a strain between 9.3 and 16.0%. The curve doesn't bend steadily downwards before it, so the steps set no upper limit, and the strength is at least that. At step 5 the bond that has stretched most in proportion, which need not be the longest, is Au–Zn, from 2.60 Å at rest to 4.54. By the last relaxed step a new bond has formed, Zn–Au, from 3.25 Å at rest to 2.66, so the structure is rearranging and not only stretching. A contact that was no bond at rest counts as a new one once it comes from beyond 1.25 to within 1.15 times its atom's nearest distance at rest, or from beyond 1.5 to within 1.2, if it is then under 1 Å longer than the sum of the covalent radii.

### The pull along [0 1 0]

In Cartesian axes the pull is along (0.06, 1.00, 0.00). Each step adds a strain of 3% to the last cell.

Step 1:

```
point 1
DAV:  13    -0.607444478085E+03    0.66600E-06   -0.34327E-07 26205   0.128E-02
   1 F= -.60744448E+03 E0= -.60744448E+03  d E =0.000000E+00
  in kB      -0.11159   -18.63487     1.76710    -0.89697    -0.04923    -1.13203
  largest force 54.3 meV/Å
point 2
DAV:  14    -0.607451357265E+03    0.14580E-06   -0.28067E-06 30840   0.327E-02
   1 F= -.60745136E+03 E0= -.60745136E+03  d E =0.000000E+00
  in kB      -1.18122   -22.81825    -1.13874    -0.99698     0.03577     0.17051
  largest force 52.2 meV/Å
point 3
DAV:  11    -0.607453476684E+03    0.38076E-06   -0.78037E-07 25665   0.156E-02
   1 F= -.60745348E+03 E0= -.60745348E+03  d E =0.000000E+00
  in kB      -0.65860   -21.88091    -0.70325    -1.40779     0.04584    -0.03462
  largest force 19.0 meV/Å
point 4
DAV:   9    -0.607453175424E+03   -0.50241E-06   -0.86690E-06 58875   0.397E-02
   1 F= -.60745318E+03 E0= -.60745318E+03  d E =0.000000E+00
  in kB      -0.77506   -21.41562    -0.80154    -1.49392    -0.01143    -0.10520
  largest force 35.0 meV/Å
point 5
DAV:   9    -0.607453685978E+03   -0.49120E-06   -0.33335E-06 39915   0.321E-02
   1 F= -.60745369E+03 E0= -.60745369E+03  d E =0.000000E+00
  in kB      -0.61456   -21.63596    -0.64077    -1.40831     0.00944    -0.05571
  largest force 4.8 meV/Å
```

The last point's cell, positions and forces are:

```
  volume of cell :      365.34
      direct lattice vectors                 reciprocal lattice vectors
     5.447852053  0.003660360  0.002372223     0.183575423 -0.009084625 -0.024656873
     0.376037198  7.560271451  0.014152474    -0.000078465  0.132319161 -0.023972578
     1.271497617  1.608465369  8.873931656    -0.000048949 -0.000208599  0.112734445

 POSITION                                       TOTAL-FORCE (eV/Angst)
 -----------------------------------------------------------------------------------
      4.21651      5.81668      3.55149        -0.002982      0.002838      0.002529
      0.36417      0.51938      0.96500        -0.001033     -0.002301     -0.001025
      5.63118      8.32888      8.04484        -0.000620     -0.003882      0.001131
      2.89681      8.19238      7.94273        -0.000538      0.000073      0.001098
      2.73990      4.56881      5.69109         0.000161     -0.000719     -0.000600
      3.82805      3.10619      3.84132         0.003506      0.002436     -0.000631
      2.92326      3.04306      0.11150         0.000376     -0.000895     -0.001108
      1.52184      8.28606      4.61888        -0.000274      0.000492     -0.000693
      3.91505      0.77366      2.81650         0.000735     -0.002261     -0.000553
      1.83272      4.65378      3.24462        -0.000100     -0.001136     -0.000240
      5.47661      4.48519      5.44530         0.000640      0.001827      0.001145
      5.53384      5.50026      1.22271        -0.000265      0.003045     -0.001511
      5.63210      2.83868      1.97252        -0.000713     -0.000588      0.001480
      3.93515      2.21576      6.32024         0.000705      0.000716      0.001527
      1.30898      2.96346      7.39249         0.001817     -0.002256     -0.002778
      2.84781      6.54291      1.33679        -0.001937      0.000400      0.000249
      1.47619      6.05632      7.36363         0.001144      0.000386      0.000369
      4.19484      6.87809      6.13515        -0.000620      0.001824     -0.000388
 -----------------------------------------------------------------------------------
    total drift:                                0.002092     -0.001409      0.003976
```

Step 2:

```
point 1
DAV:  13    -0.607245521827E+03    0.69192E-06   -0.34002E-07 26055   0.118E-02
   1 F= -.60724552E+03 E0= -.60724552E+03  d E =0.000000E+00
  in kB       0.47551   -37.80871     1.21742    -2.63944     0.62216    -0.79650
  largest force 31.3 meV/Å
point 2
DAV:  12    -0.607247411165E+03   -0.64842E-06   -0.55486E-07 25680   0.135E-02
   1 F= -.60724741E+03 E0= -.60724741E+03  d E =0.000000E+00
  in kB      -0.85074   -39.30771    -0.88948    -2.37223    -0.01625    -0.02017
  largest force 22.7 meV/Å
point 3
DAV:   8    -0.607247754257E+03    0.51374E-06   -0.33100E-06 41850   0.461E-02
   1 F= -.60724775E+03 E0= -.60724775E+03  d E =0.000000E+00
  in kB      -0.73260   -38.87655    -0.76086    -2.32919    -0.08265    -0.01978
  largest force 21.4 meV/Å
point 4
DAV:   9    -0.607247679475E+03   -0.28674E-06   -0.80294E-06 49935   0.285E-02
   1 F= -.60724768E+03 E0= -.60724768E+03  d E =0.000000E+00
  in kB      -0.59820   -38.82413    -0.64241    -2.34429    -0.02871    -0.01047
  largest force 14.5 meV/Å
point 5
DAV:   7    -0.607247761744E+03    0.78397E-06   -0.74292E-06 45720   0.397E-02
   1 F= -.60724776E+03 E0= -.60724776E+03  d E =0.000000E+00
  in kB      -0.91997   -39.17298    -0.89180    -2.29154    -0.05801    -0.08325
  largest force 9.0 meV/Å
```

The last point's cell, positions and forces are:

```
  volume of cell :      368.41
      direct lattice vectors                 reciprocal lattice vectors
     5.399993354 -0.008685829  0.000475056     0.185174171 -0.008351260 -0.024900612
     0.354427573  7.789225401  0.023332249     0.000208754  0.128446161 -0.024433580
     1.253489128  1.664939495  8.763216913    -0.000010594 -0.000341538  0.114179750

 POSITION                                       TOTAL-FORCE (eV/Angst)
 -----------------------------------------------------------------------------------
      4.16287      6.03081      3.53511         0.001185     -0.000525     -0.000485
      0.36743      0.51658      0.96942        -0.001101     -0.000180     -0.000477
      5.55142      8.55718      7.95546        -0.001145     -0.001557      0.000401
      2.85013      8.44288      7.85619         0.000374      0.000338      0.000949
      2.68769      4.67621      5.64115         0.000291     -0.002074      0.000639
      3.80450      3.20536      3.78385        -0.001283      0.000388     -0.000778
      2.90849      3.16173      0.09049         0.000452      0.002482     -0.000087
      1.48202      8.56720      4.57135         0.000159      0.000512     -0.000649
      3.85659      0.82549      2.77928         0.000760      0.001453     -0.001539
      1.81012      4.75688      3.19808        -0.002835      0.004341      0.004423
      5.39197      4.63198      5.41660        -0.001767     -0.003416      0.000853
      5.46603      5.61823      1.21230         0.001219     -0.002831     -0.004086
      5.59499      2.89000      1.91237         0.003248     -0.000707      0.004806
      3.89795      2.28846      6.26114        -0.000452     -0.003078     -0.003781
      1.27049      2.99578      7.27928         0.000312      0.000736      0.003716
      2.80286      6.74462      1.36831        -0.000837      0.001320      0.006082
      1.46210      6.30370      7.22044         0.000122      0.003271     -0.008356
      4.14682      7.08743      6.06440         0.001299     -0.000474     -0.001633
 -----------------------------------------------------------------------------------
    total drift:                                0.002424     -0.006994     -0.006610
```

Step 3:

```
point 1
DAV:  13    -0.606940060717E+03    0.73307E-06   -0.33152E-07 25800   0.119E-02
   1 F= -.60694006E+03 E0= -.60694006E+03  d E =0.000000E+00
  in kB       0.62222   -47.97686     0.20012    -3.01166     0.31828    -0.61897
  largest force 75.9 meV/Å
point 2
DAV:  11    -0.606943826459E+03    0.54482E-07   -0.24053E-06 33810   0.236E-02
   1 F= -.60694383E+03 E0= -.60694383E+03  d E =0.000000E+00
  in kB      -0.63031   -48.59277    -0.76804    -2.83888     0.02276     0.05555
  largest force 17.2 meV/Å
point 3
DAV:   9    -0.606944355367E+03   -0.49730E-06   -0.13573E-06 30510   0.324E-02
   1 F= -.60694436E+03 E0= -.60694436E+03  d E =0.000000E+00
  in kB      -1.03444   -48.70792    -0.97158    -2.93514     0.03243    -0.03323
  largest force 17.4 meV/Å
point 4
DAV:  10    -0.606944361980E+03    0.26076E-06   -0.54378E-07 25680   0.153E-02
   1 F= -.60694436E+03 E0= -.60694436E+03  d E =0.000000E+00
  in kB      -0.85114   -48.53688    -0.78658    -2.88150     0.05752    -0.03947
  largest force 5.8 meV/Å
```

The last point's cell, positions and forces are:

```
  volume of cell :      371.69
      direct lattice vectors                 reciprocal lattice vectors
     5.350881421  0.010094491 -0.003626608     0.186884845 -0.008876913 -0.025081773
     0.379028129  8.021841318 -0.014934017    -0.000251457  0.124626635 -0.024120781
     1.241428776  1.677842699  8.656092913     0.000077865  0.000211294  0.115473439

 POSITION                                       TOTAL-FORCE (eV/Angst)
 -----------------------------------------------------------------------------------
      4.16470      6.21177      3.46943        -0.001265     -0.001676     -0.000193
      0.43573      0.58084      0.94611        -0.000914     -0.001415     -0.000693
      5.51866      8.79338      7.84250        -0.000681     -0.001137      0.000644
      2.84944      8.66717      7.72242         0.000853     -0.001871      0.001668
      2.63614      4.72814      5.59531        -0.000427      0.004704     -0.000921
      3.75075      3.26250      3.73844         0.001063     -0.000904      0.000588
      2.92786      3.34467      0.07258        -0.000380      0.000812     -0.001332
      1.48200      8.77892      4.45635        -0.000111     -0.000342     -0.001091
      3.79954      0.89975      2.65946        -0.001581      0.002287      0.004001
      1.81890      4.90018      3.14397         0.001400     -0.005488     -0.001437
      5.31992      4.75349      5.35829         0.000384      0.002918      0.001036
      5.44271      5.77359      1.15361        -0.001691      0.000165      0.001707
      5.58939      2.98856      1.90545         0.000313     -0.002088     -0.005372
      3.85995      2.34905      6.21469         0.001133      0.002771     -0.000157
      1.21822      2.96950      7.14205        -0.000879     -0.001018     -0.001455
      2.78987      6.94688      1.36310        -0.000290      0.001284      0.003004
      1.47986      6.52659      7.03942         0.001887     -0.000787      0.000399
      4.14373      7.26899      5.96027         0.001184      0.001784     -0.000396
 -----------------------------------------------------------------------------------
    total drift:                               -0.007406     -0.014819      0.013357
```

Step 4:

```
point 1
DAV:  13    -0.606508701620E+03    0.67252E-06   -0.33630E-07 25785   0.132E-02
   1 F= -.60650870E+03 E0= -.60650870E+03  d E =0.000000E+00
  in kB     -19.32841   -75.41582   -18.38916    -3.84597    -0.68313    -1.14972
  largest force 153.3 meV/Å
point 2
DAV:  14    -0.606614940252E+03    0.71435E-06   -0.11461E-06 28275   0.137E-02
   1 F= -.60661494E+03 E0= -.60661494E+03  d E =0.000000E+00
  in kB       0.11029   -49.36971    -1.11546    -2.66376    -0.55450     0.23324
  largest force 71.4 meV/Å
point 3
DAV:  15    -0.606649229881E+03   -0.62617E-07   -0.60070E-07 25620   0.849E-03
   1 F= -.60664923E+03 E0= -.60664923E+03  d E =0.000000E+00
  in kB       1.39610   -39.36745     0.11105    -2.74819    -0.93744     0.31507
  largest force 138.8 meV/Å
point 4
DAV:  12    -0.606685449896E+03    0.57213E-06   -0.28658E-06 35520   0.488E-02
   1 F= -.60668545E+03 E0= -.60668545E+03  d E =0.000000E+00
  in kB       0.87554   -31.63854     1.05579    -2.63088    -1.42107     0.04034
  largest force 132.3 meV/Å
point 5
DAV:  12    -0.606723803852E+03    0.57527E-06   -0.17290E-06 35190   0.348E-02
   1 F= -.60672380E+03 E0= -.60672380E+03  d E =0.000000E+00
  in kB      -1.40350   -28.07929    -0.61268    -2.05901    -1.93352    -0.25793
  largest force 99.8 meV/Å
point 6
DAV:  14    -0.606769374537E+03    0.23436E-07   -0.54719E-07 25665   0.186E-02
   1 F= -.60676937E+03 E0= -.60676937E+03  d E =0.000000E+00
  in kB      -3.75513   -24.42200    -2.72160    -1.46460    -1.42221    -0.54942
  largest force 102.9 meV/Å
point 7
DAV:  13    -0.606808678527E+03    0.62196E-06   -0.15960E-06 31275   0.343E-02
   1 F= -.60680868E+03 E0= -.60680868E+03  d E =0.000000E+00
  in kB      -2.95750   -22.01665    -5.43054    -0.37144    -0.01790    -0.80166
  largest force 140.2 meV/Å
point 8
DAV:  13    -0.606822533040E+03    0.36930E-06   -0.53556E-06 41685   0.610E-02
   1 F= -.60682253E+03 E0= -.60682253E+03  d E =0.000000E+00
  in kB      -1.64084   -14.79548    -4.86124    -0.42690     1.28367    -0.20716
  largest force 346.2 meV/Å
point 9
DAV:  13    -0.606827540617E+03    0.73181E-06   -0.16771E-06 30000   0.369E-02
   1 F= -.60682754E+03 E0= -.60682754E+03  d E =0.000000E+00
  in kB      -2.30898   -10.74454     1.54768     0.79472     5.09361    -1.02758
  largest force 326.2 meV/Å
point 10
DAV:  13    -0.606840228854E+03    0.28112E-06   -0.16142E-06 27960   0.336E-02
   1 F= -.60684023E+03 E0= -.60684023E+03  d E =0.000000E+00
  in kB       1.32343   -10.32902     1.21456    -1.69876    -2.08306     0.62852
  largest force 334.1 meV/Å
point 11
DAV:  12    -0.606823393321E+03   -0.70831E-07   -0.25679E-06 36360   0.385E-02
   1 F= -.60682339E+03 E0= -.60682339E+03  d E =0.000000E+00
  in kB       1.75151   -12.90134    -1.23897    -3.64975    -5.36173    -2.06018
  largest force 411.3 meV/Å
point 12
DAV:  12    -0.606870616193E+03   -0.15809E-06   -0.70161E-06 43605   0.620E-02
   1 F= -.60687062E+03 E0= -.60687062E+03  d E =0.000000E+00
  in kB      -0.03938   -11.75278    -0.54139    -1.86126    -1.49198    -0.07488
  largest force 185.9 meV/Å
point 13
DAV:  12    -0.606893883669E+03    0.33406E-06   -0.34608E-06 36585   0.165E-02
   1 F= -.60689388E+03 E0= -.60689388E+03  d E =0.000000E+00
  in kB      -0.73505    -9.87698    -0.98228    -1.27197    -0.21981    -1.16203
  largest force 114.3 meV/Å
point 14
DAV:  13    -0.606908222712E+03   -0.14327E-06   -0.17694E-06 33915   0.226E-02
   1 F= -.60690822E+03 E0= -.60690822E+03  d E =0.000000E+00
  in kB       0.13529    -8.37235    -0.70846    -1.72957     0.37193    -1.01482
  largest force 120.1 meV/Å
point 15
DAV:  14    -0.606920304477E+03   -0.28135E-06   -0.77594E-07 26385   0.225E-02
   1 F= -.60692030E+03 E0= -.60692030E+03  d E =0.000000E+00
  in kB       1.08037    -5.48934     0.85343    -0.79405    -0.44867    -3.76617
  largest force 220.6 meV/Å
point 16
DAV:  14    -0.606949929209E+03   -0.18557E-06   -0.21978E-06 29145   0.264E-02
   1 F= -.60694993E+03 E0= -.60694993E+03  d E =0.000000E+00
  in kB       1.21340    -4.85698     1.13663    -1.29227     0.00128    -3.91513
  largest force 223.7 meV/Å
point 17
DAV:  14    -0.607016489390E+03    0.52709E-06   -0.41489E-06 39735   0.304E-02
   1 F= -.60701649E+03 E0= -.60701649E+03  d E =0.000000E+00
  in kB      -0.97554    -7.21042    -1.49637    -0.16922     0.20498    -2.30536
  largest force 314.3 meV/Å
point 18
DAV:  14    -0.607095137280E+03    0.20930E-06   -0.23542E-06 32625   0.185E-02
   1 F= -.60709514E+03 E0= -.60709514E+03  d E =0.000000E+00
  in kB      -1.32968    -9.65100    -2.89953     0.76006     0.05843    -0.10914
  largest force 283.8 meV/Å
```

The last point's cell, positions and forces are:

```
  volume of cell :      356.83
      direct lattice vectors                 reciprocal lattice vectors
     5.323227852  0.030769736 -0.313737791     0.186967663 -0.010828326 -0.016133578
     0.408389447  8.260986754 -0.811787416    -0.001497488  0.119782567 -0.013660425
     0.742373647  0.919997680  7.985694819     0.007193260  0.011751103  0.123201418

 POSITION                                       TOTAL-FORCE (eV/Angst)
 -----------------------------------------------------------------------------------
      4.48756      5.48560      2.36927         0.063790     -0.062669      0.130330
      1.36421      1.04927      0.76788         0.100480     -0.006391      0.104524
      4.95511      8.30574      6.31540         0.025348     -0.033100     -0.053529
      2.31383      8.18868      6.37702        -0.054147     -0.001075     -0.018229
      1.89124      3.80860      4.92631        -0.166575     -0.060673     -0.185147
      3.04340      2.58354      2.85072        -0.084080      0.065437      0.002134
      2.92689      4.02074     -0.41044         0.036953     -0.132960     -0.001152
      0.78142      8.54454      3.18556         0.092527     -0.238059      0.123696
      4.00564      1.14072      0.97019        -0.080395      0.038579     -0.227364
      1.90906      5.25352      2.73307         0.086415      0.092638      0.037316
      4.57995      3.94118      4.47761        -0.039689      0.046678      0.052254
      5.64184      6.29362      0.23947         0.032945      0.002684     -0.100127
      0.46085      3.00126      2.19839        -0.073359      0.180283     -0.082787
      3.17836      1.62260      5.52704         0.066994     -0.013323      0.009593
      5.94384      2.31833      6.34656        -0.099271     -0.037328      0.109197
      2.96465      7.07973      0.77032         0.049908      0.071911      0.053491
      0.91119      6.09197      5.69425        -0.070975     -0.037511     -0.019601
      3.53211      6.77169      4.52242         0.113132      0.124879      0.065401
 -----------------------------------------------------------------------------------
    total drift:                               -0.000687      0.010020      0.002037
```

The table follows the longest of each kind of bond that the unstrained crystal has, which are the contacts within 1.2 times an atom's nearest distance and under 1 Å longer than the sum of the covalent radii. Together, the steps are:

| strain (%) | stress (GPa) | energy (meV/atom) | volume (Å³/atom) | space group | longest Au–Au (Å) | longest Au–Zn (Å) | longest Ba–Zn (Å) | longest Zn–Zn (Å) |
| --- | --- | --- | --- | --- | --- | --- | --- | --- |
| 0.00 | 0.020 | 0.00 | 20.163 | P1 | 2.949 | 2.865 | 3.991 | 2.921 |
| 2.99 | 2.133 | 3.96 | 20.296 | P1 | 3.098 | 2.860 | 4.137 | 2.912 |
| 6.09 | 3.892 | 15.40 | 20.467 | P1 | 3.314 | 2.856 | 4.289 | 2.923 |
| 9.27 | 4.832 | 32.26 | 20.649 | P1 | 3.568 | 2.977 | 4.447 | 3.009 |
| 12.55 | 0.913 | 23.88 | 19.824 | P1 | 3.936 | 4.498 | 5.166 | 4.011 |

At step 4 the atoms were still moving when the relaxation stopped, with a force of 284 meV/Å, so that row is no relaxed state. In the relaxed steps the other five stresses stay within 0.024 GPa of the unstrained cell's. The first step's rise in stress over its strain is 70.6 GPa, where the elastic tensor, calculated separately, gives 71.8 for a very small one. The work of a step is the mean of stress times volume at its two ends, times its logarithmic strain, summed over the components. Up to step 3 that comes to 31.6 meV per atom, against a rise in energy of 32.3.

The stress was at its highest in the last relaxed step, and the next step did not settle, so that stress, 4.83 GPa at a strain of 9.3%, is only a lower bound on this path's strength.

### The pull along [1 0 0]

In Cartesian axes the pull is along (1.00, 0.01, 0.00). Each step adds a strain of 3% to the last cell. Step 5, where the stress falls, started without a guess.

Step 1:

```
point 1
DAV:  13    -0.607483463805E+03    0.42136E-06   -0.43566E-07 26085   0.142E-02
   1 F= -.60748346E+03 E0= -.60748346E+03  d E =0.000000E+00
  in kB     -10.76809    -0.83618     0.16676     0.06699    -0.53247    -0.04721
  largest force 53.2 meV/Å
point 2
DAV:  11    -0.607486330130E+03    0.26722E-06   -0.31911E-06 37290   0.308E-02
   1 F= -.60748633E+03 E0= -.60748633E+03  d E =0.000000E+00
  in kB     -12.41671    -0.35604    -0.90427    -0.15225    -0.02504    -0.00939
  largest force 21.4 meV/Å
point 3
DAV:   9    -0.607487151250E+03   -0.28084E-06   -0.67314E-06 53685   0.440E-02
   1 F= -.60748715E+03 E0= -.60748715E+03  d E =0.000000E+00
  in kB     -12.06143    -0.60524    -0.76360    -0.27233    -0.02116    -0.07890
  largest force 7.1 meV/Å
```

The last point's cell, positions and forces are:

```
  volume of cell :      364.73
      direct lattice vectors                 reciprocal lattice vectors
     5.662036993  0.022431270  0.015482028     0.176724390 -0.010229093 -0.025227990
     0.420088058  7.294848806 -0.015057981    -0.000478667  0.137062034 -0.023527050
     1.348942492  1.520883669  8.832799462    -0.000310576  0.000251590  0.113218501

 POSITION                                       TOTAL-FORCE (eV/Angst)
 -----------------------------------------------------------------------------------
      4.37026      5.55783      3.52991        -0.004297     -0.002764      0.000678
      0.43628      0.56073      0.93410         0.002479      0.001921     -0.000552
      5.90357      8.04336      7.98677         0.000124     -0.002773      0.001919
      3.04667      7.85173      7.87123         0.001054      0.000969     -0.000848
      2.86863      4.41935      5.65628        -0.000346     -0.000717      0.000443
      3.96475      2.96448      3.83991        -0.001883      0.003644     -0.001511
      3.04589      2.92160      0.12761        -0.002100     -0.001597      0.003387
      1.64288      7.94189      4.55240         0.000868     -0.000011     -0.000898
      4.15708      0.69964      2.77219         0.002810     -0.001715      0.001587
      1.96071      4.50498      3.20060         0.001104      0.001519      0.000813
      5.76249      4.28800      5.36372        -0.000163     -0.003561     -0.004112
      5.74520      5.41544      1.25608         0.001834      0.001048     -0.002065
      5.84220      2.80951      2.03399        -0.006286      0.000695      0.003225
      4.09741      2.13494      6.30469         0.000164      0.001467      0.001815
      1.39539      2.84271      7.33288         0.000716      0.000117      0.000292
      2.97109      6.34324      1.27100         0.003060     -0.000027     -0.000386
      1.54249      5.77291      7.37861        -0.000692      0.002538     -0.003861
      4.40608      6.60635      6.08083         0.001553     -0.000753      0.000074
 -----------------------------------------------------------------------------------
    total drift:                               -0.011380      0.001652     -0.001738
```

Step 2:

```
point 1
DAV:  14    -0.607375472204E+03    0.26506E-06   -0.40123E-07 25725   0.698E-03
   1 F= -.60737547E+03 E0= -.60737547E+03  d E =0.000000E+00
  in kB     -20.88912    -0.50536    -0.53877     0.00264    -0.21303    -0.35792
  largest force 41.8 meV/Å
point 2
DAV:  10    -0.607377040557E+03    0.55296E-06   -0.19373E-06 33045   0.341E-02
   1 F= -.60737704E+03 E0= -.60737704E+03  d E =0.000000E+00
  in kB     -21.84516    -0.46043    -0.80803    -0.24989    -0.11534    -0.05236
  largest force 16.3 meV/Å
point 3
DAV:   8    -0.607377279484E+03    0.28366E-06   -0.56716E-06 49380   0.274E-02
   1 F= -.60737728E+03 E0= -.60737728E+03  d E =0.000000E+00
  in kB     -21.63816    -0.49284    -0.65260    -0.26209    -0.04246    -0.02195
  largest force 10.0 meV/Å
point 4
DAV:   8    -0.607377291028E+03    0.71456E-06   -0.44355E-06 43050   0.498E-02
   1 F= -.60737729E+03 E0= -.60737729E+03  d E =0.000000E+00
  in kB     -21.93171    -0.89766    -0.83679    -0.32193     0.01965    -0.08447
  largest force 27.2 meV/Å
point 5
DAV:   8    -0.607377277444E+03   -0.78670E-06   -0.55311E-06 40680   0.371E-02
   1 F= -.60737728E+03 E0= -.60737728E+03  d E =0.000000E+00
  in kB     -21.74716    -0.57301    -0.75012    -0.28248    -0.02401    -0.05376
  largest force 16.1 meV/Å
point 6
DAV:   8    -0.607377297134E+03   -0.16347E-06   -0.51022E-06 41670   0.165E-02
   1 F= -.60737730E+03 E0= -.60737730E+03  d E =0.000000E+00
  in kB     -21.77299    -0.56369    -0.75323    -0.31517     0.00437    -0.07519
  largest force 16.2 meV/Å
point 7
DAV:   7    -0.607377312644E+03    0.82370E-06   -0.50057E-06 46455   0.388E-02
   1 F= -.60737731E+03 E0= -.60737731E+03  d E =0.000000E+00
  in kB     -21.98312    -0.72697    -1.03339    -0.33803     0.04740    -0.04813
  largest force 9.2 meV/Å
```

The last point's cell, positions and forces are:

```
  volume of cell :      366.60
      direct lattice vectors                 reciprocal lattice vectors
     5.831880098  0.024154615  0.021343890     0.171608790 -0.010356658 -0.025849371
     0.435027361  7.241999796 -0.013477931    -0.000484194  0.138067916 -0.023951359
     1.399326413  1.511416598  8.684292127    -0.000422524  0.000239734  0.115176792

 POSITION                                       TOTAL-FORCE (eV/Angst)
 -----------------------------------------------------------------------------------
      4.45818      5.51027      3.48521        -0.001354      0.000791      0.001089
      0.49117      0.57546      0.92729         0.000088     -0.001133      0.000989
      6.10373      7.99386      7.84506         0.000636     -0.000396     -0.000124
      3.12779      7.76376      7.73938        -0.000243      0.000227      0.000553
      2.95766      4.39694      5.57692         0.000007     -0.000138     -0.000458
      4.06996      2.94595      3.76822         0.001783      0.001542     -0.000906
      3.15071      2.88762      0.13250        -0.001058     -0.000578      0.001009
      1.71153      7.86643      4.46561         0.000248      0.001001      0.000302
      4.33139      0.68647      2.72112        -0.000297     -0.000996      0.005191
      2.03960      4.46920      3.12588         0.002496     -0.005000     -0.003558
      5.94794      4.24804      5.25521         0.002425     -0.000525     -0.003129
      5.89335      5.42071      1.27555         0.000510     -0.001269      0.001695
      6.01584      2.81557      2.02798        -0.002835      0.001198     -0.008709
      4.20817      2.12159      6.21176        -0.002526      0.000582      0.002482
      1.45106      2.80528      7.18654         0.000204      0.003344      0.002961
      3.06673      6.34608      1.24159         0.003499      0.002488     -0.001146
      1.58060      5.71177      7.28464        -0.003326      0.001773     -0.003780
      4.55710      6.55135      5.98306        -0.000258     -0.002910      0.005539
 -----------------------------------------------------------------------------------
    total drift:                                0.009946     -0.002096     -0.001018
```

Step 3:

```
point 1
DAV:  14    -0.607204462147E+03    0.31258E-06   -0.48848E-07 25815   0.820E-03
   1 F= -.60720446E+03 E0= -.60720446E+03  d E =0.000000E+00
  in kB     -29.08143    -0.25559    -0.87783    -0.21560    -0.05797    -0.01464
  largest force 27.1 meV/Å
point 2
DAV:  11    -0.607205995795E+03   -0.64068E-06   -0.62713E-07 26205   0.114E-02
   1 F= -.60720600E+03 E0= -.60720600E+03  d E =0.000000E+00
  in kB     -30.06098    -0.81090    -0.85338    -0.30731     0.05120    -0.08460
  largest force 10.1 meV/Å
point 3
DAV:   7    -0.607206055204E+03    0.51651E-06   -0.56172E-06 44415   0.326E-02
   1 F= -.60720606E+03 E0= -.60720606E+03  d E =0.000000E+00
  in kB     -29.92697    -0.63990    -0.78376    -0.34270    -0.02441    -0.08646
  largest force 4.4 meV/Å
```

The last point's cell, positions and forces are:

```
  volume of cell :      368.37
      direct lattice vectors                 reciprocal lattice vectors
     6.006825702  0.027614515  0.026457762     0.166642099 -0.010524441 -0.026435168
     0.452507429  7.185152156 -0.008054551    -0.000532154  0.139182003 -0.024449717
     1.450149373  1.506068755  8.541856064    -0.000516663  0.000163840  0.117129401

 POSITION                                       TOTAL-FORCE (eV/Angst)
 -----------------------------------------------------------------------------------
      4.55220      5.45371      3.42506        -0.001971     -0.000519      0.000901
      0.54475      0.60524      0.92120         0.001359     -0.001578      0.000451
      6.31301      7.94594      7.71216        -0.000410     -0.000947     -0.001039
      3.20953      7.67861      7.61886         0.000403      0.001083     -0.000851
      3.05122      4.37474      5.50591        -0.000596     -0.001224     -0.000008
      4.16960      2.91579      3.71000         0.000243      0.000996     -0.000854
      3.26808      2.86347      0.14040        -0.000709     -0.000164     -0.000604
      1.78579      7.77993      4.38718        -0.000197     -0.000179     -0.000759
      4.51011      0.67081      2.67104         0.000840      0.001183      0.002107
      2.12451      4.43515      3.05770        -0.000767      0.002107     -0.000055
      6.13284      4.20922      5.13919        -0.000049     -0.000720      0.003090
      6.07301      5.42195      1.28249         0.001330      0.000724     -0.000464
      6.19102      2.82606      2.05366        -0.000499      0.002662     -0.001790
      4.31615      2.10913      6.13558         0.000280     -0.001974     -0.003940
      1.49935      2.77343      7.04301        -0.000141      0.002049      0.003921
      3.16900      6.35577      1.21226         0.001122     -0.002196      0.001421
      1.61614      5.65408      7.18888         0.002277      0.001727     -0.002477
      4.70997      6.49431      5.89260        -0.002518     -0.003029      0.000952
 -----------------------------------------------------------------------------------
    total drift:                               -0.018075     -0.003784      0.009418
```

Step 4:

```
point 1
DAV:  14    -0.606986795421E+03    0.36561E-06   -0.50728E-07 25665   0.866E-03
   1 F= -.60698680E+03 E0= -.60698680E+03  d E =0.000000E+00
  in kB     -33.97663    -0.27532    -0.65224    -0.40857    -0.11487     0.07816
  largest force 45.3 meV/Å
point 2
DAV:  11    -0.606989571810E+03   -0.17095E-06   -0.52099E-06 47385   0.230E-02
   1 F= -.60698957E+03 E0= -.60698957E+03  d E =0.000000E+00
  in kB     -34.03697    -0.74340    -0.85044    -0.27796    -0.09568    -0.11550
  largest force 17.5 meV/Å
point 3
DAV:  11    -0.606989328082E+03    0.36964E-06   -0.22135E-06 36495   0.204E-02
   1 F= -.60698933E+03 E0= -.60698933E+03  d E =0.000000E+00
  in kB     -32.76865    -0.75954    -0.70672    -0.26708    -0.04265    -0.21439
  largest force 24.1 meV/Å
point 4
DAV:   9    -0.606989991688E+03   -0.25351E-06   -0.40723E-06 42825   0.427E-02
   1 F= -.60698999E+03 E0= -.60698999E+03  d E =0.000000E+00
  in kB     -33.05109    -0.69528    -0.82603    -0.30953    -0.05674    -0.11994
  largest force 7.1 meV/Å
point 5
DAV:   9    -0.606989787359E+03   -0.13621E-06   -0.44805E-06 42465   0.353E-02
   1 F= -.60698979E+03 E0= -.60698979E+03  d E =0.000000E+00
  in kB     -32.50775    -0.47098    -0.62126    -0.30218    -0.04586    -0.06316
  largest force 15.9 meV/Å
point 6
DAV:  10    -0.606989994527E+03    0.15530E-06   -0.14780E-06 29835   0.258E-02
   1 F= -.60698999E+03 E0= -.60698999E+03  d E =0.000000E+00
  in kB     -32.75306    -0.44211    -0.60332    -0.31184    -0.03803    -0.07920
  largest force 4.2 meV/Å
```

The last point's cell, positions and forces are:

```
  volume of cell :      369.86
      direct lattice vectors                 reciprocal lattice vectors
     6.187104483  0.023199112  0.040945905     0.161846753 -0.010618690 -0.027265971
     0.461537201  7.109949156 -0.029342397    -0.000365776  0.140571134 -0.024374424
     1.513315739  1.462742241  8.413154770    -0.000788966  0.000541947  0.118909167

 POSITION                                       TOTAL-FORCE (eV/Angst)
 -----------------------------------------------------------------------------------
      4.70265      5.30554      3.25831        -0.000443      0.000241     -0.000263
      0.58317      0.72129      0.88276         0.000503      0.000055     -0.000151
      6.52491      7.84340      7.64694        -0.000224      0.001356      0.000605
      3.28897      7.56875      7.46066        -0.000375      0.000768     -0.000249
      3.19433      4.30261      5.46370         0.000111      0.000012      0.000174
      4.22494      2.78426      3.70626        -0.000047     -0.000843      0.001008
      3.41159      2.88668      0.15600        -0.000384     -0.000118      0.000412
      1.82598      7.61375      4.27995        -0.001159     -0.001103     -0.000314
      4.67755      0.60962      2.58004        -0.000274      0.001588      0.000023
      2.24197      4.34009      3.02567        -0.000803      0.001541     -0.002072
      6.30015      4.13292      5.01475         0.000751     -0.000878      0.000150
      6.42828      5.39501      1.24672        -0.003359      0.001259      0.002120
      6.32257      2.84459      2.18048         0.001856     -0.002157     -0.002740
      4.46025      2.05346      6.12734        -0.000830      0.000002     -0.000327
      1.52740      2.72163      6.88187         0.002059     -0.000649      0.000627
      3.19551      6.35508      1.18462         0.002770     -0.000506     -0.002728
      1.63354      5.57476      7.04175        -0.002015     -0.000136      0.001152
      4.84029      6.39427      5.75249         0.001863     -0.000431      0.002574
 -----------------------------------------------------------------------------------
    total drift:                               -0.019655      0.003479      0.002559
```

Step 5:

```
point 1
DAV:  14    -0.606674997897E+03    0.43768E-06   -0.39948E-07 25695   0.629E-03
   1 F= -.60667500E+03 E0= -.60667500E+03  d E =0.000000E+00
  in kB     -57.94292   -20.97267   -20.03890    -1.48699     0.03479    -0.09409
  largest force 163.5 meV/Å
point 2
DAV:  15    -0.606765349127E+03   -0.29900E-06   -0.49660E-07 25665   0.118E-02
   1 F= -.60676535E+03 E0= -.60676535E+03  d E =0.000000E+00
  in kB     -33.53202    -0.81628    -0.66269     0.40201     0.19130     0.91485
  largest force 56.8 meV/Å
point 3
DAV:  10    -0.606773832203E+03    0.63118E-06   -0.85788E-06 53760   0.467E-02
   1 F= -.60677383E+03 E0= -.60677383E+03  d E =0.000000E+00
  in kB     -32.28817     0.38910     0.13778     0.04610     0.19682     0.39972
  largest force 47.3 meV/Å
point 4
DAV:  13    -0.606795166020E+03    0.72064E-06   -0.56495E-06 45540   0.574E-02
   1 F= -.60679517E+03 E0= -.60679517E+03  d E =0.000000E+00
  in kB     -25.75937     0.44376     0.55748     0.22806     0.26979     0.37873
  largest force 141.6 meV/Å
point 5
DAV:  13    -0.606812350714E+03    0.23311E-06   -0.86109E-06 55290   0.473E-02
   1 F= -.60681235E+03 E0= -.60681235E+03  d E =0.000000E+00
  in kB     -19.26176    -0.98825    -0.20480    -0.29568     0.17376     0.55729
  largest force 244.3 meV/Å
point 6
DAV:  14    -0.606840209543E+03   -0.32446E-06   -0.79894E-07 27405   0.179E-02
   1 F= -.60684021E+03 E0= -.60684021E+03  d E =0.000000E+00
  in kB     -12.91116    -4.61803    -2.81117    -1.82836     0.59949    -0.28825
  largest force 297.0 meV/Å
point 7
DAV:  14    -0.606931373760E+03    0.69544E-06   -0.11029E-06 26820   0.161E-02
   1 F= -.60693137E+03 E0= -.60693137E+03  d E =0.000000E+00
  in kB      -5.12745   -10.83382    -4.76423    -1.46863     1.42354    -0.08922
  largest force 330.5 meV/Å
point 8
DAV:  13    -0.607031106276E+03    0.67437E-06   -0.18546E-06 35775   0.325E-02
   1 F= -.60703111E+03 E0= -.60703111E+03  d E =0.000000E+00
  in kB      -0.16401    -9.83637    -4.11675     3.47477     3.85791    -0.57079
  largest force 616.9 meV/Å
point 9
DAV:  14    -0.607087202530E+03   -0.49012E-06   -0.42135E-06 37605   0.241E-02
   1 F= -.60708720E+03 E0= -.60708720E+03  d E =0.000000E+00
  in kB      12.31980    -5.30406     3.22621    -0.84560    -0.88459     1.50466
  largest force 496.8 meV/Å
point 10
DAV:  14    -0.607066227362E+03    0.87166E-07   -0.18248E-06 29445   0.176E-02
   1 F= -.60706623E+03 E0= -.60706623E+03  d E =0.000000E+00
  in kB      13.58387    -2.99556    -0.76796    -3.62610    -0.77296     6.76411
  largest force 766.2 meV/Å
point 11
DAV:  13    -0.607139926603E+03    0.18506E-06   -0.64130E-06 52485   0.553E-02
   1 F= -.60713993E+03 E0= -.60713993E+03  d E =0.000000E+00
  in kB      15.43318    -1.97544     0.86519     2.76394     1.92336    -0.52287
  largest force 662.5 meV/Å
point 12
DAV:  15    -0.607151001807E+03   -0.14289E-06   -0.81031E-07 25740   0.180E-02
   1 F= -.60715100E+03 E0= -.60715100E+03  d E =0.000000E+00
  in kB      14.87221    -3.82060     2.08610     1.32844     0.93335     0.85821
  largest force 536.1 meV/Å
point 13
DAV:  14    -0.607205276417E+03    0.19082E-06   -0.89965E-07 27060   0.155E-02
   1 F= -.60720528E+03 E0= -.60720528E+03  d E =0.000000E+00
  in kB      13.84324    -2.27774    -0.64790     1.23960     1.66048     0.23425
  largest force 200.7 meV/Å
point 14
DAV:  12    -0.607226189514E+03    0.44994E-06   -0.78273E-06 47535   0.227E-02
   1 F= -.60722619E+03 E0= -.60722619E+03  d E =0.000000E+00
  in kB      15.67839    -2.78133     1.43920    -0.17259    -0.31197     2.22668
  largest force 276.3 meV/Å
point 15
DAV:  14    -0.607189244452E+03    0.34166E-06   -0.84493E-07 26085   0.126E-02
   1 F= -.60718924E+03 E0= -.60718924E+03  d E =0.000000E+00
  in kB      18.34835    -1.20440     2.12595     2.80501     0.39964     1.31807
  largest force 371.7 meV/Å
point 16
DAV:  15    -0.607226189797E+03   -0.28774E-06   -0.21095E-07 25620   0.103E-02
   1 F= -.60722619E+03 E0= -.60722619E+03  d E =0.000000E+00
  in kB      15.70844    -2.74450     1.45829    -0.17353    -0.30870     2.23093
  largest force 277.9 meV/Å
point 17
DAV:  13    -0.607249891759E+03   -0.13853E-06   -0.23185E-06 31875   0.330E-02
   1 F= -.60724989E+03 E0= -.60724989E+03  d E =0.000000E+00
  in kB      18.09265    -0.77852     0.11860     0.12538    -0.05632    -0.08320
  largest force 35.2 meV/Å
point 18
DAV:  10    -0.607251788489E+03   -0.65446E-06   -0.20253E-06 34275   0.257E-02
   1 F= -.60725179E+03 E0= -.60725179E+03  d E =0.000000E+00
  in kB      17.51730    -0.53843    -0.52659    -0.05383     0.15458    -0.03611
  largest force 28.4 meV/Å
point 19
DAV:   8    -0.607252141746E+03    0.22566E-06   -0.89835E-06 40530   0.973E-02
   1 F= -.60725214E+03 E0= -.60725214E+03  d E =0.000000E+00
  in kB      17.64688    -0.59128    -0.66681    -0.08512     0.05010     0.01203
  largest force 10.2 meV/Å
```

The last point's cell, positions and forces are:

```
  volume of cell :      361.05
      direct lattice vectors                 reciprocal lattice vectors
     6.376804390  0.224386809  0.500973427     0.160259728 -0.013193536 -0.037895181
     0.695186979  6.865591211  0.549649053    -0.002431385  0.148756531 -0.035679617
     2.205249916  2.097746666  8.595711850    -0.009184749 -0.008743229  0.120827194

 POSITION                                       TOTAL-FORCE (eV/Angst)
 -----------------------------------------------------------------------------------
      4.89631      5.27642      3.44636         0.003234      0.003944      0.000106
      0.61797      1.14765      0.57517        -0.000086     -0.000738      0.000514
      8.02130      8.40745      9.26672         0.001397      0.004357      0.000532
      4.08904      8.15720      8.09750        -0.000512     -0.000417      0.001607
      4.05684      4.58054      6.19825        -0.002719      0.001201     -0.000374
      4.63221      2.58616      4.58628         0.000327     -0.001632      0.000499
      3.72007      3.19272      0.62217        -0.002352     -0.000510     -0.000900
      2.13714      7.46877      4.89624         0.000723     -0.000477     -0.000450
      4.87176      0.88188      2.73859         0.002076     -0.000396      0.000084
      2.67543      4.10717      3.95389        -0.005643      0.000315     -0.003690
      6.49927      4.56056      5.35995         0.001646     -0.007651      0.006512
      1.09747      5.44809      2.11012         0.001338      0.000505     -0.004893
      6.51826      3.16094      2.77002        -0.000250     -0.001543      0.001424
      5.61598      2.40177      6.99673        -0.002429     -0.005797     -0.003235
      1.87826      3.35781      6.75280         0.005247      0.000279      0.002928
      3.50821      6.65744      1.69795         0.000148     -0.000295      0.001713
      2.81089      5.85444      8.06512        -0.003932      0.000937      0.001567
      5.20293      6.94968      6.11705         0.001787      0.007918     -0.003945
 -----------------------------------------------------------------------------------
    total drift:                                0.006921     -0.008785     -0.009404
```

The table follows the longest of each kind of bond that the unstrained crystal has, which are the contacts within 1.2 times an atom's nearest distance and under 1 Å longer than the sum of the covalent radii. Together, the steps are:

| strain (%) | stress (GPa) | energy (meV/atom) | volume (Å³/atom) | space group | longest Au–Au (Å) | longest Au–Zn (Å) | longest Ba–Zn (Å) | longest Zn–Zn (Å) |
| --- | --- | --- | --- | --- | --- | --- | --- | --- |
| 0.00 | 0.016 | 0.00 | 20.163 | P1 | 2.949 | 2.865 | 3.991 | 2.921 |
| 3.00 | 1.167 | 2.10 | 20.263 | P1 | 3.040 | 2.912 | 3.969 | 2.977 |
| 6.09 | 2.159 | 8.21 | 20.367 | P1 | 3.152 | 3.011 | 4.023 | 3.035 |
| 9.27 | 2.954 | 17.72 | 20.465 | P1 | 3.249 | 3.108 | 4.125 | 3.116 |
| 12.55 | 3.236 | 29.72 | 20.548 | P1 | 3.373 | 3.143 | 4.186 | 3.253 |
| 16.03 | -1.805 | 15.16 | 20.058 | P1 | 4.451 | 4.471 | 4.768 | 4.110 |

In the relaxed steps the other five stresses stay within 0.034 GPa of the unstrained cell's. The first step's rise in stress over its strain is 38.4 GPa, where the elastic tensor, calculated separately, gives 39.6 for a very small one. The work of a step is the mean of stress times volume at its two ends, times its logarithmic strain, summed over the components. Up to step 4 that comes to 29.3 meV per atom, against a rise in energy of 29.7.

The highest stress is 3.24 GPa, at step 4, so the peak lies at a strain between 9.3 and 16.0%. If the curve bends downwards, no step rises by more than the one before it, so the peak is at most 2 × 2.954 − 2.159 = 3.75 GPa. The strength is then 3.24 to 3.75 GPa. At step 5 the bond that has stretched most in proportion, which need not be the longest, is Au–Zn, from 2.82 Å at rest to 4.47. By the last relaxed step a new bond has formed, Au–Zn, from 4.32 Å at rest to 2.69, so the structure is rearranging and not only stretching. A contact that was no bond at rest counts as a new one once it comes from beyond 1.25 to within 1.15 times its atom's nearest distance at rest, or from beyond 1.5 to within 1.2, if it is then under 1 Å longer than the sum of the covalent radii.

### The shear on (0 0 −1) along [1 0 0]

In Cartesian axes the plane's normal is (0.00, 0.00, -1.00), and the side that it faces slides along (1.00, 0.01, 0.00). Each step adds a strain of 4% to the last cell. Step 4, where the stress falls, started without a guess.

Step 1:

```
point 1
DAV:  13    -0.607464080705E+03    0.52885E-06   -0.37179E-07 25860   0.128E-02
   1 F= -.60746408E+03 E0= -.60746408E+03  d E =0.000000E+00
  in kB      -0.02775     0.40890    -2.05353    -0.08629     0.15406     9.58629
  largest force 75.8 meV/Å
point 2
DAV:  11    -0.607472552205E+03    0.88578E-07   -0.55341E-06 43350   0.287E-02
   1 F= -.60747255E+03 E0= -.60747255E+03  d E =0.000000E+00
  in kB      -1.22262    -0.78916    -1.05548    -0.25258     0.16710    10.04551
  largest force 22.7 meV/Å
point 3
DAV:  10    -0.607473224685E+03    0.23671E-06   -0.18108E-06 30435   0.287E-02
   1 F= -.60747322E+03 E0= -.60747322E+03  d E =0.000000E+00
  in kB      -0.47143    -0.40098    -0.38024    -0.14279     0.06932     9.82479
  largest force 10.2 meV/Å
point 4
DAV:  10    -0.607472975302E+03    0.13589E-06   -0.53781E-07 26430   0.224E-02
   1 F= -.60747298E+03 E0= -.60747298E+03  d E =0.000000E+00
  in kB      -0.56754    -0.66888    -0.65306    -0.08049    -0.04327     9.60558
  largest force 9.1 meV/Å
```

The last point's cell, positions and forces are:

```
  volume of cell :      364.07
      direct lattice vectors                 reciprocal lattice vectors
     5.404365967  0.041345423  0.004447261     0.185131304 -0.010725573 -0.016609161
     0.425321711  7.294403857  0.030326943    -0.001030787  0.137248586 -0.023352199
     0.921109359  1.580178941  9.246574880    -0.000085661 -0.000444990  0.108232733

 POSITION                                       TOTAL-FORCE (eV/Angst)
 -----------------------------------------------------------------------------------
      4.24225      5.48024      3.45724         0.003300     -0.002941      0.003606
      0.28337      0.54596      1.00473         0.001342      0.000707     -0.001661
      5.31657      8.15006      8.42663         0.000543     -0.007418      0.000704
      2.61211      8.00636      8.30057        -0.000568      0.000614     -0.001311
      2.52460      4.49151      5.91173         0.002299     -0.004297      0.004717
      3.60464      2.97969      4.07891         0.005700      0.001996     -0.001046
      2.87909      2.91010      0.19072         0.000178      0.000929      0.000598
      1.38139      7.94426      4.86710        -0.000756     -0.000613     -0.000434
      3.74998      0.74117      2.93226         0.000804     -0.001513     -0.000939
      1.71529      4.64004      3.41782        -0.001287     -0.003422     -0.000725
      5.27214      4.41182      5.58375         0.000051      0.005479     -0.001738
      5.57199      5.28845      1.12706        -0.002992      0.008218      0.002365
      5.50767      2.78228      2.23055        -0.005974      0.000632     -0.005383
      3.64796      2.21395      6.58720         0.002552      0.004174      0.001260
      0.98997      2.96463      7.73152        -0.003658     -0.000789     -0.000666
      2.85429      6.31528      1.33951        -0.001340     -0.002698     -0.001275
      1.19844      5.85236      7.67662         0.000075     -0.001155      0.001005
      3.94511      6.63501      6.59111        -0.000269      0.002096      0.000924
 -----------------------------------------------------------------------------------
    total drift:                               -0.000201      0.004935      0.008145
```

Step 2:

```
point 1
DAV:  12    -0.607335108534E+03    0.87420E-06   -0.56993E-07 26970   0.152E-02
   1 F= -.60733511E+03 E0= -.60733511E+03  d E =0.000000E+00
  in kB       0.64042    -0.25877    -1.30771    -0.06851    -0.38876    18.63438
  largest force 52.7 meV/Å
point 2
DAV:  11    -0.607340381087E+03   -0.27627E-07   -0.34985E-06 38595   0.217E-02
   1 F= -.60734038E+03 E0= -.60734038E+03  d E =0.000000E+00
  in kB      -0.82963    -0.59208    -0.49483     0.06697     0.05876    19.64495
  largest force 19.9 meV/Å
point 3
DAV:   9    -0.607340872788E+03    0.21279E-06   -0.19778E-06 30690   0.314E-02
   1 F= -.60734087E+03 E0= -.60734087E+03  d E =0.000000E+00
  in kB      -0.58997    -0.59641    -0.57196    -0.11474     0.13587    19.57122
  largest force 12.1 meV/Å
point 4
DAV:  10    -0.607340924116E+03   -0.28340E-07   -0.48498E-07 25650   0.169E-02
   1 F= -.60734092E+03 E0= -.60734092E+03  d E =0.000000E+00
  in kB      -0.50960    -0.46458    -0.59096    -0.21058     0.07302    19.59160
  largest force 6.9 meV/Å
```

The last point's cell, positions and forces are:

```
  volume of cell :      365.09
      direct lattice vectors                 reciprocal lattice vectors
     5.361545327  0.034634723  0.004453233     0.186588912 -0.010527424 -0.009048583
     0.411610514  7.260503549  0.040620260    -0.000871621  0.137910634 -0.023187332
     0.544716748  1.582449581  9.391413982    -0.000084707 -0.000591507  0.106584820

 POSITION                                       TOTAL-FORCE (eV/Angst)
 -----------------------------------------------------------------------------------
      4.13857      5.40921      3.41457         0.001127      0.004874     -0.001397
      0.22252      0.52978      1.03596         0.002119     -0.002602     -0.000255
      4.92778      8.12735      8.58359         0.000479     -0.005498      0.000991
      2.25051      8.00990      8.43099        -0.001864      0.000818      0.000873
      2.25519      4.47707      6.01791         0.000790     -0.001941      0.001428
      3.40663      2.96834      4.15538         0.004622      0.005014      0.001105
      2.83673      2.86614      0.21677        -0.000524      0.000524     -0.002096
      1.15696      7.90404      4.97610        -0.001916     -0.000744     -0.000917
      3.55197      0.74984      2.98325         0.001890      0.001720     -0.001077
      1.56446      4.67813      3.49451        -0.000528      0.000139     -0.000611
      5.00137      4.44229      5.64215         0.000860     -0.001998     -0.000692
      5.50578      5.21200      1.10505        -0.001744     -0.002061     -0.000566
      5.39319      2.73861      2.30476        -0.000888     -0.000714      0.002191
      3.34389      2.22113      6.68495        -0.000586      0.000433     -0.003174
      0.64887      2.97808      7.85876        -0.000505      0.000663      0.000444
      2.79572      6.26204      1.33687        -0.001691      0.000195     -0.001805
      0.88356      5.83717      7.79571         0.000807     -0.000819      0.000967
      3.62393      6.58911      6.78487        -0.002448      0.001996      0.004590
 -----------------------------------------------------------------------------------
    total drift:                               -0.009456      0.006541     -0.001404
```

Step 3:

```
point 1
DAV:  11    -0.607124036058E+03    0.87910E-06   -0.43097E-06 39480   0.428E-02
   1 F= -.60712404E+03 E0= -.60712404E+03  d E =0.000000E+00
  in kB       1.30418    -0.79343    -0.97137    -0.42122     0.04206    26.95129
  largest force 54.5 meV/Å
point 2
DAV:  10    -0.607128367321E+03   -0.55446E-06   -0.51796E-06 43095   0.674E-02
   1 F= -.60712837E+03 E0= -.60712837E+03  d E =0.000000E+00
  in kB      -0.55573    -0.26892    -0.40376    -0.01982     0.30573    27.11235
  largest force 15.1 meV/Å
point 3
DAV:  10    -0.607128905158E+03   -0.96989E-07   -0.79485E-07 27465   0.149E-02
   1 F= -.60712891E+03 E0= -.60712891E+03  d E =0.000000E+00
  in kB      -0.64132    -0.55137    -0.56372    -0.08803     0.17811    26.57533
  largest force 7.2 meV/Å
```

The last point's cell, positions and forces are:

```
  volume of cell :      365.76
      direct lattice vectors                 reciprocal lattice vectors
     5.308835311 -0.010138276  0.004450421     0.188349405 -0.008948537 -0.001503713
     0.344785981  7.243019751  0.083662307     0.000284009  0.138323981 -0.023681510
     0.153589198  1.631292928  9.530243370    -0.000090448 -0.001210114  0.105137708

 POSITION                                       TOTAL-FORCE (eV/Angst)
 -----------------------------------------------------------------------------------
      3.96500      5.39595      3.44042        -0.002420      0.003630      0.001874
      0.19661      0.48037      1.07424         0.004195     -0.000660     -0.005040
      4.49216      8.11445      8.74870        -0.003351      0.001151     -0.000833
      1.83979      8.04374      8.56838         0.002172     -0.000792      0.000654
      1.93423      4.48973      6.14072         0.001452      0.001433     -0.000991
      3.16836      2.99167      4.21638        -0.005495     -0.001385      0.000033
      2.80454      2.80668      0.24455         0.000936     -0.001279      0.000337
      0.81864      7.91659      5.12696         0.000927     -0.002538      0.000155
      3.24419      0.78583      3.05533        -0.002911     -0.005617     -0.003510
      1.35529      4.74056      3.59553         0.002856     -0.000348     -0.000936
      4.66498      4.48329      5.73345         0.000742      0.001155     -0.000513
      5.39118      5.10081      1.13306        -0.000771     -0.001159     -0.001427
      5.31699      2.61814      2.36524         0.001408      0.004421      0.005363
      3.01776      2.24263      6.77275        -0.000941     -0.004052      0.001564
      0.30898      3.02046      7.98138        -0.000460      0.002976     -0.000652
      2.72849      6.21753      1.33908         0.000459      0.002038      0.003994
      0.51977      5.85458      7.95424         0.001266      0.002485     -0.001511
      3.24324      6.58770      6.95198        -0.000062     -0.001458      0.001440
 -----------------------------------------------------------------------------------
    total drift:                               -0.002981      0.009252      0.004294
```

Step 4:

```
point 1
DAV:  13    -0.606824568813E+03    0.68852E-06   -0.42914E-07 25830   0.119E-02
   1 F= -.60682457E+03 E0= -.60682457E+03  d E =0.000000E+00
  in kB       1.35836     2.84565     9.33868    -0.79180    -1.44906    39.98707
  largest force 207.3 meV/Å
point 2
DAV:  14    -0.606877295332E+03   -0.38696E-06   -0.47680E-06 42615   0.213E-02
   1 F= -.60687730E+03 E0= -.60687730E+03  d E =0.000000E+00
  in kB       0.28505    -1.06020     1.37748    -0.66289    -0.18055    30.86502
  largest force 96.2 meV/Å
point 3
DAV:  14    -0.606893450351E+03    0.42332E-06   -0.93678E-07 26100   0.175E-02
   1 F= -.60689345E+03 E0= -.60689345E+03  d E =0.000000E+00
  in kB       1.35863    -1.55589    -1.72791     0.21034    -0.23761    23.63311
  largest force 272.8 meV/Å
point 4
DAV:  12    -0.606905424454E+03   -0.36506E-06   -0.31840E-06 36795   0.513E-02
   1 F= -.60690542E+03 E0= -.60690542E+03  d E =0.000000E+00
  in kB       0.54617    -1.93299    -2.89578    -0.02414     0.35126    20.66033
  largest force 153.1 meV/Å
point 5
DAV:  12    -0.606914961197E+03   -0.89300E-06   -0.55143E-06 43230   0.460E-02
   1 F= -.60691496E+03 E0= -.60691496E+03  d E =0.000000E+00
  in kB      -2.59808    -0.38893    -2.81466    -0.56980    -0.46094    19.01764
  largest force 92.0 meV/Å
point 6
DAV:  12    -0.606933796372E+03    0.38332E-06   -0.35245E-06 40350   0.417E-02
   1 F= -.60693380E+03 E0= -.60693380E+03  d E =0.000000E+00
  in kB      -0.12168     0.32348    -1.04873    -0.00332    -0.29513    15.10005
  largest force 138.3 meV/Å
point 7
DAV:  13    -0.606953751379E+03    0.44944E-06   -0.70480E-07 25740   0.313E-02
   1 F= -.60695375E+03 E0= -.60695375E+03  d E =0.000000E+00
  in kB       0.57110    -0.57875    -0.20079    -0.06316     0.26584    12.19473
  largest force 163.9 meV/Å
point 8
DAV:  13    -0.606970006586E+03    0.20926E-06   -0.17419E-06 27885   0.160E-02
   1 F= -.60697001E+03 E0= -.60697001E+03  d E =0.000000E+00
  in kB       1.92896    -0.74455    -0.68703    -0.47330     0.26926     7.38216
  largest force 198.0 meV/Å
point 9
DAV:  14    -0.606975272687E+03   -0.14617E-06   -0.38066E-06 39525   0.223E-02
   1 F= -.60697527E+03 E0= -.60697527E+03  d E =0.000000E+00
  in kB      -3.48504    -0.34063    -0.77097    -0.51256     2.09427     6.23199
  largest force 170.7 meV/Å
point 10
DAV:  12    -0.606979861817E+03   -0.74588E-06   -0.55969E-06 52860   0.527E-02
   1 F= -.60697986E+03 E0= -.60697986E+03  d E =0.000000E+00
  in kB      -2.40303    -1.80909    -4.05173    -0.66230     0.40297     1.37050
  largest force 230.1 meV/Å
point 11
DAV:  14    -0.606976732543E+03   -0.88874E-06   -0.45694E-06 39660   0.147E-02
   1 F= -.60697673E+03 E0= -.60697673E+03  d E =0.000000E+00
  in kB       0.22139    -1.53080     1.29421     0.76977    -2.11021     3.13262
  largest force 162.3 meV/Å
point 12
DAV:  12    -0.606994801060E+03   -0.71954E-06   -0.16907E-06 36765   0.316E-02
   1 F= -.60699480E+03 E0= -.60699480E+03  d E =0.000000E+00
  in kB      -1.49175    -1.16260    -1.25342    -0.47886     0.30356     2.75038
  largest force 64.2 meV/Å
point 13
DAV:  12    -0.606996364673E+03   -0.67914E-07   -0.50763E-06 40440   0.186E-02
   1 F= -.60699636E+03 E0= -.60699636E+03  d E =0.000000E+00
  in kB      -0.66416    -0.66181     0.23688     0.10304    -0.21490     3.22104
  largest force 57.6 meV/Å
point 14
DAV:   9    -0.606998040854E+03    0.85269E-06   -0.80422E-07 30135   0.292E-02
   1 F= -.60699804E+03 E0= -.60699804E+03  d E =0.000000E+00
  in kB      -0.09720    -0.43624     0.07033    -0.16713    -0.16387     3.60477
  largest force 38.9 meV/Å
point 15
DAV:  10    -0.606998696508E+03    0.77045E-07   -0.10281E-06 25905   0.201E-02
   1 F= -.60699870E+03 E0= -.60699870E+03  d E =0.000000E+00
  in kB      -0.74648    -1.01790    -0.94962    -0.25577     0.08109     3.84992
  largest force 35.5 meV/Å
point 16
DAV:   9    -0.606999211772E+03    0.52558E-06   -0.58184E-06 45240   0.322E-02
   1 F= -.60699921E+03 E0= -.60699921E+03  d E =0.000000E+00
  in kB      -0.76296    -0.76226    -1.08054    -0.07588     0.20645     4.23660
  largest force 26.5 meV/Å
point 17
DAV:   9    -0.606999493870E+03    0.82309E-06   -0.43059E-06 44760   0.269E-02
   1 F= -.60699949E+03 E0= -.60699949E+03  d E =0.000000E+00
  in kB      -0.53081    -0.43338    -0.60062    -0.04261    -0.00824     4.12909
  largest force 13.8 meV/Å
```

The last point's cell, positions and forces are:

```
  volume of cell :      367.43
      direct lattice vectors                 reciprocal lattice vectors
     5.210161079 -0.106375455  0.003444133     0.191814106 -0.005609311  0.006072612
     0.203310372  7.255081547  0.279650839     0.002851275  0.138786061 -0.026761526
    -0.254508669  1.892446856  9.787168878    -0.000148970 -0.003963589  0.102937119

 POSITION                                       TOTAL-FORCE (eV/Angst)
 -----------------------------------------------------------------------------------
      3.05050      5.76142      3.99896        -0.001756      0.006661     -0.000990
      0.27505      0.29506      1.10079        -0.000849     -0.002492     -0.001050
      4.10496      8.14602      9.05385         0.000220     -0.001562      0.001079
      1.49685      8.19359      9.05126        -0.002285     -0.004007     -0.000572
      1.44641      4.65313      6.37616         0.003722      0.001155     -0.005018
      2.68251      3.21959      4.34946        -0.002860      0.002977      0.001518
      2.93270      2.72137      0.23679        -0.003858      0.002097     -0.000606
      0.24851      8.14270      5.49079         0.001356      0.000728     -0.000558
      2.71682      1.04128      3.16791         0.007881     -0.003214      0.010827
      0.55886      4.77378      3.89236         0.002557     -0.007358     -0.009192
      4.07414      4.60787      6.08748         0.000418      0.000821      0.003272
      0.37857      4.97313      1.19637        -0.000772     -0.002807      0.002360
      0.26101      2.46045      2.33078        -0.006939      0.002928      0.000194
      2.62336      2.36418      6.97185        -0.005495      0.004291      0.004414
      0.05592      3.17049      8.21834         0.002606     -0.003502      0.001000
      3.05091      6.38088      1.50024         0.001548      0.006795     -0.003743
      0.14774      6.01594      8.27072         0.002910     -0.003035     -0.002402
      2.75653      6.78111      7.21821         0.001596     -0.000477     -0.000531
 -----------------------------------------------------------------------------------
    total drift:                                0.001454      0.002739     -0.014036
```

The table follows the longest of each kind of bond that the unstrained crystal has, which are the contacts within 1.2 times an atom's nearest distance and under 1 Å longer than the sum of the covalent radii. Together, the steps are:

| strain (%) | stress (GPa) | energy (meV/atom) | volume (Å³/atom) | space group | longest Au–Au (Å) | longest Au–Zn (Å) | longest Ba–Zn (Å) | longest Zn–Zn (Å) |
| --- | --- | --- | --- | --- | --- | --- | --- | --- |
| 0.00 | -0.005 | 0.00 | 20.163 | P1 | 2.949 | 2.865 | 3.991 | 2.921 |
| 3.93 | 0.961 | 2.89 | 20.226 | P1 | 2.990 | 3.353 | 4.030 | 3.155 |
| 7.98 | 1.959 | 10.23 | 20.283 | P1 | 3.035 | 3.608 | 4.190 | 3.346 |
| 12.03 | 2.658 | 22.01 | 20.320 | P1 | 3.066 | 3.778 | 4.370 | 3.498 |
| 15.98 | 0.413 | 29.20 | 20.413 | P1 | 3.810 | 3.883 | 4.159 | 3.074 |

In the relaxed steps the other five stresses stay within 0.014 GPa of the unstrained cell's. The first step's rise in stress over its strain is 24.5 GPa, where the elastic tensor, calculated separately, gives 31.4 for a very small one. The work of a step is the mean of stress times volume at its two ends, times its logarithmic strain, summed over the components. Up to step 3 that comes to 21.3 meV per atom, against a rise in energy of 22.0.

The highest stress is 2.66 GPa, at step 3, so the peak lies at a strain between 8.0 and 16.0%. The curve doesn't bend steadily downwards before it, so the steps set no upper limit, and the strength is at least that. At step 4 the bond that has stretched most in proportion, which need not be the longest, is Au–Zn, from 2.69 Å at rest to 3.88. By the last relaxed step a new bond has formed, Au–Zn, from 3.76 Å at rest to 2.85, so the structure is rearranging and not only stretching. A contact that was no bond at rest counts as a new one once it comes from beyond 1.25 to within 1.15 times its atom's nearest distance at rest, or from beyond 1.5 to within 1.2, if it is then under 1 Å longer than the sum of the covalent radii.

### All the loads

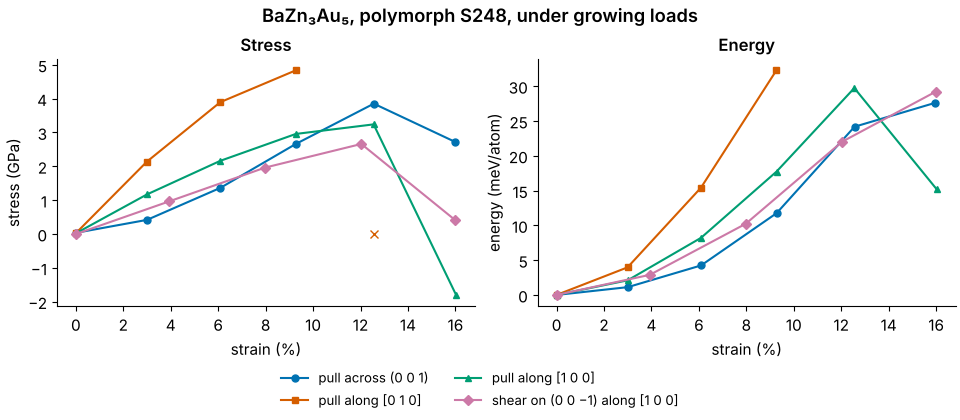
The stress (left) and the energy (right) of polymorph S248 along each load, with the other strains and the atoms relaxed at every step. A curve's peak, which lies near its highest point, is its ideal strength. A curve that ends without a peak gives only a lower bound on its strength. A cross at zero stress marks the strain of a further step, which isn't drawn since its atoms didn't settle.

In the pull along [0 1 0], the atoms were still moving when the last step stopped, with a force of 284 meV/Å. By then the volume had changed by -4.0% in that step and one Ba–Zn contact had come from 4.53 Å at rest to a bond's 3.51, so the structure may have been changing into another. These strengths are for a perfect crystal at 0 K, with its symmetry kept, and along these loads alone. The weakest direction may be another, and vibrations and flaws would lower them all. Their ranges come from the steps' size alone, and leave out the k-mesh and the functional's error.

## Vibrations at the zone centre, in DFT: polymorph S248 of BaZn3Au5

### The relaxed cell

Frequencies are curvatures of the energy at its minimum, and a low one moves a lot with a small error in the structure. So the cell and the atoms were relaxed again with the settings that give the forces: r²SCAN+rVV10 in our DFT code, with projector-augmented waves up to 500 eV and a mesh of 7×5×4 k-points through Γ. All the runs here are without spin polarisation or spin–orbit coupling, so what follows holds for the unpolarised crystal only. Our DFT code's steps follow, between which the energy can also shift slightly as the basis follows the cell. The aim was forces under 0.004 eV/Å and stresses under 0.01 GPa.

| Step | Energy above the lowest (meV/atom) | Largest force component (eV/Å) | Pressure (GPa) |
| --- | --- | --- | --- |
| 1 | 0.389 | 0.0603 | -0.301 |
| 2 | 0.106 | 0.0486 | 0.176 |
| 3 | 0.029 | 0.0179 | 0.001 |
| 4 | 0.001 | 0.0031 | -0.007 |
| 5 | 0.000 | 0.0009 | 0.000 |

The volume went from 20.178 to 20.113 Å³ per atom. The total energy at rest is -9082.4547 eV per atom, which compares only with runs of the same build and settings. The space group is P1 and the point group 1. The primitive cell that it returned, averaged over that symmetry, has these vectors, as rows in Å. They fix the Cartesian axes x, y and z of every tensor below:

```
 5.4928   0.0182  -0.0023
 0.4012   7.3356   0.0006
 1.2791   1.5493   8.9861
```

| Atom | Fractional coordinates in the primitive cell |
| --- | --- |
| Zn1 | 0.63824 0.67727 0.39520 |
| Zn2 | 0.04010 0.05195 0.10624 |
| Zn3 | 0.75865 0.91126 0.90550 |
| Zn4 | 0.26134 0.89308 0.89337 |
| Zn5 | 0.32202 0.47192 0.63907 |
| Zn6 | 0.57418 0.31394 0.43520 |
| Ba1 | 0.50293 0.39681 0.01493 |
| Ba2 | 0.09164 0.98127 0.51845 |
| Au1 | 0.64686 0.03028 0.31461 |
| Au2 | 0.21470 0.54306 0.36549 |
| Au3 | 0.83733 0.46125 0.60786 |
| Au4 | 0.93664 0.70377 0.13542 |
| Au5 | 0.95348 0.33043 0.22870 |
| Au6 | 0.54512 0.14285 0.71207 |
| Au7 | 0.03087 0.21881 0.83329 |
| Au8 | 0.43052 0.83298 0.14515 |
| Au9 | 0.03054 0.61985 0.83241 |
| Au10 | 0.55609 0.76087 0.69160 |

On the 7×5×4 k-mesh, r²SCAN+rVV10 gives this structure no gap. The levels are filled as a metal's, with a Gaussian smearing of 0.1 eV, and the frequencies can depend on both that width and the mesh. The response to an electric field wasn't calculated, as that is done here only for gaps above 0.3 eV.

### Displaced cells and force constants

Each atom that symmetry doesn't relate to an earlier one was moved by 0.015 Å, in as many directions as its site's symmetry needs, and in both senses unless symmetry turns one into the other. That takes 108 cells, where there would be 108 without symmetry. Our DFT code returned these energies in eV (at zero smearing) and forces along x, y and z in eV/Å, with the shifts in Å:

```
at rest; energy -163484.185294
Zn1 -0.00026 -0.00025 0.00051
Zn2 0.00021 0.00022 0.00013
Zn3 0.00014 0.00052 0.00002
Zn4 0.00034 -0.00033 0.00015
Zn5 0.00021 -0.00045 0.00039
Zn6 0.00029 -0.00011 -0.00067
Ba1 0.00032 0.00007 -0.00011
Ba2 -0.00039 0.00037 -0.00044
Au1 0.00035 -0.00045 0.00030
Au2 -0.00009 0.00052 0.00052
Au3 -0.00025 0.00018 -0.00029
Au4 -0.00028 -0.00034 -0.00056
Au5 -0.00017 -0.00042 -0.00021
Au6 -0.00074 0.00049 0.00051
Au7 0.00036 -0.00011 -0.00031
Au8 0.00001 0.00062 -0.00040
Au9 -0.00008 0.00034 0.00044
Au10 0.00004 -0.00088 0.00002

Zn1 moved by 0.01500 0.00005 -0.00001; energy -163484.184861
Zn1 -0.05395 -0.00741 -0.01192
Zn2 0.00116 0.00121 0.00075
Zn3 0.00028 0.00061 -0.00017
Zn4 0.00047 -0.00045 -0.00079
Zn5 0.00190 0.00091 -0.00426
Zn6 -0.00402 0.00499 -0.00212
Ba1 0.00003 0.00014 0.00001
Ba2 0.00514 0.00030 -0.00075
Au1 -0.00166 0.00068 0.00054
Au2 0.03201 0.01347 0.00555
Au3 0.00830 -0.00905 0.01497
Au4 0.00497 -0.00003 -0.01321
Au5 0.00022 -0.00216 -0.00234
Au6 0.00026 0.00030 0.00102
Au7 -0.00007 -0.00081 -0.00010
Au8 0.00445 -0.00326 0.01023
Au9 0.00083 0.00068 0.00155
Au10 -0.00032 -0.00014 0.00102

Zn1 moved by -0.01500 -0.00005 0.00001; energy -163484.184904
Zn1 0.05566 0.00861 0.01334
Zn2 -0.00074 -0.00077 -0.00051
Zn3 0.00000 0.00043 0.00021
Zn4 0.00020 -0.00021 0.00106
Zn5 -0.00149 -0.00186 0.00518
Zn6 0.00467 -0.00522 0.00081
Ba1 0.00061 0.00000 -0.00024
Ba2 -0.00593 0.00061 -0.00004
Au1 0.00230 -0.00192 0.00014
Au2 -0.03444 -0.01357 -0.00478
Au3 -0.00874 0.00901 -0.01494
Au4 -0.00546 -0.00067 0.01154
Au5 -0.00058 0.00127 0.00189
Au6 -0.00173 0.00069 0.00000
Au7 0.00079 0.00058 -0.00052
Au8 -0.00452 0.00466 -0.01144
Au9 -0.00099 0.00001 -0.00064
Au10 0.00039 -0.00166 -0.00106

Zn1 moved by 0.00082 0.01498 0.00000; energy -163484.184554
Zn1 -0.01069 -0.09318 0.03831
Zn2 0.00021 0.00012 -0.00141
Zn3 -0.00004 0.00007 0.00008
Zn4 0.00037 -0.00015 -0.00041
Zn5 0.00257 -0.00012 -0.00501
Zn6 0.00302 0.02520 -0.00273
Ba1 0.00040 0.00112 -0.00054
Ba2 -0.00017 0.00427 0.00204
Au1 0.00562 0.05110 -0.01320
Au2 0.01368 0.00477 0.00365
Au3 -0.01152 0.00636 -0.01543
Au4 0.00106 -0.00322 -0.00021
Au5 -0.00050 0.00145 0.00111
Au6 -0.00064 0.00183 0.00009
Au7 0.00067 -0.00051 0.00019
Au8 -0.00516 0.00018 -0.00722
Au9 0.00089 0.00068 0.00040
Au10 0.00025 0.00002 0.00029

Zn1 moved by -0.00082 -0.01498 0.00000; energy -163484.184652
Zn1 0.01064 0.09037 -0.03691
Zn2 0.00024 0.00031 0.00166
Zn3 0.00033 0.00097 -0.00003
Zn4 0.00029 -0.00051 0.00069
Zn5 -0.00220 -0.00075 0.00586
Zn6 -0.00271 -0.02677 0.00168
Ba1 0.00023 -0.00096 0.00029
Ba2 -0.00058 -0.00346 -0.00283
Au1 -0.00485 -0.04830 0.01248
Au2 -0.01432 -0.00370 -0.00268
Au3 0.01134 -0.00606 0.01535
Au4 -0.00171 0.00260 -0.00083
Au5 0.00020 -0.00227 -0.00157
Au6 -0.00084 -0.00087 0.00096
Au7 0.00005 0.00027 -0.00081
Au8 0.00512 0.00095 0.00638
Au9 -0.00106 0.00001 0.00047
Au10 -0.00018 -0.00182 -0.00016

Zn1 moved by 0.00208 0.00252 0.01464; energy -163484.184773
Zn1 -0.02208 0.02097 -0.06684
Zn2 -0.00097 -0.00155 0.00031
Zn3 0.00071 0.00023 0.00148
Zn4 -0.00020 -0.00055 0.00159
Zn5 -0.00537 -0.00370 0.00439
Zn6 -0.00088 -0.00057 -0.00429
Ba1 0.00037 0.00083 0.00059
Ba2 -0.00035 0.00294 -0.00027
Au1 0.00040 -0.01115 -0.00001
Au2 0.00980 0.00603 -0.00267
Au3 0.01788 -0.01770 0.02214
Au4 -0.01245 0.00263 0.01849
Au5 0.00102 0.00107 -0.00004
Au6 -0.00035 0.00051 0.00129
Au7 0.00114 -0.00111 -0.00034
Au8 0.01129 -0.00602 0.01556
Au9 0.00045 0.00025 0.00133
Au10 -0.00043 0.00689 0.00730

Zn1 moved by -0.00208 -0.00252 -0.01464; energy -163484.184838
Zn1 0.02067 -0.02100 0.06776
Zn2 0.00136 0.00203 -0.00004
Zn3 -0.00041 0.00083 -0.00146
Zn4 0.00083 -0.00007 -0.00133
Zn5 0.00564 0.00268 -0.00349
Zn6 0.00148 0.00046 0.00298
Ba1 0.00026 -0.00072 -0.00083
Ba2 -0.00039 -0.00218 -0.00062
Au1 0.00024 0.01005 0.00072
Au2 -0.01003 -0.00502 0.00387
Au3 -0.01748 0.01701 -0.02172
Au4 0.01282 -0.00340 -0.02087
Au5 -0.00134 -0.00192 -0.00037
Au6 -0.00114 0.00046 -0.00026
Au7 -0.00039 0.00085 -0.00025
Au8 -0.01200 0.00770 -0.01730
Au9 -0.00061 0.00044 -0.00045
Au10 0.00050 -0.00823 -0.00635

Zn2 moved by 0.01500 0.00005 -0.00001; energy -163484.184912
Zn1 0.00071 -0.00032 -0.00079
Zn2 -0.05008 0.02077 0.01633
Zn3 0.00401 0.00232 0.00325
Zn4 0.00078 -0.00669 -0.01021
Zn5 0.00031 -0.00028 -0.00009
Zn6 0.00150 -0.00113 -0.00143
Ba1 0.00774 0.00155 -0.00058
Ba2 0.00026 0.00103 -0.00054
Au1 0.01297 -0.00072 -0.01559
Au2 -0.00009 0.00114 0.00160
Au3 -0.00066 0.00053 0.00056
Au4 -0.00550 0.00895 -0.00227
Au5 -0.00127 -0.01197 -0.00294
Au6 0.00136 0.00053 0.00029
Au7 0.00023 -0.00246 0.00466
Au8 0.02748 -0.01254 0.00657
Au9 0.00079 0.00028 0.00098
Au10 -0.00054 -0.00099 0.00020

Zn2 moved by -0.01500 -0.00005 0.00001; energy -163484.184929
Zn1 -0.00120 -0.00019 0.00185
Zn2 0.04955 -0.01863 -0.01705
Zn3 -0.00377 -0.00136 -0.00336
Zn4 -0.00023 0.00595 0.01039
Zn5 0.00009 -0.00062 0.00088
Zn6 -0.00089 0.00092 0.00010
Ba1 -0.00707 -0.00118 0.00026
Ba2 -0.00104 -0.00029 -0.00032
Au1 -0.01303 -0.00004 0.01718
Au2 -0.00009 -0.00007 -0.00058
Au3 0.00016 -0.00017 -0.00115
Au4 0.00512 -0.00972 0.00112
Au5 0.00105 0.01071 0.00233
Au6 -0.00286 0.00045 0.00073
Au7 0.00060 0.00215 -0.00506
Au8 -0.02605 0.01243 -0.00706
Au9 -0.00097 0.00043 -0.00008
Au10 0.00063 -0.00077 -0.00018

Zn2 moved by 0.00082 0.01498 0.00000; energy -163484.184287
Zn1 0.00078 -0.00039 -0.00148
Zn2 0.01773 -0.13484 -0.02877
Zn3 0.00291 0.00110 0.00451
Zn4 -0.00813 0.00790 0.01814
Zn5 0.00022 -0.00054 -0.00002
Zn6 -0.00102 0.00099 0.00177
Ba1 0.00368 0.00658 -0.00304
Ba2 -0.00020 -0.00086 -0.00100
Au1 -0.00446 -0.00539 0.00195
Au2 -0.00072 0.00256 0.00004
Au3 -0.00011 -0.00056 -0.00104
Au4 0.01186 0.04244 -0.00719
Au5 -0.00142 0.06462 0.03148
Au6 -0.00061 -0.00025 0.00004
Au7 -0.00171 0.00281 -0.01126
Au8 -0.01897 0.01234 -0.00506
Au9 -0.00008 0.00245 0.00176
Au10 0.00024 -0.00097 -0.00082

Zn2 moved by -0.00082 -0.01498 0.00000; energy -163484.184293
Zn1 -0.00130 -0.00009 0.00256
Zn2 -0.01701 0.13512 0.02697
Zn3 -0.00272 -0.00004 -0.00459
Zn4 0.00908 -0.00867 -0.01837
Zn5 0.00019 -0.00036 0.00081
Zn6 0.00158 -0.00121 -0.00307
Ba1 -0.00297 -0.00633 0.00272
Ba2 -0.00059 0.00158 0.00013
Au1 0.00523 0.00447 -0.00146
Au2 0.00059 -0.00151 0.00104
Au3 -0.00039 0.00091 0.00045
Au4 -0.01339 -0.04630 0.00642
Au5 0.00063 -0.06162 -0.02950
Au6 -0.00088 0.00123 0.00099
Au7 0.00241 -0.00319 0.01055
Au8 0.01979 -0.01142 0.00438
Au9 -0.00008 -0.00178 -0.00089
Au10 -0.00016 -0.00080 0.00086

Zn2 moved by 0.00208 0.00252 0.01464; energy -163484.184585
Zn1 0.00067 -0.00181 0.00034
Zn2 0.01355 -0.04911 -0.09045
Zn3 0.00576 0.00399 0.00389
Zn4 -0.01162 0.01641 0.01778
Zn5 0.00022 -0.00038 0.00105
Zn6 -0.00074 0.00174 0.00130
Ba1 0.00029 -0.00113 -0.00199
Ba2 0.00056 0.00075 0.00763
Au1 -0.01604 -0.00169 0.01397
Au2 -0.00013 0.00076 0.00158
Au3 -0.00043 0.00033 -0.00097
Au4 0.00036 0.00467 -0.00485
Au5 -0.00017 0.04309 0.01590
Au6 -0.00153 0.00019 0.00154
Au7 0.00591 -0.01661 0.03413
Au8 0.00288 -0.00037 -0.00130
Au9 0.00023 -0.00017 0.00142
Au10 0.00023 -0.00068 -0.00096

Zn2 moved by -0.00208 -0.00252 -0.01464; energy -163484.184563
Zn1 -0.00118 0.00132 0.00067
Zn2 -0.01205 0.04735 0.09348
Zn3 -0.00571 -0.00313 -0.00398
Zn4 0.01286 -0.01789 -0.01826
Zn5 0.00021 -0.00050 -0.00028
Zn6 0.00132 -0.00195 -0.00260
Ba1 0.00032 0.00128 0.00178
Ba2 -0.00129 -0.00001 -0.00823
Au1 0.01602 0.00079 -0.01297
Au2 -0.00004 0.00028 -0.00053
Au3 -0.00008 0.00005 0.00035
Au4 -0.00083 -0.00509 0.00374
Au5 -0.00039 -0.04230 -0.01603
Au6 0.00003 0.00079 -0.00054
Au7 -0.00556 0.01754 -0.03748
Au8 -0.00308 0.00171 0.00041
Au9 -0.00038 0.00083 -0.00053
Au10 -0.00015 -0.00107 0.00099

Zn3 moved by 0.01500 0.00005 -0.00001; energy -163484.184681
Zn1 -0.00012 -0.00044 0.00111
Zn2 0.00413 0.00289 0.00508
Zn3 -0.08257 0.01782 -0.01330
Zn4 0.03507 -0.00029 -0.00280
Zn5 0.00128 -0.00107 0.00044
Zn6 0.00047 -0.00014 0.00000
Ba1 0.00131 0.00055 -0.00053
Ba2 0.00075 0.00007 -0.00253
Au1 0.00049 -0.00093 -0.00045
Au2 -0.00013 -0.00067 0.00119
Au3 -0.00046 0.00033 -0.00112
Au4 0.00541 -0.00812 0.01590
Au5 0.00014 -0.00079 0.00019
Au6 0.00988 -0.01674 0.01755
Au7 0.00646 0.01352 -0.00575
Au8 0.00931 0.00364 -0.01653
Au9 0.00512 -0.01647 -0.00551
Au10 0.00345 0.00684 0.00704

Zn3 moved by -0.01500 -0.00005 0.00001; energy -163484.184665
Zn1 -0.00039 -0.00005 -0.00008
Zn2 -0.00365 -0.00233 -0.00469
Zn3 0.08296 -0.01684 0.01333
Zn4 -0.03436 -0.00050 0.00296
Zn5 -0.00088 0.00019 0.00033
Zn6 0.00013 -0.00008 -0.00136
Ba1 -0.00067 -0.00041 0.00031
Ba2 -0.00155 0.00066 0.00165
Au1 0.00020 0.00003 0.00103
Au2 -0.00003 0.00168 -0.00011
Au3 -0.00005 0.00002 0.00055
Au4 -0.00595 0.00719 -0.01659
Au5 -0.00045 -0.00005 -0.00062
Au6 -0.01153 0.01825 -0.01721
Au7 -0.00552 -0.01314 0.00492
Au8 -0.00959 -0.00248 0.01660
Au9 -0.00522 0.01665 0.00627
Au10 -0.00344 -0.00880 -0.00730

Zn3 moved by 0.00082 0.01498 0.00000; energy -163484.184759
Zn1 -0.00015 -0.00071 0.00030
Zn2 0.00230 0.00082 0.00373
Zn3 0.01237 -0.06341 0.02432
Zn4 0.00221 -0.00569 0.00019
Zn5 -0.00104 0.00020 0.00099
Zn6 -0.00016 -0.00033 -0.00084
Ba1 0.00031 0.00532 -0.00045
Ba2 0.00025 -0.00085 -0.00070
Au1 0.00076 0.00015 0.00083
Au2 0.00066 0.00147 -0.00048
Au3 -0.00004 0.00213 -0.00077
Au4 -0.00811 0.00493 -0.01532
Au5 0.00021 0.00035 -0.00045
Au6 -0.01542 0.01161 -0.01439
Au7 0.00968 0.01687 -0.00541
Au8 0.00336 0.00149 -0.00475
Au9 -0.01061 0.02262 0.00867
Au10 0.00341 0.00302 0.00454

Zn3 moved by -0.00082 -0.01498 0.00000; energy -163484.184882
Zn1 -0.00035 0.00022 0.00072
Zn2 -0.00181 -0.00040 -0.00340
Zn3 -0.01365 0.06452 -0.02276
Zn4 -0.00147 0.00505 0.00014
Zn5 0.00148 -0.00109 -0.00027
Zn6 0.00076 0.00010 -0.00052
Ba1 0.00024 -0.00516 0.00031
Ba2 -0.00104 0.00158 -0.00019
Au1 -0.00007 -0.00104 -0.00023
Au2 -0.00082 -0.00044 0.00155
Au3 -0.00046 -0.00179 0.00017
Au4 0.00774 -0.00557 0.01451
Au5 -0.00054 -0.00120 0.00003
Au6 0.01337 -0.01045 0.01479
Au7 -0.00801 -0.01601 0.00440
Au8 -0.00324 -0.00019 0.00381
Au9 0.01143 -0.02328 -0.00827
Au10 -0.00356 -0.00487 -0.00478

Zn3 moved by 0.00208 0.00252 0.01464; energy -163484.184698
Zn1 -0.00041 -0.00029 0.00205
Zn2 0.00439 0.00503 0.00416
Zn3 -0.02087 0.01610 -0.08068
Zn4 0.00798 -0.00101 -0.00578
Zn5 0.00040 -0.00099 0.00135
Zn6 0.00061 -0.00102 0.00059
Ba1 -0.00059 0.00110 -0.00082
Ba2 -0.00195 0.00021 0.00524
Au1 -0.00042 0.00130 0.00177
Au2 -0.00005 0.00129 0.00016
Au3 -0.00040 0.00040 0.00061
Au4 0.01466 -0.01608 0.02069
Au5 0.00035 -0.00067 0.00040
Au6 0.01413 -0.01888 0.02041
Au7 -0.00247 -0.00130 -0.00013
Au8 -0.01636 -0.00085 0.01978
Au9 -0.00436 0.00764 0.00141
Au10 0.00536 0.00802 0.00882

Zn3 moved by -0.00208 -0.00252 -0.01464; energy -163484.184708
Zn1 -0.00011 -0.00021 -0.00101
Zn2 -0.00374 -0.00440 -0.00379
Zn3 0.02247 -0.01439 0.07980
Zn4 -0.00742 0.00037 0.00609
Zn5 -0.00003 0.00010 -0.00056
Zn6 -0.00001 0.00078 -0.00194
Ba1 0.00123 -0.00095 0.00059
Ba2 0.00127 0.00054 -0.00629
Au1 0.00110 -0.00215 -0.00114
Au2 -0.00011 -0.00029 0.00094
Au3 -0.00009 -0.00005 -0.00119
Au4 -0.01439 0.01450 -0.02070
Au5 -0.00067 -0.00017 -0.00082
Au6 -0.01641 0.02081 -0.02011
Au7 0.00311 0.00093 -0.00046
Au8 0.01535 0.00193 -0.01955
Au9 0.00429 -0.00702 -0.00044
Au10 -0.00583 -0.01032 -0.00941

Zn4 moved by 0.01500 0.00005 -0.00001; energy -163484.184625
Zn1 -0.00013 -0.00022 -0.00003
Zn2 0.00077 -0.00836 -0.01090
Zn3 0.03483 0.00052 0.00303
Zn4 -0.08733 0.00446 0.00846
Zn5 -0.00012 -0.00033 0.00048
Zn6 0.00007 -0.00012 -0.00096
Ba1 0.00107 -0.00154 0.00032
Ba2 0.00068 0.00040 0.00221
Au1 0.00033 -0.00001 0.00136
Au2 0.00061 0.00106 0.00016
Au3 -0.00004 -0.00016 -0.00047
Au4 0.00287 0.00194 -0.00899
Au5 -0.00026 -0.00003 -0.00034
Au6 0.00863 0.01631 -0.01124
Au7 0.00581 -0.01619 0.00540
Au8 0.00944 -0.00051 0.02298
Au9 0.01117 0.02234 0.00935
Au10 0.01159 -0.01956 -0.02082

Zn4 moved by -0.01500 -0.00005 0.00001; energy -163484.184646
Zn1 -0.00040 -0.00028 0.00108
Zn2 -0.00024 0.00889 0.01124
Zn3 -0.03460 0.00067 -0.00290
Zn4 0.08795 -0.00476 -0.00778
Zn5 0.00053 -0.00057 0.00031
Zn6 0.00051 -0.00010 -0.00037
Ba1 -0.00043 0.00167 -0.00055
Ba2 -0.00143 0.00034 -0.00311
Au1 0.00035 -0.00087 -0.00074
Au2 -0.00080 0.00000 0.00088
Au3 -0.00043 0.00051 -0.00016
Au4 -0.00348 -0.00274 0.00815
Au5 -0.00007 -0.00081 -0.00008
Au6 -0.00994 -0.01487 0.01174
Au7 -0.00512 0.01645 -0.00610
Au8 -0.00941 0.00172 -0.02304
Au9 -0.01163 -0.02255 -0.00870
Au10 -0.01135 0.01730 0.02012

Zn4 moved by 0.00082 0.01498 0.00000; energy -163484.184596
Zn1 -0.00038 -0.00005 0.00021
Zn2 -0.00621 0.00845 0.01673
Zn3 0.00212 -0.00488 0.00040
Zn4 0.00147 -0.08722 -0.01499
Zn5 0.00015 0.00139 0.00058
Zn6 0.00029 -0.00003 -0.00049
Ba1 -0.00158 0.00487 -0.00126
Ba2 -0.00058 -0.00082 -0.00059
Au1 0.00158 0.00029 0.00029
Au2 -0.00007 0.00132 -0.00036
Au3 -0.00087 -0.00063 0.00006
Au4 0.00255 -0.00034 -0.00631
Au5 -0.00003 0.00036 -0.00072
Au6 0.01225 0.01172 -0.01244
Au7 -0.01397 0.02856 -0.00973
Au8 -0.00101 -0.00128 0.00109
Au9 0.01809 0.02935 0.01042
Au10 -0.01382 0.00893 0.01712

Zn4 moved by -0.00082 -0.01498 0.00000; energy -163484.184694
Zn1 -0.00015 -0.00043 0.00079
Zn2 0.00640 -0.00787 -0.01598
Zn3 -0.00191 0.00589 -0.00033
Zn4 0.00127 0.08628 0.01729
Zn5 0.00027 -0.00230 0.00017
Zn6 0.00029 -0.00021 -0.00085
Ba1 0.00230 -0.00484 0.00112
Ba2 -0.00018 0.00156 -0.00028
Au1 -0.00090 -0.00117 0.00031
Au2 -0.00011 -0.00026 0.00141
Au3 0.00038 0.00097 -0.00069
Au4 -0.00316 -0.00028 0.00524
Au5 -0.00031 -0.00119 0.00031
Au6 -0.01313 -0.01040 0.01281
Au7 0.01354 -0.02709 0.00863
Au8 0.00081 0.00250 -0.00222
Au9 -0.01979 -0.03040 -0.01008
Au10 0.01438 -0.01073 -0.01766

Zn4 moved by 0.00208 0.00252 0.01464; energy -163484.184479
Zn1 -0.00115 -0.00071 0.00209
Zn2 -0.01117 0.01929 0.01810
Zn3 0.00223 -0.00021 -0.00513
Zn4 -0.00429 -0.03009 -0.11063
Zn5 0.00052 0.00045 0.00033
Zn6 -0.00031 -0.00036 0.00021
Ba1 0.00073 -0.00061 -0.00113
Ba2 0.00319 -0.00008 0.00792
Au1 0.00107 -0.00025 0.00079
Au2 0.00000 0.00004 0.00145
Au3 0.00071 0.00054 0.00059
Au4 -0.00686 -0.00722 0.00456
Au5 0.00016 0.00001 0.00011
Au6 -0.00851 -0.01086 0.00791
Au7 0.00318 -0.00424 -0.00069
Au8 0.02866 -0.00076 0.04502
Au9 0.01042 0.01533 0.00325
Au10 -0.01859 0.01974 0.02523

Zn4 moved by -0.00208 -0.00252 -0.01464; energy -163484.184424
Zn1 0.00066 0.00020 -0.00101
Zn2 0.01104 -0.01802 -0.01709
Zn3 -0.00182 0.00126 0.00511
Zn4 0.00256 0.03027 0.10801
Zn5 -0.00012 -0.00136 0.00045
Zn6 0.00089 0.00014 -0.00152
Ba1 -0.00008 0.00074 0.00089
Ba2 -0.00411 0.00085 -0.00908
Au1 -0.00035 -0.00062 -0.00017
Au2 -0.00018 0.00100 -0.00039
Au3 -0.00119 -0.00022 -0.00119
Au4 0.00603 0.00634 -0.00548
Au5 -0.00051 -0.00084 -0.00053
Au6 0.00724 0.01208 -0.00693
Au7 -0.00235 0.00382 0.00017
Au8 -0.02672 0.00180 -0.04272
Au9 -0.01085 -0.01497 -0.00221
Au10 0.01987 -0.02249 -0.02631

Zn5 moved by 0.01500 0.00005 -0.00001; energy -163484.184680
Zn1 0.00143 0.00210 -0.00587
Zn2 0.00033 0.00023 0.00011
Zn3 0.00122 -0.00081 0.00032
Zn4 0.00001 -0.00036 0.00053
Zn5 -0.08227 0.01700 0.01455
Zn6 0.00315 -0.01003 -0.01345
Ba1 0.00139 0.00045 0.00300
Ba2 0.00022 -0.00068 0.00014
Au1 -0.00002 -0.00045 0.00033
Au2 0.00223 -0.00112 0.01582
Au3 0.04576 0.00109 0.00269
Au4 0.00006 -0.00060 0.00069
Au5 -0.00021 0.00021 0.00039
Au6 0.00314 -0.01584 0.00612
Au7 0.00605 0.00980 -0.00880
Au8 0.00024 0.00148 -0.00077
Au9 0.01061 -0.01826 -0.02134
Au10 0.00666 0.01577 0.00553

Zn5 moved by -0.01500 -0.00005 0.00001; energy -163484.184665
Zn1 -0.00195 -0.00250 0.00672
Zn2 0.00011 0.00021 0.00014
Zn3 -0.00094 0.00183 -0.00026
Zn4 0.00066 -0.00029 -0.00023
Zn5 0.08337 -0.01805 -0.01415
Zn6 -0.00266 0.00959 0.01190
Ba1 -0.00078 -0.00030 -0.00318
Ba2 -0.00100 0.00142 -0.00101
Au1 0.00069 -0.00044 0.00026
Au2 -0.00222 0.00216 -0.01507
Au3 -0.04694 -0.00094 -0.00359
Au4 -0.00063 -0.00004 -0.00182
Au5 -0.00011 -0.00107 -0.00084
Au6 -0.00461 0.01639 -0.00499
Au7 -0.00544 -0.01033 0.00854
Au8 -0.00022 -0.00025 -0.00002
Au9 -0.01094 0.01950 0.02296
Au10 -0.00639 -0.01689 -0.00535

Zn5 moved by 0.00082 0.01498 0.00000; energy -163484.184759
Zn1 0.00124 0.00011 -0.00336
Zn2 0.00039 0.00013 0.00019
Zn3 -0.00043 0.00112 -0.00051
Zn4 0.00043 0.00152 0.00078
Zn5 0.01262 -0.07399 -0.01912
Zn6 -0.00675 0.00821 0.01413
Ba1 0.00027 -0.00074 -0.00006
Ba2 -0.00158 0.00518 -0.00157
Au1 0.00038 0.00000 -0.00010
Au2 -0.00108 -0.00042 0.00193
Au3 0.00206 -0.00701 0.00025
Au4 -0.00074 -0.00048 -0.00084
Au5 0.00098 0.00017 -0.00051
Au6 -0.01083 0.02506 -0.00753
Au7 0.00756 0.00629 -0.00891
Au8 0.00004 0.00134 -0.00129
Au9 -0.01555 0.01290 0.02100
Au10 0.01098 0.02063 0.00552

Zn5 moved by -0.00082 -0.01498 0.00000; energy -163484.184737
Zn1 -0.00171 -0.00062 0.00433
Zn2 0.00004 0.00032 0.00008
Zn3 0.00072 -0.00010 0.00062
Zn4 0.00024 -0.00216 -0.00044
Zn5 -0.01383 0.07337 0.01817
Zn6 0.00761 -0.00854 -0.01590
Ba1 0.00036 0.00088 -0.00016
Ba2 0.00073 -0.00437 0.00061
Au1 0.00031 -0.00089 0.00067
Au2 0.00103 0.00146 -0.00059
Au3 -0.00245 0.00739 -0.00083
Au4 0.00017 -0.00017 -0.00027
Au5 -0.00131 -0.00102 0.00009
Au6 0.01039 -0.02561 0.00906
Au7 -0.00724 -0.00669 0.00869
Au8 -0.00003 -0.00012 0.00049
Au9 0.01477 -0.01204 -0.01943
Au10 -0.00979 -0.02108 -0.00519

Zn5 moved by 0.00208 0.00252 0.01464; energy -163484.184568
Zn1 -0.00430 -0.00489 0.00447
Zn2 -0.00022 -0.00017 0.00093
Zn3 0.00022 0.00108 0.00080
Zn4 0.00040 0.00018 0.00020
Zn5 0.00660 -0.02996 -0.09258
Zn6 -0.01135 0.01682 0.01464
Ba1 0.00353 0.00015 0.00815
Ba2 -0.00003 0.00008 -0.00108
Au1 -0.00006 -0.00028 0.00078
Au2 0.01671 -0.00191 0.03757
Au3 0.00401 -0.00050 -0.00656
Au4 -0.00093 0.00020 -0.00129
Au5 0.00052 -0.00072 -0.00011
Au6 0.00212 -0.00375 0.00041
Au7 -0.00464 -0.00707 0.00497
Au8 -0.00017 0.00033 0.00050
Au9 -0.01934 0.02159 0.02628
Au10 0.00691 0.00882 0.00192

Zn5 moved by -0.00208 -0.00252 -0.01464; energy -163484.184579
Zn1 0.00394 0.00452 -0.00354
Zn2 0.00064 0.00062 -0.00068
Zn3 0.00003 -0.00001 -0.00077
Zn4 0.00029 -0.00082 0.00010
Zn5 -0.00442 0.02823 0.09585
Zn6 0.01253 -0.01775 -0.01657
Ba1 -0.00276 -0.00001 -0.00811
Ba2 -0.00076 0.00065 0.00022
Au1 0.00076 -0.00063 -0.00019
Au2 -0.01811 0.00317 -0.03948
Au3 -0.00468 0.00087 0.00610
Au4 0.00035 -0.00084 0.00014
Au5 -0.00087 -0.00014 -0.00033
Au6 -0.00366 0.00490 0.00051
Au7 0.00518 0.00666 -0.00552
Au8 0.00019 0.00093 -0.00132
Au9 0.01799 -0.01990 -0.02443
Au10 -0.00666 -0.01044 -0.00198

Zn6 moved by 0.01500 0.00005 -0.00001; energy -163484.184806
Zn1 -0.00464 0.00294 -0.00063
Zn2 0.00140 -0.00116 -0.00086
Zn3 0.00031 0.00005 0.00039
Zn4 0.00012 -0.00031 -0.00044
Zn5 0.00314 -0.00769 -0.01082
Zn6 -0.06653 0.02158 0.01243
Ba1 0.00105 0.00062 -0.00029
Ba2 0.00900 0.00052 -0.00042
Au1 -0.00191 -0.00785 -0.00097
Au2 0.02738 -0.01486 0.01158
Au3 0.01248 0.00779 0.00987
Au4 0.00023 -0.00059 -0.00201
Au5 0.01904 -0.00115 -0.02307
Au6 -0.00263 -0.00078 0.00388
Au7 0.00208 -0.00019 -0.00015
Au8 0.00014 0.00100 0.00119
Au9 -0.00133 0.00035 -0.00017
Au10 0.00068 -0.00027 0.00048

Zn6 moved by -0.01500 -0.00005 0.00001; energy -163484.184778
Zn1 0.00404 -0.00343 0.00165
Zn2 -0.00099 0.00158 0.00111
Zn3 -0.00003 0.00099 -0.00036
Zn4 0.00056 -0.00033 0.00073
Zn5 -0.00265 0.00696 0.01183
Zn6 0.06728 -0.02403 -0.01277
Ba1 -0.00042 -0.00049 0.00004
Ba2 -0.00979 -0.00007 -0.00035
Au1 0.00254 0.00739 0.00175
Au2 -0.02891 0.01741 -0.01111
Au3 -0.01258 -0.00691 -0.00982
Au4 -0.00082 -0.00007 0.00084
Au5 -0.01844 0.00014 0.02135
Au6 0.00110 0.00185 -0.00310
Au7 -0.00136 -0.00005 -0.00046
Au8 -0.00013 0.00023 -0.00196
Au9 0.00117 0.00035 0.00108
Au10 -0.00058 -0.00151 -0.00045

Zn6 moved by 0.00082 0.01498 0.00000; energy -163484.184462
Zn1 0.00465 0.02632 -0.00534
Zn2 -0.00073 0.00131 0.00190
Zn3 0.00012 0.00029 -0.00083
Zn4 0.00031 -0.00024 -0.00016
Zn5 -0.00959 0.00812 0.01755
Zn6 0.02000 -0.11659 -0.03117
Ba1 0.00057 -0.00065 -0.00012
Ba2 0.00085 0.00685 -0.00341
Au1 0.00130 0.05398 0.02915
Au2 -0.02194 0.01462 -0.00910
Au3 0.01200 0.00694 0.01124
Au4 0.00055 -0.00073 -0.00200
Au5 -0.00661 -0.00599 0.00301
Au6 -0.00131 0.00256 -0.00896
Au7 0.00037 -0.00042 -0.00070
Au8 -0.00014 0.00213 -0.00183
Au9 -0.00020 -0.00003 -0.00035
Au10 -0.00019 0.00152 0.00114

Zn6 moved by -0.00082 -0.01498 0.00000; energy -163484.184386
Zn1 -0.00490 -0.02545 0.00614
Zn2 0.00119 -0.00086 -0.00166
Zn3 0.00016 0.00076 0.00088
Zn4 0.00035 -0.00042 0.00045
Zn5 0.00973 -0.00890 -0.01630
Zn6 -0.01899 0.11793 0.03135
Ba1 0.00008 0.00081 -0.00010
Ba2 -0.00168 -0.00623 0.00263
Au1 -0.00030 -0.05859 -0.03075
Au2 0.02081 -0.01314 0.00986
Au3 -0.01205 -0.00642 -0.01138
Au4 -0.00111 0.00004 0.00083
Au5 0.00612 0.00518 -0.00323
Au6 -0.00015 -0.00145 0.01008
Au7 0.00035 0.00019 0.00005
Au8 0.00010 -0.00090 0.00100
Au9 0.00004 0.00071 0.00124
Au10 0.00027 -0.00328 -0.00108

Zn6 moved by 0.00208 0.00252 0.01464; energy -163484.184427
Zn1 -0.00145 0.00236 -0.00367
Zn2 -0.00055 0.00262 0.00193
Zn3 0.00084 0.00021 0.00115
Zn4 0.00000 -0.00013 0.00090
Zn5 -0.01376 0.01574 0.01681
Zn6 0.00641 -0.04743 -0.10392
Ba1 0.00096 0.00001 0.00568
Ba2 0.00061 -0.00095 -0.00272
Au1 0.00184 0.03850 0.01622
Au2 0.00691 -0.00335 0.00075
Au3 0.01813 0.01351 0.01244
Au4 0.00080 -0.00234 -0.00063
Au5 -0.02036 -0.00202 0.01803
Au6 -0.00044 -0.01587 0.03493
Au7 -0.00031 -0.00059 0.00073
Au8 0.00016 0.00029 0.00034
Au9 0.00019 0.00049 -0.00007
Au10 0.00002 -0.00107 0.00109

Zn6 moved by -0.00208 -0.00252 -0.01464; energy -163484.184563
Zn1 0.00092 -0.00301 0.00470
Zn2 0.00097 -0.00220 -0.00170
Zn3 -0.00053 0.00080 -0.00107
Zn4 0.00065 -0.00055 -0.00059
Zn5 0.01358 -0.01594 -0.01540
Zn6 -0.00751 0.04846 0.09980
Ba1 -0.00037 0.00014 -0.00612
Ba2 -0.00134 0.00170 0.00185
Au1 -0.00098 -0.04088 -0.01589
Au2 -0.00701 0.00439 0.00048
Au3 -0.01764 -0.01239 -0.01241
Au4 -0.00135 0.00167 -0.00051
Au5 0.02102 0.00116 -0.01904
Au6 -0.00097 0.01582 -0.03152
Au7 0.00101 0.00035 -0.00135
Au8 -0.00016 0.00093 -0.00115
Au9 -0.00032 0.00022 0.00099
Au10 0.00005 -0.00068 -0.00106

Ba1 moved by 0.01500 0.00005 -0.00001; energy -163484.184840
Zn1 -0.00055 -0.00014 0.00060
Zn2 0.00760 0.00305 -0.00142
Zn3 0.00112 0.00053 -0.00104
Zn4 0.00110 -0.00229 0.00081
Zn5 0.00130 -0.00056 0.00344
Zn6 0.00101 0.00009 -0.00010
Ba1 -0.05868 0.00261 0.00054
Ba2 -0.00052 -0.00003 0.00027
Au1 0.00083 -0.00182 0.00205
Au2 -0.00013 0.00018 -0.00170
Au3 0.00042 0.00034 -0.00187
Au4 0.00397 -0.00046 -0.00028
Au5 0.02070 -0.00029 0.00168
Au6 -0.00090 0.00074 0.00039
Au7 0.01023 -0.00348 -0.00301
Au8 -0.00067 0.00069 -0.00048
Au9 0.01393 0.00134 0.00034
Au10 -0.00075 -0.00050 -0.00021

Ba1 moved by -0.01500 -0.00005 0.00001; energy -163484.184865
Zn1 0.00002 -0.00035 0.00043
Zn2 -0.00720 -0.00285 0.00174
Zn3 -0.00087 0.00053 0.00110
Zn4 -0.00040 0.00164 -0.00048
Zn5 -0.00087 -0.00035 -0.00273
Zn6 -0.00047 -0.00032 -0.00118
Ba1 0.05920 -0.00237 -0.00092
Ba2 -0.00024 0.00075 -0.00118
Au1 -0.00013 0.00091 -0.00141
Au2 -0.00001 0.00091 0.00278
Au3 -0.00094 0.00000 0.00127
Au4 -0.00450 -0.00005 -0.00075
Au5 -0.02098 -0.00059 -0.00140
Au6 -0.00056 0.00023 0.00063
Au7 -0.00945 0.00299 0.00207
Au8 0.00067 0.00049 -0.00034
Au9 -0.01411 -0.00033 0.00015
Au10 0.00084 -0.00125 0.00023

Ba1 moved by 0.00082 0.01498 0.00000; energy -163484.185071
Zn1 -0.00021 0.00079 0.00112
Zn2 0.00189 0.00672 -0.00245
Zn3 0.00070 0.00572 0.00001
Zn4 -0.00128 0.00456 -0.00116
Zn5 0.00065 -0.00128 0.00074
Zn6 0.00089 -0.00086 -0.00067
Ba1 -0.00031 -0.03202 0.00125
Ba2 -0.00078 0.00096 -0.00042
Au1 0.00019 0.00100 -0.00233
Au2 -0.00141 0.00056 0.00311
Au3 -0.00059 0.00004 -0.00003
Au4 0.00090 0.00254 0.00125
Au5 -0.00010 -0.00376 -0.00071
Au6 -0.00044 0.00428 0.00441
Au7 -0.00147 0.00078 0.00284
Au8 0.00056 0.00675 0.00163
Au9 0.00100 0.00141 -0.00507
Au10 -0.00021 0.00180 -0.00354

Ba1 moved by -0.00082 -0.01498 0.00000; energy -163484.185040
Zn1 -0.00032 -0.00129 -0.00009
Zn2 -0.00159 -0.00636 0.00276
Zn3 -0.00033 -0.00470 -0.00004
Zn4 0.00187 -0.00511 0.00140
Zn5 -0.00022 0.00039 0.00006
Zn6 -0.00030 0.00064 -0.00070
Ba1 0.00094 0.03187 -0.00129
Ba2 0.00000 -0.00023 -0.00044
Au1 0.00058 -0.00193 0.00306
Au2 0.00121 0.00048 -0.00202
Au3 0.00009 0.00031 -0.00052
Au4 -0.00142 -0.00315 -0.00231
Au5 -0.00024 0.00295 0.00020
Au6 -0.00106 -0.00338 -0.00357
Au7 0.00220 -0.00103 -0.00354
Au8 -0.00056 -0.00522 -0.00232
Au9 -0.00113 -0.00073 0.00589
Au10 0.00029 -0.00353 0.00346

Ba1 moved by 0.00208 0.00252 0.01464; energy -163484.184953
Zn1 -0.00016 -0.00048 0.00139
Zn2 0.00107 -0.00108 -0.00188
Zn3 -0.00005 0.00104 -0.00070
Zn4 0.00060 -0.00097 -0.00084
Zn5 0.00338 -0.00071 0.00844
Zn6 0.00035 -0.00022 0.00542
Ba1 -0.00678 -0.00373 -0.04754
Ba2 0.00042 0.00023 0.00174
Au1 0.00015 -0.00256 0.00300
Au2 -0.00199 0.00246 0.00500
Au3 -0.00157 0.00049 0.00252
Au4 0.00040 0.00159 -0.00048
Au5 0.00450 -0.00230 0.00809
Au6 -0.00075 0.00478 0.00511
Au7 -0.00186 0.00380 0.00334
Au8 -0.00028 0.00477 0.00069
Au9 0.00201 -0.00371 0.00404
Au10 0.00056 -0.00341 0.00265

Ba1 moved by -0.00208 -0.00252 -0.01464; energy -163484.184916
Zn1 -0.00035 -0.00002 -0.00036
Zn2 -0.00062 0.00154 0.00210
Zn3 0.00033 -0.00002 0.00075
Zn4 0.00007 0.00029 0.00116
Zn5 -0.00309 -0.00017 -0.00792
Zn6 0.00027 -0.00002 -0.00657
Ba1 0.00736 0.00394 0.04742
Ba2 -0.00120 0.00051 -0.00258
Au1 0.00060 0.00156 -0.00227
Au2 0.00175 -0.00131 -0.00380
Au3 0.00111 -0.00014 -0.00319
Au4 -0.00094 -0.00221 -0.00065
Au5 -0.00463 0.00140 -0.00834
Au6 -0.00075 -0.00399 -0.00430
Au7 0.00256 -0.00412 -0.00403
Au8 0.00028 -0.00345 -0.00151
Au9 -0.00227 0.00448 -0.00316
Au10 -0.00049 0.00173 -0.00274

Ba2 moved by 0.01500 0.00005 -0.00001; energy -163484.184785
Zn1 0.00528 -0.00042 -0.00028
Zn2 0.00089 0.00038 0.00094
Zn3 0.00131 0.00110 -0.00187
Zn4 0.00138 -0.00059 0.00381
Zn5 0.00080 -0.00163 0.00086
Zn6 0.00969 0.00081 -0.00120
Ba1 0.00017 -0.00030 0.00083
Ba2 -0.06970 0.00569 -0.00583
Au1 0.02601 -0.00086 0.00335
Au2 -0.00079 0.00055 0.00023
Au3 0.00078 0.00005 -0.00111
Au4 -0.00039 -0.00047 -0.00075
Au5 0.00037 -0.00281 0.00238
Au6 0.00850 0.00042 -0.00122
Au7 0.00031 0.00004 -0.00008
Au8 -0.00017 0.00109 -0.00100
Au9 -0.00068 0.00043 0.00014
Au10 0.01626 -0.00348 0.00080

Ba2 moved by -0.01500 -0.00005 0.00001; energy -163484.184763
Zn1 -0.00579 -0.00025 0.00121
Zn2 -0.00041 0.00007 -0.00072
Zn3 -0.00099 -0.00006 0.00196
Zn4 -0.00073 -0.00006 -0.00345
Zn5 -0.00042 0.00072 -0.00012
Zn6 -0.00910 -0.00074 -0.00024
Ba1 0.00045 0.00046 -0.00100
Ba2 0.06897 -0.00497 0.00524
Au1 -0.02543 -0.00001 -0.00356
Au2 0.00061 0.00051 0.00083
Au3 -0.00126 0.00031 0.00054
Au4 -0.00016 -0.00019 -0.00040
Au5 -0.00070 0.00200 -0.00285
Au6 -0.01001 0.00080 0.00253
Au7 0.00040 -0.00027 -0.00055
Au8 0.00018 0.00010 0.00017
Au9 0.00052 0.00025 0.00075
Au10 -0.01611 0.00133 -0.00034

Ba2 moved by 0.00082 0.01498 0.00000; energy -163484.185071
Zn1 -0.00013 0.00360 0.00242
Zn2 0.00091 -0.00103 0.00070
Zn3 -0.00008 -0.00065 -0.00001
Zn4 0.00042 -0.00153 0.00006
Zn5 -0.00078 0.00428 -0.00052
Zn6 0.00112 0.00649 -0.00323
Ba1 -0.00008 0.00067 -0.00026
Ba2 0.00124 -0.02865 0.00580
Au1 0.00016 -0.00393 0.00000
Au2 0.00046 0.00355 0.00156
Au3 -0.00043 0.00346 0.00000
Au4 0.00000 0.00037 -0.00041
Au5 -0.00139 0.00264 -0.00580
Au6 -0.00133 0.00188 0.00388
Au7 0.00084 0.00343 0.00410
Au8 -0.00059 0.00072 0.00103
Au9 -0.00030 0.00310 -0.00455
Au10 -0.00003 0.00160 -0.00477

Ba2 moved by -0.00082 -0.01498 0.00000; energy -163484.185083
Zn1 -0.00040 -0.00414 -0.00145
Zn2 -0.00049 0.00146 -0.00040
Zn3 0.00037 0.00168 0.00003
Zn4 0.00024 0.00087 0.00021
Zn5 0.00128 -0.00525 0.00137
Zn6 -0.00045 -0.00664 0.00185
Ba1 0.00072 -0.00052 0.00002
Ba2 -0.00203 0.02945 -0.00691
Au1 0.00056 0.00301 0.00070
Au2 -0.00062 -0.00267 -0.00062
Au3 -0.00013 -0.00305 -0.00051
Au4 -0.00055 -0.00102 -0.00072
Au5 0.00097 -0.00343 0.00520
Au6 -0.00014 -0.00091 -0.00279
Au7 -0.00012 -0.00359 -0.00458
Au8 0.00062 0.00052 -0.00184
Au9 0.00014 -0.00247 0.00559
Au10 0.00004 -0.00332 0.00486

Ba2 moved by 0.00208 0.00252 0.01464; energy -163484.184841
Zn1 0.00012 0.00277 0.00057
Zn2 0.00029 -0.00051 0.00825
Zn3 -0.00182 0.00026 0.00592
Zn4 0.00315 -0.00088 0.00893
Zn5 0.00068 -0.00088 -0.00025
Zn6 0.00161 -0.00186 -0.00291
Ba1 0.00095 0.00010 0.00204
Ba2 -0.01446 0.00260 -0.05419
Au1 0.00824 -0.00194 0.00926
Au2 -0.00033 0.00284 0.00128
Au3 -0.00045 0.00068 -0.00067
Au4 -0.00051 -0.00011 0.00041
Au5 -0.00020 -0.00465 0.00445
Au6 -0.00097 0.00530 0.00439
Au7 0.00038 0.00418 0.00413
Au8 -0.00031 0.00147 0.00076
Au9 0.00000 -0.00275 0.00425
Au10 0.00362 -0.00662 0.00340

Ba2 moved by -0.00208 -0.00252 -0.01464; energy -163484.184938
Zn1 -0.00066 -0.00330 0.00048
Zn2 0.00009 0.00097 -0.00823
Zn3 0.00203 0.00078 -0.00573
Zn4 -0.00236 0.00019 -0.00835
Zn5 -0.00027 0.00001 0.00102
Zn6 -0.00104 0.00163 0.00161
Ba1 -0.00031 0.00005 -0.00228
Ba2 0.01388 -0.00204 0.05307
Au1 -0.00786 0.00110 -0.00883
Au2 0.00016 -0.00186 -0.00023
Au3 -0.00005 -0.00031 0.00009
Au4 -0.00007 -0.00054 -0.00153
Au5 -0.00021 0.00397 -0.00507
Au6 -0.00045 -0.00421 -0.00329
Au7 0.00033 -0.00424 -0.00455
Au8 0.00036 -0.00028 -0.00161
Au9 -0.00017 0.00332 -0.00323
Au10 -0.00342 0.00476 -0.00334

Au1 moved by 0.01500 0.00005 -0.00001; energy -163484.184742
Zn1 -0.00219 0.00542 -0.00016
Zn2 0.01362 -0.00541 -0.01771
Zn3 0.00027 0.00094 -0.00083
Zn4 0.00033 0.00093 0.00064
Zn5 -0.00015 -0.00039 0.00002
Zn6 -0.00195 0.00083 0.00097
Ba1 0.00079 -0.00014 -0.00040
Ba2 0.02540 -0.00125 0.00484
Au1 -0.06996 -0.04422 -0.00031
Au2 0.00231 -0.00032 -0.00037
Au3 0.00070 0.00035 0.00078
Au4 -0.00109 -0.00256 0.00080
Au5 0.01421 0.02808 -0.00647
Au6 -0.00084 0.00077 0.00012
Au7 0.00083 0.00011 0.00018
Au8 0.01679 0.01756 0.01569
Au9 0.00036 0.00058 0.00167
Au10 0.00056 -0.00129 0.00055

Au1 moved by -0.01500 -0.00005 0.00001; energy -163484.184800
Zn1 0.00179 -0.00562 0.00108
Zn2 -0.01241 0.00575 0.01694
Zn3 -0.00001 0.00012 0.00089
Zn4 0.00035 -0.00157 -0.00038
Zn5 0.00056 -0.00051 0.00078
Zn6 0.00255 -0.00138 -0.00243
Ba1 -0.00016 0.00029 0.00014
Ba2 -0.02605 0.00198 -0.00487
Au1 0.06934 0.04326 0.00252
Au2 -0.00244 0.00142 0.00143
Au3 -0.00119 -0.00001 -0.00134
Au4 0.00047 0.00185 -0.00192
Au5 -0.01393 -0.02779 0.00565
Au6 -0.00065 0.00020 0.00088
Au7 -0.00010 -0.00033 -0.00079
Au8 -0.01713 -0.01728 -0.01730
Au9 -0.00053 0.00010 -0.00076
Au10 -0.00047 -0.00050 -0.00053

Au1 moved by 0.00082 0.01498 0.00000; energy -163484.184007
Zn1 0.00072 0.04783 -0.01840
Zn2 0.00057 -0.00498 -0.00116
Zn3 -0.00033 0.00117 0.00169
Zn4 0.00076 0.00045 0.00017
Zn5 0.00018 0.00000 0.00049
Zn6 -0.00780 0.05853 0.03251
Ba1 -0.00104 0.00164 -0.00237
Ba2 0.00061 -0.00316 -0.00107
Au1 -0.04657 -0.16817 -0.02852
Au2 0.00019 0.00479 -0.00002
Au3 -0.00058 0.00089 -0.00123
Au4 -0.00383 0.00414 0.00303
Au5 0.02829 0.03298 -0.01303
Au6 -0.00026 0.00064 0.00206
Au7 0.00035 -0.00007 -0.00073
Au8 0.02851 0.02382 0.02780
Au9 -0.00008 0.00024 0.00039
Au10 0.00031 -0.00075 -0.00161

Au1 moved by -0.00082 -0.01498 0.00000; energy -163484.184035
Zn1 -0.00132 -0.05204 0.02080
Zn2 -0.00021 0.00545 0.00148
Zn3 0.00061 -0.00012 -0.00167
Zn4 -0.00010 -0.00110 0.00010
Zn5 0.00024 -0.00089 0.00032
Zn6 0.00802 -0.05499 -0.03159
Ba1 0.00164 -0.00142 0.00202
Ba2 -0.00137 0.00392 0.00020
Au1 0.04732 0.16655 0.02784
Au2 -0.00037 -0.00372 0.00109
Au3 0.00009 -0.00053 0.00068
Au4 0.00335 -0.00488 -0.00431
Au5 -0.02692 -0.03229 0.01183
Au6 -0.00123 0.00032 -0.00105
Au7 0.00037 -0.00017 0.00011
Au8 -0.02981 -0.02354 -0.02998
Au9 -0.00008 0.00045 0.00051
Au10 -0.00023 -0.00101 0.00165

Au1 moved by 0.00208 0.00252 0.01464; energy -163484.184752
Zn1 -0.00010 -0.00366 -0.00114
Zn2 -0.01368 0.00117 0.01276
Zn3 -0.00064 0.00124 0.00163
Zn4 0.00143 -0.00011 0.00055
Zn5 0.00019 -0.00074 0.00092
Zn6 -0.00281 0.03968 0.01627
Ba1 0.00183 -0.00237 0.00230
Ba2 0.00663 -0.00097 0.00884
Au1 -0.01755 -0.06163 -0.06615
Au2 0.00067 0.00157 0.00053
Au3 0.00032 -0.00025 0.00053
Au4 -0.00390 0.00395 0.00092
Au5 0.00037 -0.00346 -0.00374
Au6 -0.00069 0.00138 0.00460
Au7 0.00015 0.00005 0.00014
Au8 0.02712 0.02359 0.02010
Au9 0.00022 0.00083 0.00027
Au10 0.00045 -0.00027 0.00066

Au1 moved by -0.00208 -0.00252 -0.01464; energy -163484.184661
Zn1 -0.00039 0.00323 0.00208
Zn2 0.01479 -0.00070 -0.01291
Zn3 0.00092 -0.00020 -0.00164
Zn4 -0.00077 -0.00056 -0.00029
Zn5 0.00022 -0.00015 -0.00011
Zn6 0.00327 -0.03834 -0.01734
Ba1 -0.00124 0.00262 -0.00263
Ba2 -0.00713 0.00169 -0.00951
Au1 0.01896 0.06090 0.06787
Au2 -0.00083 -0.00051 0.00051
Au3 -0.00079 0.00060 -0.00109
Au4 0.00339 -0.00474 -0.00206
Au5 -0.00086 0.00240 0.00342
Au6 -0.00079 -0.00040 -0.00357
Au7 0.00058 -0.00028 -0.00079
Au8 -0.02859 -0.02396 -0.02186
Au9 -0.00038 -0.00014 0.00060
Au10 -0.00036 -0.00147 -0.00068

Au2 moved by 0.01500 0.00005 -0.00001; energy -163484.184365
Zn1 0.03409 0.01262 0.00402
Zn2 0.00022 -0.00042 0.00019
Zn3 0.00009 0.00126 -0.00008
Zn4 0.00103 -0.00034 0.00014
Zn5 0.00236 -0.00165 0.01828
Zn6 0.02916 -0.02382 0.00672
Ba1 0.00026 -0.00124 -0.00182
Ba2 -0.00110 0.00096 -0.00067
Au1 0.00270 -0.00027 0.00071
Au2 -0.12409 -0.01622 -0.03139
Au3 0.01584 0.00244 -0.01770
Au4 0.01355 -0.00821 0.01685
Au5 0.02132 0.02765 0.01533
Au6 -0.00015 0.00036 0.00052
Au7 0.00065 0.00046 -0.00052
Au8 0.00218 0.00806 -0.01098
Au9 0.00031 0.00005 0.00039
Au10 0.00158 -0.00169 0.00002

Au2 moved by -0.01500 -0.00005 0.00001; energy -163484.184375
Zn1 -0.03237 -0.01183 -0.00269
Zn2 0.00022 0.00087 0.00005
Zn3 0.00020 -0.00023 0.00009
Zn4 -0.00037 -0.00032 0.00016
Zn5 -0.00208 0.00071 -0.01710
Zn6 -0.02717 0.02198 -0.00741
Ba1 0.00038 0.00137 0.00153
Ba2 0.00031 -0.00021 -0.00018
Au1 -0.00204 -0.00061 -0.00010
Au2 0.12218 0.01846 0.03211
Au3 -0.01681 -0.00222 0.01831
Au4 -0.01458 0.00791 -0.01904
Au5 -0.02235 -0.02974 -0.01665
Au6 -0.00131 0.00062 0.00052
Au7 0.00006 -0.00070 -0.00011
Au8 -0.00226 -0.00663 0.00999
Au9 -0.00047 0.00064 0.00050
Au10 -0.00152 -0.00006 0.00002

Au2 moved by 0.00082 0.01498 0.00000; energy -163484.184733
Zn1 0.01530 0.00392 0.00388
Zn2 0.00079 0.00219 -0.00006
Zn3 -0.00103 0.00158 0.00080
Zn4 0.00089 0.00044 -0.00056
Zn5 -0.00135 -0.00135 -0.00094
Zn6 -0.01385 0.01318 -0.00433
Ba1 -0.00003 0.00006 0.00172
Ba2 -0.00042 0.00357 0.00148
Au1 -0.00041 0.00386 0.00076
Au2 -0.02414 -0.06366 0.01075
Au3 0.00426 -0.00099 -0.00583
Au4 -0.00655 -0.00063 -0.00647
Au5 0.01940 0.02369 0.01380
Au6 -0.00076 0.00178 -0.00060
Au7 0.00003 -0.00043 -0.00146
Au8 0.00761 0.01222 -0.01592
Au9 -0.00030 0.00077 0.00156
Au10 0.00056 -0.00021 0.00142

Au2 moved by -0.00082 -0.01498 0.00000; energy -163484.184869
Zn1 -0.01528 -0.00441 -0.00275
Zn2 -0.00040 -0.00175 0.00029
Zn3 0.00132 -0.00054 -0.00078
Zn4 -0.00023 -0.00109 0.00085
Zn5 0.00167 0.00047 0.00155
Zn6 0.01538 -0.01384 0.00332
Ba1 0.00069 0.00009 -0.00203
Ba2 -0.00036 -0.00271 -0.00223
Au1 0.00111 -0.00476 -0.00018
Au2 0.02351 0.06549 -0.00794
Au3 -0.00462 0.00140 0.00515
Au4 0.00588 -0.00014 0.00525
Au5 -0.02107 -0.02556 -0.01521
Au6 -0.00071 -0.00081 0.00163
Au7 0.00068 0.00020 0.00083
Au8 -0.00721 -0.01042 0.01430
Au9 0.00014 -0.00009 -0.00067
Au10 -0.00049 -0.00154 -0.00139

Au2 moved by 0.00208 0.00252 0.01464; energy -163484.184411
Zn1 0.01170 0.00487 -0.00306
Zn2 0.00138 -0.00008 0.00109
Zn3 0.00056 -0.00022 -0.00018
Zn4 0.00018 -0.00105 0.00113
Zn5 0.01594 -0.00047 0.04026
Zn6 0.01262 -0.01071 -0.00023
Ba1 -0.00190 0.00248 0.00417
Ba2 -0.00079 0.00209 0.00046
Au1 -0.00035 -0.00020 0.00066
Au2 -0.05038 -0.00149 -0.10989
Au3 -0.01913 -0.00290 0.01536
Au4 0.01787 -0.00935 0.01901
Au5 0.01960 0.02658 0.01045
Au6 -0.00045 0.00125 0.00211
Au7 0.00053 -0.00066 0.00079
Au8 -0.00849 -0.01062 0.01190
Au9 0.00021 0.00019 0.00362
Au10 0.00091 0.00029 0.00235

Au2 moved by -0.00208 -0.00252 -0.01464; energy -163484.184459
Zn1 -0.01210 -0.00533 0.00390
Zn2 -0.00096 0.00052 -0.00085
Zn3 -0.00030 0.00128 0.00018
Zn4 0.00050 0.00040 -0.00086
Zn5 -0.01433 -0.00066 -0.03653
Zn6 -0.01197 0.01043 -0.00130
Ba1 0.00262 -0.00243 -0.00454
Ba2 0.00000 -0.00128 -0.00132
Au1 0.00104 -0.00071 -0.00004
Au2 0.05171 0.00301 0.10958
Au3 0.01768 0.00306 -0.01517
Au4 -0.01962 0.00928 -0.02127
Au5 -0.02106 -0.02864 -0.01129
Au6 -0.00102 -0.00026 -0.00108
Au7 0.00019 0.00041 -0.00139
Au8 0.00886 0.01241 -0.01303
Au9 -0.00040 0.00054 -0.00270
Au10 -0.00082 -0.00203 -0.00230

Au3 moved by 0.01500 0.00005 -0.00001; energy -163484.184471
Zn1 0.00822 -0.01189 0.01907
Zn2 -0.00020 0.00038 -0.00001
Zn3 -0.00006 0.00074 -0.00015
Zn4 0.00052 -0.00097 0.00122
Zn5 0.04690 -0.00064 -0.00147
Zn6 0.01257 0.01092 0.01361
Ba1 0.00101 -0.00030 -0.00149
Ba2 0.00063 0.00017 -0.00075
Au1 0.00128 -0.00083 0.00079
Au2 0.01647 0.00415 -0.02192
Au3 -0.11338 0.01062 -0.01928
Au4 -0.00026 -0.00053 -0.00106
Au5 -0.00102 -0.00036 0.00001
Au6 0.00729 0.02086 -0.00965
Au7 0.00802 -0.01684 0.01835
Au8 0.00001 -0.00016 -0.00027
Au9 0.00513 0.01229 0.01270
Au10 0.00688 -0.02763 -0.00969

Au3 moved by -0.01500 -0.00005 0.00001; energy -163484.184424
Zn1 -0.00884 0.01189 -0.01868
Zn2 0.00062 0.00006 0.00028
Zn3 0.00035 0.00029 0.00019
Zn4 0.00013 0.00031 -0.00089
Zn5 -0.04580 -0.00005 0.00271
Zn6 -0.01246 -0.01183 -0.01564
Ba1 -0.00035 0.00045 0.00132
Ba2 -0.00142 0.00057 -0.00012
Au1 -0.00061 -0.00007 -0.00021
Au2 -0.01617 -0.00297 0.02171
Au3 0.11248 -0.01037 0.01915
Au4 -0.00030 -0.00012 -0.00008
Au5 0.00068 -0.00048 -0.00040
Au6 -0.00896 -0.02067 0.01099
Au7 -0.00728 0.01623 -0.01837
Au8 -0.00001 0.00141 -0.00053
Au9 -0.00523 -0.01130 -0.01135
Au10 -0.00682 0.02664 0.00995

Au3 moved by 0.00082 0.01498 0.00000; energy -163484.184720
Zn1 -0.00900 0.00585 -0.01632
Zn2 0.00054 -0.00053 0.00035
Zn3 0.00027 0.00248 -0.00010
Zn4 0.00001 -0.00114 0.00080
Zn5 0.00373 -0.00773 0.00064
Zn6 0.00805 0.00670 0.01103
Ba1 0.00053 -0.00009 0.00015
Ba2 -0.00043 0.00360 -0.00051
Au1 0.00057 0.00023 -0.00028
Au2 0.00306 -0.00063 -0.00374
Au3 0.00569 -0.08625 0.00936
Au4 -0.00014 -0.00088 -0.00299
Au5 -0.00031 0.00072 0.00144
Au6 0.01209 0.02118 -0.01009
Au7 -0.01217 0.01150 -0.01779
Au8 0.00105 0.00124 -0.00011
Au9 0.00668 0.00751 0.01288
Au10 -0.02024 0.03625 0.01527

Au3 moved by -0.00082 -0.01498 0.00000; energy -163484.184581
Zn1 0.00815 -0.00626 0.01685
Zn2 -0.00012 0.00096 -0.00008
Zn3 0.00000 -0.00144 0.00018
Zn4 0.00066 0.00050 -0.00045
Zn5 -0.00340 0.00681 0.00006
Zn6 -0.00795 -0.00710 -0.01281
Ba1 0.00012 0.00024 -0.00034
Ba2 -0.00026 -0.00291 -0.00041
Au1 0.00011 -0.00113 0.00083
Au2 -0.00336 0.00163 0.00494
Au3 -0.00354 0.08596 -0.01182
Au4 -0.00040 0.00022 0.00185
Au5 -0.00004 -0.00155 -0.00186
Au6 -0.01464 -0.02134 0.01176
Au7 0.01335 -0.01189 0.01783
Au8 -0.00105 0.00000 -0.00069
Au9 -0.00648 -0.00663 -0.01146
Au10 0.01886 -0.03606 -0.01439

Au3 moved by 0.00208 0.00252 0.01464; energy -163484.184578
Zn1 0.01363 -0.01612 0.02224
Zn2 0.00105 -0.00065 -0.00049
Zn3 -0.00067 0.00046 0.00107
Zn4 0.00015 -0.00017 0.00126
Zn5 0.01001 -0.00136 -0.00670
Zn6 0.01235 0.01266 0.01219
Ba1 -0.00111 0.00032 0.00282
Ba2 -0.00107 0.00118 -0.00081
Au1 0.00154 -0.00139 0.00111
Au2 -0.01454 -0.00351 0.01511
Au3 -0.03341 -0.00179 -0.09423
Au4 0.00020 -0.00151 0.00208
Au5 -0.00160 0.00280 0.00341
Au6 -0.00395 -0.00381 -0.00123
Au7 0.01578 -0.02247 0.02501
Au8 0.00043 0.00296 -0.00153
Au9 0.01082 0.01683 0.01786
Au10 -0.00960 0.01555 0.00082

Au3 moved by -0.00208 -0.00252 -0.01464; energy -163484.184557
Zn1 -0.01503 0.01665 -0.02224
Zn2 -0.00063 0.00110 0.00077
Zn3 0.00096 0.00058 -0.00102
Zn4 0.00051 -0.00048 -0.00092
Zn5 -0.00932 0.00044 0.00741
Zn6 -0.01275 -0.01368 -0.01411
Ba1 0.00171 -0.00017 -0.00294
Ba2 0.00030 -0.00045 -0.00007
Au1 -0.00086 0.00046 -0.00050
Au2 0.01525 0.00477 -0.01482
Au3 0.03203 0.00163 0.09417
Au4 -0.00074 0.00089 -0.00328
Au5 0.00129 -0.00373 -0.00386
Au6 0.00253 0.00493 0.00213
Au7 -0.01421 0.02107 -0.02455
Au8 -0.00042 -0.00172 0.00072
Au9 -0.01013 -0.01516 -0.01593
Au10 0.00951 -0.01714 -0.00095

Au4 moved by 0.01500 0.00005 -0.00001; energy -163484.184713
Zn1 0.00490 0.00088 -0.01303
Zn2 -0.00518 0.01334 -0.00076
Zn3 0.00583 -0.00758 0.01517
Zn4 0.00351 0.00241 -0.00756
Zn5 0.00054 -0.00093 -0.00023
Zn6 0.00082 0.00070 0.00023
Ba1 0.00455 0.00092 -0.00023
Ba2 -0.00051 0.00065 -0.00069
Au1 -0.00041 -0.00397 -0.00269
Au2 0.01419 -0.00669 0.01939
Au3 -0.00023 0.00031 0.00015
Au4 -0.07416 0.00304 -0.01357
Au5 -0.00446 -0.00286 0.00007
Au6 -0.00160 -0.00016 0.00055
Au7 0.00169 0.00018 -0.00044
Au8 0.05238 0.00050 0.00393
Au9 -0.00227 -0.00004 -0.00114
Au10 0.00039 -0.00068 0.00083

Au4 moved by -0.01500 -0.00005 0.00001; energy -163484.184765
Zn1 -0.00553 -0.00131 0.01469
Zn2 0.00546 -0.01280 0.00098
Zn3 -0.00553 0.00887 -0.01568
Zn4 -0.00283 -0.00297 0.00753
Zn5 -0.00015 0.00003 0.00102
Zn6 -0.00022 -0.00091 -0.00154
Ba1 -0.00392 -0.00096 -0.00009
Ba2 -0.00028 0.00009 -0.00018
Au1 0.00115 0.00311 0.00331
Au2 -0.01393 0.00730 -0.01735
Au3 -0.00026 0.00004 -0.00075
Au4 0.07396 -0.00560 0.01160
Au5 0.00411 0.00241 -0.00061
Au6 0.00011 0.00113 0.00048
Au7 -0.00099 -0.00041 -0.00019
Au8 -0.05289 0.00223 -0.00457
Au9 0.00205 0.00082 0.00214
Au10 -0.00033 -0.00106 -0.00081

Au4 moved by 0.00082 0.01498 0.00000; energy -163484.184448
Zn1 0.00036 -0.00312 0.00329
Zn2 0.00957 0.04639 -0.00398
Zn3 -0.00734 0.00572 -0.01486
Zn4 0.00289 -0.00036 -0.00758
Zn5 -0.00006 -0.00061 0.00097
Zn6 0.00005 -0.00045 -0.00257
Ba1 0.00032 0.00293 0.00132
Ba2 -0.00053 0.00108 -0.00032
Au1 -0.00192 0.00403 0.00419
Au2 -0.00732 0.00039 -0.00683
Au3 -0.00046 -0.00035 -0.00138
Au4 -0.00015 -0.11285 0.03784
Au5 0.00476 0.05495 -0.01519
Au6 -0.00046 0.00009 0.00178
Au7 0.00062 0.00211 -0.00193
Au8 -0.00113 -0.00098 0.00075
Au9 0.00003 0.00247 0.00470
Au10 0.00077 -0.00145 -0.00020

Au4 moved by -0.00082 -0.01498 0.00000; energy -163484.184447
Zn1 -0.00087 0.00262 -0.00228
Zn2 -0.00822 -0.04275 0.00385
Zn3 0.00738 -0.00471 0.01449
Zn4 -0.00213 -0.00034 0.00773
Zn5 0.00047 -0.00028 -0.00016
Zn6 0.00052 0.00020 0.00123
Ba1 0.00028 -0.00288 -0.00164
Ba2 -0.00024 -0.00034 -0.00053
Au1 0.00259 -0.00484 -0.00340
Au2 0.00723 0.00077 0.00798
Au3 -0.00005 0.00071 0.00078
Au4 -0.00143 0.11330 -0.03961
Au5 -0.00499 -0.06000 0.01631
Au6 -0.00102 0.00091 -0.00077
Au7 0.00011 -0.00229 0.00124
Au8 0.00128 0.00204 -0.00149
Au9 -0.00019 -0.00177 -0.00397
Au10 -0.00070 -0.00033 0.00025

Au4 moved by 0.00208 0.00252 0.01464; energy -163484.184761
Zn1 -0.01200 0.00041 0.02103
Zn2 -0.00063 0.00276 -0.00359
Zn3 0.01514 -0.01469 0.02010
Zn4 -0.00701 -0.00507 0.00487
Zn5 0.00145 -0.00090 -0.00043
Zn6 -0.00107 -0.00138 -0.00051
Ba1 0.00108 0.00237 -0.00012
Ba2 -0.00060 0.00069 0.00051
Au1 0.00119 0.00338 0.00124
Au2 0.01863 -0.00740 0.02098
Au3 -0.00074 -0.00226 0.00277
Au4 -0.02216 0.01990 -0.07374
Au5 -0.00086 -0.01261 -0.00153
Au6 -0.00124 0.00027 -0.00081
Au7 0.00098 0.00058 0.00097
Au8 0.00724 0.00086 -0.00915
Au9 -0.00037 0.01440 0.01793
Au10 0.00098 -0.00133 -0.00051

Au4 moved by -0.00208 -0.00252 -0.01464; energy -163484.184752
Zn1 0.01060 -0.00084 -0.01877
Zn2 0.00103 -0.00248 0.00381
Zn3 -0.01571 0.01661 -0.02116
Zn4 0.00801 0.00462 -0.00480
Zn5 -0.00101 -0.00003 0.00120
Zn6 0.00165 0.00113 -0.00083
Ba1 -0.00047 -0.00230 -0.00011
Ba2 -0.00018 0.00005 -0.00139
Au1 -0.00048 -0.00422 -0.00066
Au2 -0.01767 0.00787 -0.01889
Au3 0.00026 0.00257 -0.00328
Au4 0.02171 -0.02027 0.07364
Au5 0.00055 0.01200 0.00095
Au6 -0.00023 0.00070 0.00183
Au7 -0.00026 -0.00080 -0.00160
Au8 -0.00713 0.00037 0.00834
Au9 0.00027 -0.01457 -0.01877
Au10 -0.00092 -0.00043 0.00048

Au5 moved by 0.01500 0.00005 -0.00001; energy -163484.184767
Zn1 0.00017 -0.00061 0.00174
Zn2 -0.00101 -0.00038 0.00074
Zn3 0.00043 0.00088 0.00043
Zn4 0.00024 -0.00019 0.00048
Zn5 0.00015 0.00070 0.00093
Zn6 0.01858 -0.00745 -0.02260
Ba1 0.02112 -0.00099 0.00142
Ba2 0.00014 -0.00084 -0.00030
Au1 0.01412 0.02598 -0.00554
Au2 0.02212 0.02028 0.01544
Au3 -0.00109 0.00008 -0.00164
Au4 -0.00461 0.00480 -0.00158
Au5 -0.07243 -0.04068 0.01038
Au6 -0.00025 0.00053 0.00083
Au7 -0.00006 -0.00064 -0.00095
Au8 0.00207 -0.00105 -0.00136
Au9 -0.00005 0.00010 0.00099
Au10 0.00036 -0.00054 0.00061

Au5 moved by -0.01500 -0.00005 0.00001; energy -163484.184727
Zn1 -0.00062 0.00013 -0.00071
Zn2 0.00137 0.00113 -0.00037
Zn3 -0.00016 0.00016 -0.00040
Zn4 0.00043 -0.00048 -0.00019
Zn5 0.00025 -0.00159 -0.00011
Zn6 -0.01894 0.00739 0.02262
Ba1 -0.02056 0.00117 -0.00236
Ba2 -0.00092 0.00155 -0.00054
Au1 -0.01403 -0.02798 0.00654
Au2 -0.02162 -0.01800 -0.01358
Au3 0.00060 0.00025 0.00103
Au4 0.00402 -0.00584 0.00056
Au5 0.07316 0.03965 -0.01290
Au6 -0.00123 0.00043 0.00018
Au7 0.00077 0.00042 0.00035
Au8 -0.00210 0.00225 0.00055
Au9 -0.00013 0.00059 -0.00008
Au10 -0.00029 -0.00123 -0.00058

Au5 moved by 0.00082 0.01498 0.00000; energy -163484.183927
Zn1 -0.00197 0.00169 0.00205
Zn2 -0.01108 0.06195 0.03327
Zn3 -0.00022 0.00134 -0.00031
Zn4 0.00072 0.00044 0.00040
Zn5 0.00084 0.00017 -0.00005
Zn6 0.00076 -0.00608 -0.00254
Ba1 0.00159 -0.00337 -0.00135
Ba2 -0.00274 0.00342 -0.00495
Au1 0.02805 0.03137 -0.01194
Au2 0.03044 0.02516 0.02207
Au3 -0.00023 0.00130 0.00278
Au4 -0.00344 0.05971 -0.02358
Au5 -0.04381 -0.18221 -0.01570
Au6 -0.00061 0.00072 0.00034
Au7 0.00113 0.00031 0.00119
Au8 0.00027 0.00427 -0.00090
Au9 0.00003 0.00065 -0.00097
Au10 0.00028 -0.00082 0.00020

Au5 moved by -0.00082 -0.01498 0.00000; energy -163484.183900
Zn1 0.00143 -0.00218 -0.00096
Zn2 0.01210 -0.06544 -0.03550
Zn3 0.00048 -0.00029 0.00032
Zn4 -0.00004 -0.00109 -0.00013
Zn5 -0.00043 -0.00107 0.00086
Zn6 -0.00003 0.00583 0.00108
Ba1 -0.00100 0.00348 0.00111
Ba2 0.00203 -0.00278 0.00426
Au1 -0.02906 -0.03379 0.01335
Au2 -0.02911 -0.02305 -0.01992
Au3 -0.00026 -0.00096 -0.00335
Au4 0.00269 -0.05611 0.02079
Au5 0.04316 0.18168 0.01745
Au6 -0.00088 0.00026 0.00068
Au7 -0.00040 -0.00052 -0.00180
Au8 -0.00027 -0.00305 0.00008
Au9 -0.00019 0.00003 0.00184
Au10 -0.00021 -0.00094 -0.00018

Au5 moved by 0.00208 0.00252 0.01464; energy -163484.184753
Zn1 -0.00255 0.00146 0.00113
Zn2 -0.00446 0.03992 0.01700
Zn3 0.00052 0.00044 0.00061
Zn4 0.00027 -0.00068 0.00064
Zn5 0.00091 -0.00052 0.00048
Zn6 -0.01937 0.00216 0.01728
Ba1 0.00464 -0.00116 0.00792
Ba2 0.00189 -0.00488 0.00424
Au1 0.00116 -0.00319 -0.00336
Au2 0.02388 0.02095 0.01248
Au3 -0.00016 0.00195 0.00340
Au4 -0.00097 -0.00536 -0.00302
Au5 -0.00568 -0.05272 -0.06410
Au6 -0.00142 0.00008 0.00008
Au7 0.00018 0.00071 0.00377
Au8 0.00050 0.00176 0.00035
Au9 -0.00008 -0.00020 0.00124
Au10 0.00077 -0.00072 -0.00014

Au5 moved by -0.00208 -0.00252 -0.01464; energy -163484.184759
Zn1 0.00205 -0.00194 -0.00013
Zn2 0.00508 -0.04115 -0.01706
Zn3 -0.00024 0.00059 -0.00059
Zn4 0.00041 0.00002 -0.00038
Zn5 -0.00050 -0.00038 0.00034
Zn6 0.01898 -0.00239 -0.01803
Ba1 -0.00422 0.00134 -0.00833
Ba2 -0.00260 0.00542 -0.00493
Au1 -0.00034 0.00251 0.00387
Au2 -0.02293 -0.01877 -0.01106
Au3 -0.00034 -0.00160 -0.00394
Au4 0.00041 0.00460 0.00199
Au5 0.00506 0.05249 0.06294
Au6 -0.00009 0.00089 0.00098
Au7 0.00054 -0.00093 -0.00439
Au8 -0.00050 -0.00052 -0.00112
Au9 -0.00010 0.00087 -0.00033
Au10 -0.00068 -0.00105 0.00017

Au6 moved by 0.01500 0.00005 -0.00001; energy -163484.184743
Zn1 0.00073 -0.00019 0.00077
Zn2 0.00233 0.00024 -0.00098
Zn3 0.01091 -0.01475 0.01697
Zn4 0.00954 0.01162 -0.01112
Zn5 0.00405 -0.01093 0.00455
Zn6 -0.00157 -0.00061 -0.00004
Ba1 0.00015 0.00042 -0.00012
Ba2 0.00887 -0.00086 -0.00197
Au1 0.00026 0.00005 0.00028
Au2 0.00050 0.00048 0.00074
Au3 0.00798 0.01354 -0.00721
Au4 -0.00115 -0.00001 -0.00102
Au5 0.00032 -0.00031 -0.00099
Au6 -0.06744 0.00275 0.00319
Au7 0.02481 -0.00278 -0.00452
Au8 0.00071 -0.00008 -0.00026
Au9 0.00130 -0.00077 0.00092
Au10 -0.00229 0.00218 0.00079

Au6 moved by -0.01500 -0.00005 0.00001; energy -163484.184841
Zn1 -0.00125 -0.00030 0.00026
Zn2 -0.00189 0.00021 0.00124
Zn3 -0.01049 0.01518 -0.01629
Zn4 -0.00906 -0.01287 0.01197
Zn5 -0.00367 0.01055 -0.00396
Zn6 0.00217 0.00033 -0.00113
Ba1 0.00049 -0.00025 -0.00007
Ba2 -0.00964 0.00134 0.00080
Au1 0.00044 -0.00093 0.00033
Au2 -0.00066 0.00059 0.00030
Au3 -0.00832 -0.01247 0.00627
Au4 0.00058 -0.00065 -0.00012
Au5 -0.00066 -0.00053 0.00055
Au6 0.06665 -0.00229 -0.00357
Au7 -0.02491 0.00311 0.00473
Au8 -0.00070 0.00130 -0.00056
Au9 -0.00147 0.00145 0.00000
Au10 0.00239 -0.00376 -0.00072

Au6 moved by 0.00082 0.01498 0.00000; energy -163484.184479
Zn1 -0.00040 0.00113 0.00033
Zn2 0.00037 -0.00052 -0.00012
Zn3 -0.01650 0.01159 -0.01859
Zn4 0.01604 0.01037 -0.01582
Zn5 -0.01630 0.02595 -0.00629
Zn6 -0.00115 0.00191 -0.01714
Ba1 0.00056 0.00397 0.00378
Ba2 -0.00008 0.00168 0.00407
Au1 0.00062 -0.00027 0.00116
Au2 -0.00019 0.00183 0.00111
Au3 0.02144 0.02158 -0.01188
Au4 -0.00097 -0.00070 -0.00065
Au5 -0.00008 -0.00019 -0.00072
Au6 -0.00145 -0.11342 0.05018
Au7 -0.00174 -0.00391 0.00372
Au8 0.00066 0.00064 -0.00152
Au9 -0.00080 0.00213 -0.00046
Au10 -0.00004 0.03623 0.00883

Au6 moved by -0.00082 -0.01498 0.00000; energy -163484.184396
Zn1 -0.00012 -0.00160 0.00067
Zn2 0.00006 0.00096 0.00036
Zn3 0.01735 -0.01076 0.01934
Zn4 -0.01602 -0.01139 0.01686
Zn5 0.01565 -0.02531 0.00654
Zn6 0.00171 -0.00220 0.01553
Ba1 0.00009 -0.00369 -0.00381
Ba2 -0.00071 -0.00100 -0.00508
Au1 0.00007 -0.00061 -0.00052
Au2 0.00001 -0.00076 -0.00005
Au3 -0.02079 -0.02009 0.01063
Au4 0.00042 0.00001 -0.00047
Au5 -0.00023 -0.00065 0.00028
Au6 0.00004 0.11547 -0.04894
Au7 0.00249 0.00353 -0.00435
Au8 -0.00065 0.00061 0.00074
Au9 0.00060 -0.00145 0.00139
Au10 0.00003 -0.04105 -0.00912

Au6 moved by 0.00208 0.00252 0.01464; energy -163484.184780
Zn1 0.00035 -0.00046 0.00130
Zn2 0.00030 -0.00036 0.00112
Zn3 0.01610 -0.01522 0.01981
Zn4 -0.00706 -0.00880 0.00699
Zn5 0.00348 -0.00593 0.00053
Zn6 0.00323 -0.00882 0.02987
Ba1 0.00022 0.00479 0.00468
Ba2 -0.00099 0.00376 0.00364
Au1 0.00002 0.00117 0.00432
Au2 -0.00003 -0.00034 0.00242
Au3 -0.00570 -0.00477 -0.00151
Au4 -0.00048 0.00089 -0.00218
Au5 0.00024 -0.00055 -0.00088
Au6 -0.00668 0.02993 -0.07317
Au7 -0.00148 0.00289 -0.00011
Au8 -0.00036 -0.00158 0.00301
Au9 -0.00068 0.00213 0.00090
Au10 -0.00044 0.00128 -0.00072

Au6 moved by -0.00208 -0.00252 -0.01464; energy -163484.184783
Zn1 -0.00086 -0.00003 -0.00028
Zn2 0.00012 0.00079 -0.00081
Zn3 -0.01504 0.01530 -0.01905
Zn4 0.00747 0.00782 -0.00659
Zn5 -0.00305 0.00504 0.00034
Zn6 -0.00271 0.00963 -0.03353
Ba1 0.00044 -0.00441 -0.00469
Ba2 0.00017 -0.00313 -0.00459
Au1 0.00069 -0.00210 -0.00371
Au2 -0.00015 0.00141 -0.00140
Au3 0.00517 0.00510 0.00102
Au4 -0.00008 -0.00156 0.00105
Au5 -0.00056 -0.00028 0.00041
Au6 0.00477 -0.02884 0.07539
Au7 0.00226 -0.00307 -0.00065
Au8 0.00036 0.00281 -0.00373
Au9 0.00050 -0.00142 -0.00002
Au10 0.00051 -0.00306 0.00083

Au7 moved by 0.01500 0.00005 -0.00001; energy -163484.184861
Zn1 -0.00069 0.00009 0.00129
Zn2 -0.00003 -0.00179 0.00624
Zn3 0.00603 0.00879 -0.00505
Zn4 0.00583 -0.01460 0.00469
Zn5 0.00602 0.00686 -0.00689
Zn6 0.00201 -0.00020 -0.00157
Ba1 0.01013 -0.00216 -0.00321
Ba2 -0.00043 0.00085 -0.00050
Au1 0.00081 -0.00048 0.00003
Au2 0.00021 0.00018 0.00072
Au3 0.00736 -0.01275 0.01588
Au4 0.00107 -0.00013 -0.00016
Au5 -0.00059 0.00036 -0.00048
Au6 0.02452 -0.00329 -0.00474
Au7 -0.06444 0.01891 -0.00721
Au8 0.00090 -0.00019 -0.00049
Au9 -0.00003 0.00203 0.00114
Au10 0.00132 -0.00249 0.00031

Au7 moved by -0.01500 -0.00005 0.00001; energy -163484.184760
Zn1 0.00018 -0.00057 -0.00028
Zn2 0.00034 0.00228 -0.00611
Zn3 -0.00598 -0.00837 0.00534
Zn4 -0.00508 0.01334 -0.00421
Zn5 -0.00549 -0.00738 0.00731
Zn6 -0.00143 -0.00003 0.00023
Ba1 -0.00954 0.00259 0.00328
Ba2 -0.00034 -0.00013 -0.00041
Au1 -0.00012 -0.00042 0.00059
Au2 -0.00039 0.00087 0.00035
Au3 -0.00791 0.01355 -0.01704
Au4 -0.00161 -0.00052 -0.00098
Au5 0.00025 -0.00121 0.00005
Au6 -0.02520 0.00371 0.00495
Au7 0.06460 -0.01843 0.00781
Au8 -0.00090 0.00141 -0.00031
Au9 -0.00015 -0.00139 -0.00027
Au10 -0.00124 0.00071 -0.00029

Au7 moved by 0.00082 0.01498 0.00000; energy -163484.184638
Zn1 -0.00098 -0.00057 -0.00030
Zn2 -0.00208 0.00329 -0.01705
Zn3 0.01323 0.01615 -0.00579
Zn4 -0.01517 0.02677 -0.00612
Zn5 0.01075 0.00599 -0.00972
Zn6 0.00032 -0.00041 -0.00113
Ba1 -0.00239 0.00106 0.00410
Ba2 -0.00025 0.00385 0.00315
Au1 0.00058 -0.00041 0.00042
Au2 0.00051 0.00015 -0.00004
Au3 -0.01663 0.01214 -0.02184
Au4 0.00008 0.00185 -0.00023
Au5 -0.00072 0.00007 0.00058
Au6 -0.00235 -0.00319 0.00432
Au7 0.01573 -0.09219 0.04603
Au8 -0.00038 0.00174 -0.00040
Au9 0.00085 0.02321 0.00522
Au10 -0.00109 0.00051 -0.00119

Au7 moved by -0.00082 -0.01498 0.00000; energy -163484.184580
Zn1 0.00045 0.00010 0.00130
Zn2 0.00257 -0.00275 0.01759
Zn3 -0.01394 -0.01622 0.00625
Zn4 0.01703 -0.02914 0.00689
Zn5 -0.00993 -0.00667 0.01000
Zn6 0.00027 0.00019 -0.00019
Ba1 0.00299 -0.00085 -0.00420
Ba2 -0.00053 -0.00321 -0.00421
Au1 0.00010 -0.00048 0.00018
Au2 -0.00069 0.00089 0.00109
Au3 0.01564 -0.01161 0.02051
Au4 -0.00064 -0.00254 -0.00086
Au5 0.00038 -0.00092 -0.00106
Au6 0.00079 0.00431 -0.00331
Au7 -0.01516 0.09239 -0.04653
Au8 0.00039 -0.00053 -0.00039
Au9 -0.00093 -0.02067 -0.00425
Au10 0.00119 -0.00229 0.00119

Au7 moved by 0.00208 0.00252 0.01464; energy -163484.184762
Zn1 -0.00024 0.00023 0.00030
Zn2 0.00478 -0.01106 0.03636
Zn3 -0.00198 -0.00014 0.00000
Zn4 0.00396 -0.00669 -0.00006
Zn5 -0.00563 -0.00648 0.00560
Zn6 0.00068 -0.00054 0.00020
Ba1 -0.00134 0.00324 0.00367
Ba2 -0.00016 0.00515 0.00365
Au1 0.00092 -0.00089 0.00078
Au2 -0.00014 -0.00068 0.00175
Au3 0.01559 -0.01736 0.02312
Au4 -0.00017 -0.00149 0.00110
Au5 -0.00098 0.00129 0.00379
Au6 -0.00235 0.00356 0.00078
Au7 -0.01273 0.03236 -0.08361
Au8 0.00012 -0.00055 0.00121
Au9 0.00004 -0.00084 0.00105
Au10 -0.00036 0.00088 0.00032

Au7 moved by -0.00208 -0.00252 -0.01464; energy -163484.184669
Zn1 -0.00029 -0.00070 0.00069
Zn2 -0.00399 0.01034 -0.03343
Zn3 0.00228 0.00121 0.00001
Zn4 -0.00333 0.00609 0.00024
Zn5 0.00626 0.00583 -0.00494
Zn6 -0.00008 0.00033 -0.00158
Ba1 0.00199 -0.00297 -0.00384
Ba2 -0.00062 -0.00463 -0.00473
Au1 -0.00024 -0.00002 -0.00014
Au2 -0.00003 0.00175 -0.00074
Au3 -0.01696 0.01887 -0.02481
Au4 -0.00040 0.00080 -0.00225
Au5 0.00060 -0.00207 -0.00425
Au6 0.00079 -0.00266 0.00037
Au7 0.01388 -0.03279 0.08186
Au8 -0.00009 0.00177 -0.00198
Au9 -0.00019 0.00154 -0.00019
Au10 0.00043 -0.00269 -0.00029

Au8 moved by 0.01500 0.00005 -0.00001; energy -163484.184361
Zn1 0.00428 -0.00570 0.01294
Zn2 0.02629 -0.01987 0.00278
Zn3 0.00974 0.00336 -0.01854
Zn4 0.00974 -0.00173 0.02692
Zn5 0.00043 -0.00042 0.00017
Zn6 0.00043 -0.00023 -0.00049
Ba1 -0.00035 0.00066 -0.00042
Ba2 -0.00057 -0.00022 -0.00063
Au1 0.01745 0.02838 0.02207
Au2 0.00219 0.00778 -0.00989
Au3 -0.00024 0.00123 -0.00002
Au4 0.05264 -0.00523 -0.00003
Au5 0.00193 -0.00026 -0.00002
Au6 -0.00004 0.00111 -0.00007
Au7 0.00126 -0.00055 -0.00027
Au8 -0.12695 -0.00736 -0.03401
Au9 0.00118 0.00002 -0.00024
Au10 0.00061 -0.00098 -0.00025

Au8 moved by -0.01500 -0.00005 0.00001; energy -163484.184321
Zn1 -0.00470 0.00509 -0.01143
Zn2 -0.02730 0.02181 -0.00289
Zn3 -0.00916 -0.00224 0.01762
Zn4 -0.00912 0.00115 -0.02755
Zn5 -0.00003 -0.00048 0.00062
Zn6 0.00015 0.00001 -0.00082
Ba1 0.00099 -0.00057 0.00016
Ba2 -0.00022 0.00097 -0.00021
Au1 -0.01641 -0.02830 -0.02055
Au2 -0.00226 -0.00691 0.01114
Au3 -0.00026 -0.00088 -0.00054
Au4 -0.05265 0.00295 -0.00120
Au5 -0.00223 -0.00060 -0.00040
Au6 -0.00144 -0.00012 0.00110
Au7 -0.00054 0.00031 -0.00037
Au8 0.12703 0.00792 0.03391
Au9 -0.00132 0.00066 0.00111
Au10 -0.00054 -0.00078 0.00031

Au8 moved by 0.00082 0.01498 0.00000; energy -163484.184882
Zn1 -0.00392 -0.00066 -0.00522
Zn2 -0.01122 0.01180 -0.00125
Zn3 0.00367 0.00130 -0.00289
Zn4 -0.00019 -0.00222 0.00091
Zn5 0.00108 0.00023 -0.00016
Zn6 0.00069 0.00138 -0.00128
Ba1 0.00036 0.00595 0.00295
Ba2 0.00009 0.00040 0.00040
Au1 0.01918 0.02430 0.02002
Au2 0.00712 0.01156 -0.01432
Au3 -0.00102 0.00089 0.00212
Au4 0.00167 -0.00193 0.00007
Au5 -0.00171 0.00333 0.00056
Au6 -0.00139 0.00057 -0.00168
Au7 -0.00040 0.00105 -0.00160
Au8 -0.01440 -0.05881 -0.00272
Au9 0.00065 0.00133 0.00251
Au10 -0.00027 -0.00049 0.00158

Au8 moved by -0.00082 -0.01498 0.00000; energy -163484.184808
Zn1 0.00349 0.00027 0.00629
Zn2 0.01085 -0.01104 0.00135
Zn3 -0.00346 -0.00035 0.00301
Zn4 0.00099 0.00159 -0.00040
Zn5 -0.00067 -0.00113 0.00097
Zn6 -0.00008 -0.00159 -0.00002
Ba1 0.00028 -0.00606 -0.00334
Ba2 -0.00088 0.00033 -0.00120
Au1 -0.01733 -0.02426 -0.01818
Au2 -0.00770 -0.01108 0.01623
Au3 0.00055 -0.00055 -0.00269
Au4 -0.00236 0.00144 -0.00125
Au5 0.00138 -0.00418 -0.00098
Au6 -0.00008 0.00040 0.00269
Au7 0.00111 -0.00127 0.00095
Au8 0.01437 0.05940 -0.00024
Au9 -0.00080 -0.00065 -0.00162
Au10 0.00033 -0.00126 -0.00156

Au8 moved by 0.00208 0.00252 0.01464; energy -163484.184377
Zn1 0.01067 -0.00848 0.01778
Zn2 0.00848 -0.00554 -0.00062
Zn3 -0.01365 -0.00219 0.01918
Zn4 0.02296 -0.00036 0.04287
Zn5 0.00002 -0.00118 0.00138
Zn6 0.00192 -0.00135 0.00004
Ba1 0.00017 0.00306 0.00115
Ba2 -0.00093 0.00175 0.00072
Au1 0.02236 0.03557 0.02076
Au2 -0.00892 -0.01111 0.01313
Au3 -0.00025 0.00072 -0.00103
Au4 0.01102 -0.00026 -0.00988
Au5 -0.00108 -0.00019 0.00088
Au6 -0.00060 -0.00052 0.00358
Au7 0.00025 0.00003 0.00108
Au8 -0.05250 -0.01025 -0.11613
Au9 0.00025 0.00115 0.00200
Au10 -0.00016 -0.00083 0.00313

Au8 moved by -0.00208 -0.00252 -0.01464; energy -163484.184370
Zn1 -0.01047 0.00754 -0.01578
Zn2 -0.00809 0.00597 0.00098
Zn3 0.01500 0.00342 -0.02020
Zn4 -0.02427 -0.00011 -0.04563
Zn5 0.00039 0.00028 -0.00059
Zn6 -0.00133 0.00111 -0.00134
Ba1 0.00048 -0.00299 -0.00139
Ba2 0.00010 -0.00098 -0.00153
Au1 -0.02021 -0.03468 -0.01915
Au2 0.00837 0.01161 -0.01174
Au3 -0.00024 -0.00035 0.00047
Au4 -0.01160 -0.00037 0.00872
Au5 0.00076 -0.00064 -0.00131
Au6 -0.00088 0.00152 -0.00261
Au7 0.00045 -0.00026 -0.00172
Au8 0.05170 0.01037 0.11709
Au9 -0.00042 -0.00049 -0.00112
Au10 0.00025 -0.00098 -0.00315

Au9 moved by 0.01500 0.00005 -0.00001; energy -163484.184784
Zn1 0.00065 0.00069 0.00077
Zn2 0.00109 0.00018 0.00031
Zn3 0.00525 -0.01045 -0.00308
Zn4 0.01193 0.01860 0.00645
Zn5 0.01107 -0.01650 -0.01785
Zn6 -0.00096 -0.00018 -0.00023
Ba1 0.01436 0.00021 0.00021
Ba2 -0.00099 0.00020 -0.00026
Au1 0.00079 -0.00047 0.00055
Au2 0.00031 0.00029 0.00083
Au3 0.00492 0.00633 0.00846
Au4 -0.00242 -0.00011 -0.00065
Au5 -0.00012 -0.00031 -0.00023
Au6 0.00066 -0.00028 -0.00016
Au7 0.00044 0.00086 -0.00040
Au8 0.00124 0.00128 -0.00033
Au9 -0.06358 -0.00058 0.00771
Au10 0.01538 0.00024 -0.00210

Au9 moved by -0.01500 -0.00005 0.00001; energy -163484.184854
Zn1 -0.00116 -0.00117 0.00026
Zn2 -0.00067 0.00026 -0.00007
Zn3 -0.00506 0.01202 0.00333
Zn4 -0.01089 -0.01826 -0.00585
Zn5 -0.01046 0.01497 0.01791
Zn6 0.00155 -0.00008 -0.00112
Ba1 -0.01369 -0.00039 -0.00004
Ba2 0.00021 0.00055 -0.00064
Au1 -0.00010 -0.00042 0.00005
Au2 -0.00047 0.00077 0.00024
Au3 -0.00548 -0.00631 -0.00942
Au4 0.00190 -0.00058 -0.00062
Au5 -0.00020 -0.00052 -0.00020
Au6 -0.00211 0.00126 0.00117
Au7 0.00031 -0.00106 -0.00028
Au8 -0.00125 -0.00004 -0.00044
Au9 0.06295 0.00068 -0.00591
Au10 -0.01536 -0.00169 0.00164

Au9 moved by 0.00082 0.01498 0.00000; energy -163484.184512
Zn1 0.00012 0.00013 0.00033
Zn2 0.00018 0.00234 -0.00071
Zn3 -0.01672 0.02444 0.00586
Zn4 0.02407 0.03021 0.00816
Zn5 -0.01778 0.01209 0.02059
Zn6 0.00023 -0.00050 -0.00046
Ba1 0.00189 0.00109 -0.00452
Ba2 -0.00034 0.00319 -0.00412
Au1 0.00061 -0.00057 0.00080
Au2 -0.00036 0.00095 0.00034
Au3 0.01160 0.00683 0.01346
Au4 -0.00083 0.00182 0.01409
Au5 -0.00042 -0.00009 -0.00080
Au6 -0.00178 0.00231 0.00211
Au7 0.00194 0.02087 -0.00548
Au8 -0.00024 0.00167 0.00031
Au9 -0.00414 -0.10342 -0.04695
Au10 0.00198 -0.00337 -0.00301

Au9 moved by -0.00082 -0.01498 0.00000; energy -163484.184524
Zn1 -0.00065 -0.00061 0.00070
Zn2 0.00025 -0.00189 0.00101
Zn3 0.01595 -0.02205 -0.00531
Zn4 -0.02183 -0.02910 -0.00730
Zn5 0.01882 -0.01320 -0.02062
Zn6 0.00036 0.00024 -0.00091
Ba1 -0.00131 -0.00099 0.00443
Ba2 -0.00043 -0.00235 0.00306
Au1 0.00008 -0.00033 -0.00019
Au2 0.00018 0.00009 0.00073
Au3 -0.01249 -0.00671 -0.01467
Au4 0.00026 -0.00249 -0.01491
Au5 0.00008 -0.00074 0.00034
Au6 0.00030 -0.00132 -0.00113
Au7 -0.00133 -0.02293 0.00496
Au8 0.00026 -0.00042 -0.00111
Au9 0.00339 0.10326 0.04790
Au10 -0.00190 0.00152 0.00302

Au9 moved by 0.00208 0.00252 0.01464; energy -163484.184613
Zn1 0.00099 -0.00015 0.00126
Zn2 0.00084 0.00185 0.00069
Zn3 -0.00779 0.01166 0.00077
Zn4 0.01461 0.01680 0.00200
Zn5 -0.02256 0.02005 0.02589
Zn6 -0.00049 -0.00094 -0.00090
Ba1 0.00256 -0.00514 0.00369
Ba2 -0.00075 -0.00404 0.00353
Au1 0.00164 -0.00059 0.00011
Au2 -0.00013 0.00164 0.00349
Au3 0.01371 0.01291 0.01601
Au4 -0.00233 0.00477 0.02056
Au5 0.00033 -0.00177 0.00064
Au6 -0.00028 -0.00023 0.00126
Au7 0.00132 0.00824 -0.00145
Au8 -0.00054 0.00294 0.00104
Au9 -0.00232 -0.06354 -0.07710
Au10 0.00118 -0.00446 -0.00147

Au9 moved by -0.00208 -0.00252 -0.01464; energy -163484.184669
Zn1 -0.00151 -0.00033 -0.00024
Zn2 -0.00040 -0.00139 -0.00044
Zn3 0.00792 -0.01040 -0.00080
Zn4 -0.01360 -0.01701 -0.00187
Zn5 0.02416 -0.02201 -0.02606
Zn6 0.00107 0.00069 -0.00047
Ba1 -0.00183 0.00516 -0.00386
Ba2 -0.00004 0.00496 -0.00458
Au1 -0.00093 -0.00031 0.00050
Au2 -0.00003 -0.00062 -0.00247
Au3 -0.01511 -0.01353 -0.01762
Au4 0.00163 -0.00469 -0.01997
Au5 -0.00066 0.00090 -0.00107
Au6 -0.00120 0.00122 -0.00023
Au7 -0.00059 -0.00854 0.00085
Au8 0.00055 -0.00169 -0.00181
Au9 0.00181 0.06480 0.07856
Au10 -0.00123 0.00280 0.00159

Au10 moved by 0.01500 0.00005 -0.00001; energy -163484.184880
Zn1 -0.00061 -0.00001 0.00006
Zn2 -0.00038 0.00046 0.00037
Zn3 0.00364 0.00395 0.00485
Zn4 0.01170 -0.01474 -0.01819
Zn5 0.00663 0.00930 0.00461
Zn6 0.00092 -0.00037 -0.00072
Ba1 -0.00047 -0.00013 0.00059
Ba2 0.01575 -0.00035 0.00079
Au1 0.00085 -0.00021 0.00061
Au2 0.00146 0.00096 0.00111
Au3 0.00659 -0.02001 -0.00771
Au4 0.00007 0.00039 0.00023
Au5 0.00016 -0.00020 0.00045
Au6 -0.00308 0.00062 0.00034
Au7 0.00162 -0.00132 -0.00069
Au8 0.00058 0.00028 -0.00065
Au9 0.01531 0.00129 -0.00046
Au10 -0.06074 0.02010 0.01441

Au10 moved by -0.01500 -0.00005 0.00001; energy -163484.184793
Zn1 0.00010 -0.00048 0.00095
Zn2 0.00079 -0.00001 -0.00010
Zn3 -0.00328 -0.00267 -0.00453
Zn4 -0.01123 0.01471 0.01927
Zn5 -0.00646 -0.01092 -0.00402
Zn6 -0.00034 0.00015 -0.00059
Ba1 0.00112 0.00026 -0.00076
Ba2 -0.01661 0.00147 -0.00210
Au1 -0.00017 -0.00070 -0.00001
Au2 -0.00163 0.00007 -0.00007
Au3 -0.00706 0.01964 0.00687
Au4 -0.00065 -0.00105 -0.00136
Au5 -0.00049 -0.00065 -0.00086
Au6 0.00158 0.00018 0.00071
Au7 -0.00094 0.00109 0.00006
Au8 -0.00057 0.00094 -0.00018
Au9 -0.01542 -0.00091 0.00184
Au10 0.06125 -0.02113 -0.01511

Au10 moved by 0.00082 0.01498 0.00000; energy -163484.184422
Zn1 0.00049 0.00065 0.00785
Zn2 0.00006 0.00016 0.00038
Zn3 0.00827 0.00428 0.00813
Zn4 -0.01772 0.00974 0.02181
Zn5 0.01623 0.01940 0.00456
Zn6 0.00093 0.00223 -0.00139
Ba1 0.00063 0.00267 -0.00313
Ba2 -0.00189 0.00292 -0.00636
Au1 -0.00001 -0.00030 0.00098
Au2 -0.00082 0.00124 0.00173
Au3 -0.02632 0.03573 0.01300
Au4 -0.00007 -0.00086 -0.00091
Au5 0.00019 -0.00036 -0.00006
Au6 0.00204 0.04052 -0.00425
Au7 -0.00118 0.00132 0.00148
Au8 -0.00006 0.00099 -0.00040
Au9 0.00171 -0.00205 -0.00303
Au10 0.01751 -0.11828 -0.04042

Au10 moved by -0.00082 -0.01498 0.00000; energy -163484.184422
Zn1 -0.00099 -0.00113 -0.00704
Zn2 0.00034 0.00030 -0.00010
Zn3 -0.00771 -0.00312 -0.00770
Zn4 0.01789 -0.01033 -0.02084
Zn5 -0.01698 -0.02162 -0.00412
Zn6 -0.00036 -0.00247 0.00001
Ba1 0.00000 -0.00259 0.00307
Ba2 0.00116 -0.00217 0.00533
Au1 0.00072 -0.00062 -0.00034
Au2 0.00064 -0.00023 -0.00070
Au3 0.02739 -0.03738 -0.01444
Au4 -0.00049 0.00020 -0.00021
Au5 -0.00054 -0.00047 -0.00035
Au6 -0.00338 -0.03646 0.00538
Au7 0.00189 -0.00153 -0.00207
Au8 0.00008 0.00025 -0.00041
Au9 -0.00190 0.00284 0.00393
Au10 -0.01775 0.11656 0.04059

Au10 moved by 0.00208 0.00252 0.01464; energy -163484.184885
Zn1 0.00086 -0.00008 0.00789
Zn2 0.00029 -0.00060 -0.00065
Zn3 0.00921 0.00602 0.00966
Zn4 -0.02182 0.01807 0.02737
Zn5 0.00904 0.00911 0.00208
Zn6 0.00093 0.00130 0.00004
Ba1 0.00007 -0.00300 0.00284
Ba2 0.00197 -0.00401 0.00286
Au1 0.00089 -0.00199 0.00133
Au2 -0.00002 0.00207 0.00288
Au3 -0.01338 0.01857 0.00082
Au4 0.00060 -0.00059 -0.00107
Au5 0.00051 -0.00022 -0.00037
Au6 0.00011 0.01577 -0.00275
Au7 0.00056 -0.00121 0.00040
Au8 -0.00021 0.00220 0.00252
Au9 0.00047 -0.00281 -0.00112
Au10 0.00993 -0.05859 -0.05471

Au10 moved by -0.00208 -0.00252 -0.01464; energy -163484.184785
Zn1 -0.00134 -0.00078 -0.00780
Zn2 0.00011 0.00103 0.00092
Zn3 -0.00835 -0.00444 -0.00901
Zn4 0.02126 -0.01768 -0.02595
Zn5 -0.00883 -0.01028 -0.00118
Zn6 -0.00035 -0.00154 -0.00137
Ba1 0.00057 0.00298 -0.00291
Ba2 -0.00287 0.00485 -0.00376
Au1 -0.00018 0.00114 -0.00072
Au2 -0.00017 -0.00105 -0.00185
Au3 0.01314 -0.01859 -0.00124
Au4 -0.00117 -0.00007 -0.00003
Au5 -0.00086 -0.00061 -0.00006
Au6 -0.00161 -0.01467 0.00368
Au7 0.00014 0.00098 -0.00103
Au8 0.00021 -0.00095 -0.00324
Au9 -0.00048 0.00342 0.00190
Au10 -0.00921 0.05626 0.05366
```

The force constants are Φ(iα, jβ) = −ΔF(jβ)/Δu(iα), with the forces at rest taken off. In the first cell the force on Zn1 changes by -0.05371 eV/Å along its shift, so its spring that way is 0.05371/0.015 = 3.580 eV/Å² from this one sense. The two senses are averaged, and symmetry supplies the other atoms.

An exact Φ is symmetric, and each row sums to zero over the atoms, since moving the whole crystal costs nothing. The raw one is asymmetric by 0.00023 eV/Å² in root mean square and 0.0023 at most, and its sums miss zero by up to 6.8e-05. Both faults were taken out. That repair, weighted by the masses and applied to a mode's eigenvector, measures the mode's noise, which is taken as no less than the root-mean-square asymmetry divided by the mode's mean mass, weighted by the squared displacements. For the lowest mode its size is 5.63e-06 eV/Å²/amu, which is worth 521.47 × √5.63e-06 = 1.2 cm⁻¹. A mode whose frequency is under its own noise can't be told from zero.

Each site's own block of Φ gives the springs that hold it when all other atoms stand still, and the frequencies at which it would rattle alone:

| Site | Atoms | Principal springs (eV/Å²) | Lone frequencies (cm⁻¹) |
| --- | --- | --- | --- |
| Zn1 | 1 | 2.21 4.32 8.14 | 96 134 184 |
| Zn2 | 1 | 2.85 5.24 10.43 | 109 148 208 |
| Zn3 | 1 | 3.12 4.71 7.66 | 114 140 179 |
| Zn4 | 1 | 5.23 5.67 8.11 | 147 154 184 |
| Zn5 | 1 | 3.92 4.95 7.99 | 128 143 182 |
| Zn6 | 1 | 3.87 5.15 10.07 | 127 146 205 |
| Ba1 | 1 | 2.12 3.27 3.95 | 65 80 88 |
| Ba2 | 1 | 1.83 3.61 4.84 | 60 85 98 |
| Au1 | 1 | 3.09 4.29 12.51 | 65 77 131 |
| Au2 | 1 | 3.44 6.37 9.96 | 69 94 117 |
| Au3 | 1 | 5.24 5.74 8.73 | 85 89 110 |
| Au4 | 1 | 3.42 5.02 9.44 | 69 83 114 |
| Au5 | 1 | 2.98 5.17 12.95 | 64 84 134 |
| Au6 | 1 | 3.16 4.53 10.11 | 66 79 118 |
| Au7 | 1 | 2.83 4.22 9.60 | 63 76 115 |
| Au8 | 1 | 3.84 5.82 10.38 | 73 90 120 |
| Au9 | 1 | 2.43 4.29 9.23 | 58 77 113 |
| Au10 | 1 | 2.01 3.62 9.72 | 53 71 116 |

### The modes

Dividing Φ by the square roots of the two masses gives the dynamical matrix, whose eigenvalues are the squared frequencies. Three are the crystal's rigid translations, which leaves 51 optical modes. The matrix was first split by the point group's representations, so that each mode has a label however close two frequencies lie. By symmetry the optical modes are 51A, allowed in both Raman and infrared spectra.

For the highest mode the eigenvalue is 0.2046 eV/Å²/amu, and 521.47 × √0.2046 = 235.9 cm⁻¹. The number of atoms that take part is the inverse of the sum of the squares of their shares of the kinetic energy.

| Mode | cm⁻¹ | THz | Symmetry | Allowed in | Atoms taking part | Kinetic energy and motion |
| --- | --- | --- | --- | --- | --- | --- |
| 1 | 32.1 | 0.96 | A | Raman and infrared | 5.2 | Au 82%, Zn 16% |
| 2 | 34.6 | 1.04 | A | Raman and infrared | 8.7 | Au 85% |
| 3 | 38.5 | 1.15 | A | Raman and infrared | 6.1 | Au 88% |
| 4 | 42.3 | 1.27 | A | Raman and infrared | 10.3 | Au 86% |
| 5 | 43.2 | 1.30 | A | Raman and infrared | 9.8 | Au 81% |
| 6 | 45.8 | 1.37 | A | Raman and infrared | 8.4 | Au 79% |
| 7 | 49.2 | 1.48 | A | Raman and infrared | 9.3 | Au 83% |
| 8 | 51.1 | 1.53 | A | Raman and infrared | 8.8 | Au 82% |
| 9 | 52.9 | 1.59 | A | Raman and infrared | 7.0 | Au 90% |
| 10 | 54.6 | 1.64 | A | Raman and infrared | 8.5 | Au 78% |
| 11 | 56.4 | 1.69 | A | Raman and infrared | 5.6 | Au 90% |
| 12 | 60.6 | 1.82 | A | Raman and infrared | 3.6 | Au 76% |
| 13 | 61.2 | 1.84 | A | Raman and infrared | 6.5 | Au 68%, Ba 29% |
| 14 | 64.5 | 1.93 | A | Raman and infrared | 9.8 | Au 74% |
| 15 | 66.4 | 1.99 | A | Raman and infrared | 7.4 | Au 74%, Ba 23% |
| 16 | 69.6 | 2.09 | A | Raman and infrared | 8.6 | Au 63%, Ba 25% |
| 17 | 72.5 | 2.17 | A | Raman and infrared | 8.3 | Au 61%, Ba 28% |
| 18 | 73.0 | 2.19 | A | Raman and infrared | 6.9 | Au 66%, Ba 28% |
| 19 | 75.3 | 2.26 | A | Raman and infrared | 7.9 | Au 75%, Zn 17% |
| 20 | 77.0 | 2.31 | A | Raman and infrared | 7.8 | Au 65%, Ba 21% |
| 21 | 82.5 | 2.47 | A | Raman and infrared | 2.4 | Ba 65%, Au 27% |
| 22 | 84.0 | 2.52 | A | Raman and infrared | 9.9 | Au 73%, Zn 17% |
| 23 | 87.2 | 2.62 | A | Raman and infrared | 7.8 | Au 50%, Ba 35%, Zn 15% |
| 24 | 89.8 | 2.69 | A | Raman and infrared | 7.0 | Au 55%, Ba 34% |
| 25 | 92.8 | 2.78 | A | Raman and infrared | 8.2 | Au 55%, Ba 34% |
| 26 | 94.7 | 2.84 | A | Raman and infrared | 9.0 | Au 66%, Zn 24% |
| 27 | 98.5 | 2.95 | A | Raman and infrared | 9.4 | Au 60%, Ba 23%, Zn 18% |
| 28 | 101.8 | 3.05 | A | Raman and infrared | 9.9 | Au 51%, Zn 26%, Ba 23% |
| 29 | 103.3 | 3.10 | A | Raman and infrared | 7.4 | Au 58%, Ba 28% |
| 30 | 105.5 | 3.16 | A | Raman and infrared | 10.4 | Au 56%, Zn 30% |
| 31 | 109.8 | 3.29 | A | Raman and infrared | 7.6 | Au 69%, Zn 29% |
| 32 | 115.2 | 3.45 | A | Raman and infrared | 9.2 | Au 47%, Zn 41% |
| 33 | 117.7 | 3.53 | A | Raman and infrared | 8.7 | Zn 52%, Au 45% |
| 34 | 119.6 | 3.59 | A | Raman and infrared | 7.2 | Zn 67%, Au 31% |
| 35 | 124.0 | 3.72 | A | Raman and infrared | 8.9 | Zn 51%, Au 48% |
| 36 | 133.2 | 3.99 | A | Raman and infrared | 7.6 | Zn 79%, Au 21% |
| 37 | 137.1 | 4.11 | A | Raman and infrared | 10.3 | Au 59%, Zn 40% |
| 38 | 140.9 | 4.23 | A | Raman and infrared | 5.5 | Zn 68%, Au 30% |
| 39 | 145.3 | 4.36 | A | Raman and infrared | 8.9 | Zn 64%, Au 35% |
| 40 | 150.1 | 4.50 | A | Raman and infrared | 6.0 | Zn 63%, Au 37% |
| 41 | 152.8 | 4.58 | A | Raman and infrared | 7.4 | Zn 75%, Au 24% |
| 42 | 156.1 | 4.68 | A | Raman and infrared | 8.2 | Zn 64%, Au 36% |
| 43 | 166.0 | 4.98 | A | Raman and infrared | 4.7 | Zn 77%, Au 23% |
| 44 | 175.7 | 5.27 | A | Raman and infrared | 5.5 | Zn 62%, Au 37% |
| 45 | 182.5 | 5.47 | A | Raman and infrared | 7.1 | Zn 75%, Au 25% |
| 46 | 183.4 | 5.50 | A | Raman and infrared | 6.6 | Zn 78%, Au 21% |
| 47 | 186.7 | 5.60 | A | Raman and infrared | 3.3 | Zn 81%, Au 19% |
| 48 | 202.1 | 6.06 | A | Raman and infrared | 2.4 | Zn 75%, Au 25% |
| 49 | 203.5 | 6.10 | A | Raman and infrared | 3.8 | Zn 77%, Au 23% |
| 50 | 231.9 | 6.95 | A | Raman and infrared | 3.8 | Zn 89% |
| 51 | 235.9 | 7.07 | A | Raman and infrared | 3.7 | Zn 88% |

The eigenvectors of the lowest and highest modes follow, weighted by mass and of unit length, with one partner of any degenerate set:

| Atom | 32 cm⁻¹ (A) | 35 cm⁻¹ (A) | 38 cm⁻¹ (A) | 232 cm⁻¹ (A) | 236 cm⁻¹ (A) |
| --- | --- | --- | --- | --- | --- |
| Zn1 | -0.128 0.195 0.220 | 0.129 -0.004 -0.113 | -0.013 -0.144 -0.020 | 0.049 0.150 -0.090 | -0.005 -0.087 0.061 |
| Zn2 | 0.099 0.103 -0.090 | -0.019 0.116 0.009 | 0.039 0.153 -0.039 | 0.106 -0.349 -0.200 | 0.162 -0.564 -0.341 |
| Zn3 | -0.010 -0.077 0.010 | -0.030 -0.022 -0.068 | 0.005 0.054 0.032 | 0.036 0.010 0.026 | 0.119 -0.027 0.086 |
| Zn4 | -0.029 -0.071 -0.005 | -0.054 -0.018 0.020 | -0.016 0.034 0.028 | -0.072 0.120 0.212 | -0.173 0.167 0.318 |
| Zn5 | -0.015 -0.068 0.054 | -0.028 -0.047 0.017 | -0.004 -0.029 -0.023 | -0.206 0.196 0.306 | 0.135 -0.118 -0.169 |
| Zn6 | 0.053 0.026 -0.063 | -0.135 0.054 -0.026 | -0.043 -0.138 0.041 | 0.198 -0.514 -0.374 | -0.110 0.310 0.239 |
| Ba1 | 0.082 0.004 -0.049 | 0.041 -0.085 0.085 | -0.132 0.057 -0.047 | -0.001 0.003 -0.002 | -0.001 0.010 -0.009 |
| Ba2 | -0.010 -0.054 -0.092 | -0.008 -0.227 0.030 | 0.133 -0.070 0.002 | -0.012 0.005 -0.011 | 0.003 -0.005 0.007 |
| Au1 | 0.050 0.164 -0.359 | 0.042 0.105 0.073 | 0.379 -0.262 0.114 | -0.007 0.141 0.107 | -0.056 -0.110 -0.009 |
| Au2 | 0.024 0.032 0.111 | 0.030 0.473 -0.005 | 0.028 -0.211 -0.087 | -0.101 0.023 -0.072 | 0.029 -0.025 0.023 |
| Au3 | -0.021 -0.091 0.026 | -0.044 -0.113 -0.117 | 0.003 -0.122 -0.073 | 0.085 0.022 0.050 | -0.067 -0.004 -0.040 |
| Au4 | -0.192 0.369 0.448 | 0.119 0.040 -0.232 | 0.057 0.309 0.040 | 0.032 0.042 0.002 | 0.033 0.077 -0.045 |
| Au5 | 0.161 0.160 -0.144 | 0.133 0.142 0.317 | -0.425 0.280 -0.170 | -0.050 0.113 0.106 | 0.052 0.214 0.045 |
| Au6 | 0.025 -0.174 -0.119 | -0.126 -0.172 -0.174 | -0.002 -0.102 0.019 | 0.007 -0.031 0.031 | -0.005 0.074 -0.057 |
| Au7 | 0.001 -0.186 -0.150 | -0.113 -0.126 -0.103 | 0.015 0.090 -0.035 | 0.007 -0.002 0.002 | 0.011 -0.051 0.043 |
| Au8 | -0.113 -0.061 0.010 | 0.091 0.284 -0.076 | -0.042 0.141 0.071 | -0.070 0.008 -0.048 | -0.079 0.033 -0.051 |
| Au9 | 0.024 -0.139 0.215 | -0.048 -0.171 0.054 | -0.056 0.120 -0.118 | 0.026 -0.069 -0.067 | -0.033 0.036 0.046 |
| Au10 | 0.000 -0.092 0.008 | -0.034 -0.246 0.260 | 0.062 -0.193 0.266 | 0.016 -0.031 -0.030 | 0.041 -0.064 -0.065 |

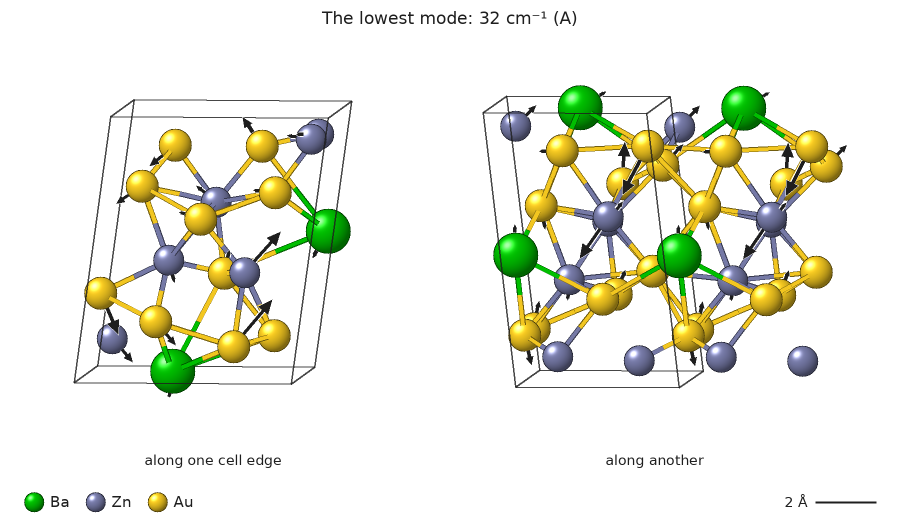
The lowest mode of polymorph S248 of BaZn3Au5, at 32 cm⁻¹ (A). Its kinetic energy and motion: Au 82%, Zn 16%. The arrows give the atoms' displacements, much enlarged and seen along two edges of the cell. Those under 15% of the largest are left out.

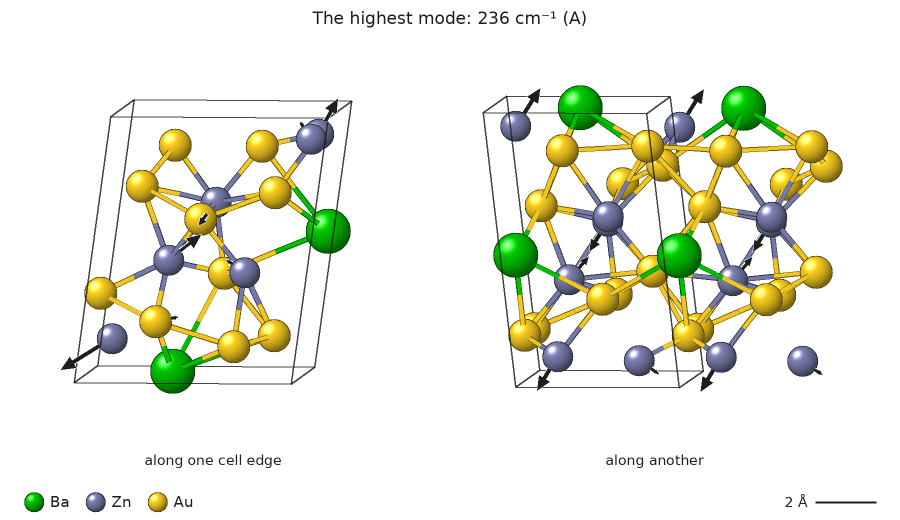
The highest mode of polymorph S248 of BaZn3Au5, at 236 cm⁻¹ (A). Its kinetic energy and motion: Zn 88%. The arrows give the atoms' displacements, much enlarged and seen along two edges of the cell. Those under 15% of the largest are left out.

### Convergence and error bars

To test the settings, a mode was frozen in, by 0.03 Å for the atom that moves most, in both senses. The table has its normal coordinate Q in Å √amu, and the returned forces projected on it, in eV/(Å √amu). The frequency is 521.47 times the root of (F₋ − F₊)/2Q.

| Mode | k-mesh | Cutoff (eV) | Q | F₊ | F₋ | cm⁻¹ |
| --- | --- | --- | --- | --- | --- | --- |
| 32 cm⁻¹ (A) | 7×5×4 | 500 | 0.68908 | -0.002603 | 0.002628 | 32.13 |
| 32 cm⁻¹ (A) | 10×7×6 | 500 | 0.68908 | -0.003217 | 0.001970 | 31.99 |
| 32 cm⁻¹ (A) | 7×5×4 | 650 | 0.68908 | -0.002599 | 0.002637 | 32.14 |
| 236 cm⁻¹ (A) | 7×5×4 | 500 | 0.35739 | -0.073525 | 0.073054 | 236.15 |
| 236 cm⁻¹ (A) | 10×7×6 | 500 | 0.35739 | -0.074418 | 0.071980 | 236.00 |
| 236 cm⁻¹ (A) | 7×5×4 | 650 | 0.35739 | -0.073453 | 0.073088 | 236.11 |

So the mode at 32 cm⁻¹ (A) moves by 0.13 for the finer mesh, 0.02 for the higher cutoff, 0.05 for freezing the mode in place of single atoms and 0.02 for the noise in the force constants, which add in quadrature to ±0.2 cm⁻¹.

So the mode at 236 cm⁻¹ (A) moves by 0.15 for the finer mesh, 0.03 for the higher cutoff, 0.24 for freezing the mode in place of single atoms and 0.01 for the noise in the force constants, which add in quadrature to ±0.3 cm⁻¹.

The error bars are numerical, and rounded up. They leave out the functional's own error, which is usually the larger, and all effects of temperature.

### Against the learned potential

The search for structures calculated the same modes in its learned interatomic potential, which is neither PET-MAD nor PET-OMat, and returned the frequencies in the last column.

| Place | DFT (cm⁻¹) | Potential (cm⁻¹) |
| --- | --- | --- |
| 1 | 32 | 35 |
| 2 | 35 | 36 |
| 3 | 38 | 39 |
| 4 | 42 | 41 |
| 5 | 43 | 45 |
| 6 | 46 | 46 |
| 7 | 49 | 50 |
| 8 | 51 | 52 |
| 9 | 53 | 54 |
| 10 | 55 | 56 |
| 11 | 56 | 58 |
| 12 | 61 | 61 |
| 13 | 61 | 65 |
| 14 | 65 | 68 |
| 15 | 66 | 69 |
| 16 | 70 | 71 |
| 17 | 72 | 75 |
| 18 | 73 | 76 |
| 19 | 75 | 77 |
| 20 | 77 | 80 |
| 21 | 82 | 84 |
| 22 | 84 | 87 |
| 23 | 87 | 88 |
| 24 | 90 | 90 |
| 25 | 93 | 94 |
| 26 | 95 | 97 |
| 27 | 98 | 101 |
| 28 | 102 | 103 |
| 29 | 103 | 106 |
| 30 | 106 | 109 |
| 31 | 110 | 114 |
| 32 | 115 | 116 |
| 33 | 118 | 119 |
| 34 | 120 | 124 |
| 35 | 124 | 129 |
| 36 | 133 | 132 |
| 37 | 137 | 138 |
| 38 | 141 | 140 |
| 39 | 145 | 146 |
| 40 | 150 | 149 |
| 41 | 153 | 152 |
| 42 | 156 | 159 |
| 43 | 166 | 170 |
| 44 | 176 | 175 |
| 45 | 182 | 181 |
| 46 | 183 | 186 |
| 47 | 187 | 186 |
| 48 | 202 | 201 |
| 49 | 203 | 210 |
| 50 | 232 | 233 |
| 51 | 236 | 238 |

Paired in order of frequency, the learned potential's 51 optical modes differ from DFT's by 2 cm⁻¹ in root mean square, and by 7 at most. Above 100 cm⁻¹ the potential is 1.0% higher at the median. Its lowest is 35 cm⁻¹ and its highest 238. Each method is on its own relaxed cell.

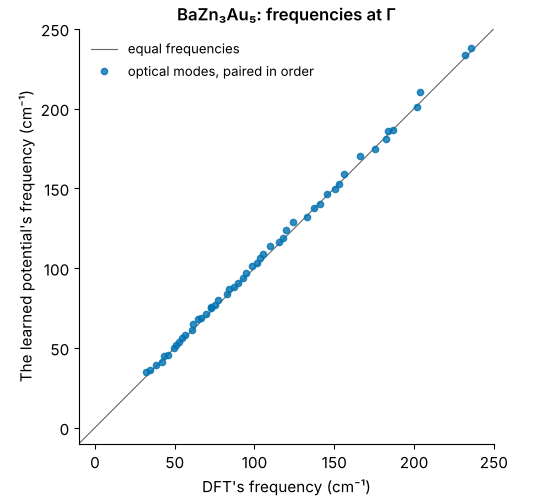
The optical frequencies at Γ of polymorph S248 of BaZn3Au5, in the learned potential against DFT, paired in order of frequency and not by symmetry. An imaginary frequency is drawn as negative.

```
Our DFT code, r²SCAN+rVV10, a relaxation of the cell and the atoms: 18 atoms (P1 at rest), 7×5×4 k-points, 500 eV, 10 s on one NVIDIA H100 GPU
Our DFT code, r²SCAN+rVV10, the forces and stress at rest: 18 atoms (P1 at rest), 7×5×4 k-points, 500 eV, 5 s on one NVIDIA H100 GPU
Our DFT code, r²SCAN+rVV10, the forces of a displaced cell: 18 atoms (P1 at rest), 7×5×4 k-points, 500 eV, 5 s (median of 108 runs) on one NVIDIA H100 GPU
Our DFT code, r²SCAN+rVV10, the forces of a frozen mode: 18 atoms (P1 at rest), 7×5×4 k-points, 500 eV, 5 s (median of 4 runs) on one NVIDIA H100 GPU
Our DFT code, r²SCAN+rVV10, the forces of a frozen mode: 18 atoms (P1 at rest), 10×7×6 k-points, 500 eV, 8 s (median of 4 runs) on one NVIDIA H100 GPU
Our DFT code, r²SCAN+rVV10, the forces of a frozen mode: 18 atoms (P1 at rest), 7×5×4 k-points, 650 eV, 5 s (median of 4 runs) on one NVIDIA H100 GPU
```

### Limits

Only Γ was calculated, so these modes say nothing of distortions that enlarge the cell. They are harmonic, at 0 K.

## The vibrations under pressure: polymorph S248 of BaZn3Au5

The modes are from r²SCAN+rVV10, in our DFT code. The log of the vibrations tells of the occupations.

Pressure shortens bonds and usually raises their frequencies, and a mode that falls instead may point to a coming distortion. The elastic constants and the atoms' shifts under strain, from strained cells, gave the cell and the atoms for a small pressure of each sign. Each of those cells then had its force constants calculated as the relaxed one had, by displacements of 0.015 Å in r²SCAN+rVV10, in our DFT code.

The relaxed cell was strained in each of the six ways, in both senses, with the atoms held at their fractional places. The stress in GPa, positive in tension, and the forces in eV/Å are from r²SCAN+rVV10 on a mesh of 7×6×5 k-points. Shears are engineering strains, and tensors are listed as xx, yy, zz, yz, xz and xy. Our DFT code returned:

```
strain xx +1%
stress 1.2282 0.7212 0.8034 -0.0224 -0.0312 -0.0369
Zn1 -0.03698 -0.01794 -0.00345
Zn2 0.00579 -0.03089 0.01068
Zn3 -0.00342 0.00838 0.00165
Zn4 0.01068 -0.00903 -0.01176
Zn5 -0.02473 0.00547 0.01187
Zn6 0.00729 0.02937 -0.00390
Ba1 0.00438 -0.00030 -0.00650
Ba2 -0.00139 0.00681 0.00028
Au1 0.03556 -0.01243 -0.02647
Au2 0.04093 -0.02072 0.00715
Au3 0.00215 -0.01408 -0.00495
Au4 -0.00412 0.03682 0.01021
Au5 -0.01698 0.00947 0.03977
Au6 -0.01376 -0.00944 0.02066
Au7 0.00460 -0.00499 -0.02802
Au8 -0.00729 0.02731 -0.00924
Au9 0.01469 0.00101 -0.00473
Au10 -0.01740 -0.00480 -0.00325

strain xx -1%
stress -1.3153 -0.7819 -0.8496 0.0097 -0.0341 -0.0519
Zn1 0.03992 0.03092 0.00238
Zn2 -0.01540 0.02392 -0.01996
Zn3 0.00352 0.01977 -0.00032
Zn4 -0.00448 0.00822 -0.00508
Zn5 0.01506 -0.00078 -0.00364
Zn6 0.00057 -0.03442 0.01543
Ba1 -0.00461 -0.00235 -0.00883
Ba2 -0.00264 0.00633 0.01493
Au1 -0.01706 -0.00165 0.01420
Au2 -0.04249 0.02835 0.00091
Au3 -0.00517 -0.02421 0.00561
Au4 0.01169 -0.02628 -0.01038
Au5 0.02002 -0.00367 -0.02463
Au6 0.01683 -0.01935 -0.01532
Au7 -0.02291 0.00878 0.01490
Au8 0.00402 -0.02107 0.01086
Au9 -0.00160 -0.00493 0.01871
Au10 0.00476 0.01242 -0.00977

strain yy +1%
stress 0.7395 1.5415 0.7164 0.0021 -0.0036 -0.0025
Zn1 -0.00712 0.04330 -0.01306
Zn2 -0.00992 -0.00007 0.02127
Zn3 0.01568 0.00492 -0.02744
Zn4 -0.02123 0.00045 -0.03806
Zn5 0.01096 -0.00273 0.03053
Zn6 0.00228 -0.02357 -0.01292
Ba1 0.00506 0.01382 -0.01356
Ba2 -0.00441 0.00437 0.01551
Au1 0.00873 0.01117 0.00496
Au2 0.00987 -0.01426 -0.02790
Au3 -0.05532 0.00339 0.04303
Au4 0.02080 -0.01978 0.01353
Au5 0.00469 -0.00259 -0.02037
Au6 -0.00250 -0.02654 0.00996
Au7 -0.00004 -0.01968 -0.01700
Au8 0.00081 0.01150 0.04102
Au9 0.02086 0.02490 -0.00864
Au10 0.00080 -0.00860 -0.00087

strain yy -1%
stress -0.7631 -1.7122 -0.7601 -0.0177 -0.0621 -0.0928
Zn1 0.00320 -0.03999 0.01321
Zn2 0.00551 -0.00875 -0.03388
Zn3 -0.01933 0.02459 0.03170
Zn4 0.03233 -0.00282 0.02469
Zn5 -0.02702 0.00838 -0.02615
Zn6 0.00505 0.02536 0.02726
Ba1 -0.00520 -0.01841 -0.00094
Ba2 0.00049 0.00932 -0.00196
Au1 0.01102 -0.02589 -0.02310
Au2 -0.00549 0.02106 0.03879
Au3 0.05977 -0.04397 -0.04735
Au4 -0.01711 0.03891 -0.01591
Au5 -0.00265 0.00655 0.04504
Au6 0.00434 0.00440 -0.00006
Au7 -0.01746 0.02065 0.00112
Au8 -0.00491 -0.00498 -0.04325
Au9 -0.00805 -0.02697 0.02059
Au10 -0.01449 0.01259 -0.00982

strain zz +1%
stress 0.8113 0.7080 1.2578 -0.0582 0.0082 -0.0783
Zn1 0.01347 0.00265 -0.01444
Zn2 -0.02395 0.00904 -0.04459
Zn3 -0.01438 0.00364 0.02412
Zn4 0.03947 0.00650 0.02353
Zn5 -0.03632 -0.00378 -0.02239
Zn6 0.03138 -0.01044 0.04518
Ba1 -0.00164 0.00456 -0.00485
Ba2 -0.00520 0.00794 0.01590
Au1 0.01470 -0.01734 -0.02606
Au2 -0.01472 0.00881 0.04283
Au3 0.01683 -0.01270 -0.02020
Au4 0.00175 0.01047 -0.00890
Au5 -0.01409 0.00090 0.02884
Au6 0.00341 -0.01168 -0.01720
Au7 -0.01165 0.00375 0.01336
Au8 0.00770 -0.00521 -0.05285
Au9 0.01428 -0.00908 -0.01540
Au10 -0.02104 0.01197 0.03312

strain zz -1%
stress -0.8421 -0.7689 -1.3575 0.0512 -0.0813 -0.0026
Zn1 -0.01900 0.00674 0.01338
Zn2 0.01906 -0.02096 0.04549
Zn3 0.01725 0.02597 -0.02635
Zn4 -0.03854 -0.00720 -0.04609
Zn5 0.02878 0.00784 0.03677
Zn6 -0.02629 0.01011 -0.04246
Ba1 0.00173 -0.00752 -0.00966
Ba2 0.00146 0.00492 -0.00263
Au1 0.00524 0.00407 0.01572
Au2 0.02009 -0.00317 -0.04055
Au3 -0.02135 -0.02669 0.02105
Au4 0.00544 0.00650 0.01397
Au5 0.01682 0.00550 -0.01494
Au6 -0.00291 -0.01705 0.03120
Au7 -0.00417 -0.00080 -0.03409
Au8 -0.01176 0.01194 0.05839
Au9 -0.00174 0.00584 0.02633
Au10 0.00989 -0.00603 -0.04555

strain yz +2%
stress -0.0407 -0.0254 -0.1409 0.6460 -0.1333 -0.0038
Zn1 -0.01411 0.00418 -0.01045
Zn2 -0.01059 0.05373 0.05834
Zn3 0.01667 -0.03351 0.00185
Zn4 -0.00763 -0.06219 -0.00938
Zn5 -0.00896 0.06061 0.01218
Zn6 0.02904 -0.04235 -0.03929
Ba1 0.00215 -0.01298 -0.00652
Ba2 0.00246 0.01339 0.01185
Au1 -0.04425 0.03391 -0.00789
Au2 -0.05098 -0.05748 0.03001
Au3 -0.02164 0.06027 -0.01169
Au4 -0.01193 0.03410 -0.02617
Au5 0.04705 -0.08468 -0.00653
Au6 -0.01655 -0.03800 0.00633
Au7 0.00517 0.01184 -0.00233
Au8 0.06916 0.07003 0.00268
Au9 0.02912 0.00352 -0.02231
Au10 -0.01417 -0.01438 0.01933

strain yz -2%
stress 0.0242 -0.0665 0.0781 -0.6754 0.0590 -0.0820
Zn1 0.00935 0.00398 0.00186
Zn2 0.00202 -0.07102 -0.05919
Zn3 -0.01438 0.06066 0.00075
Zn4 0.00972 0.05862 -0.00578
Zn5 0.00019 -0.05518 -0.00701
Zn6 -0.02192 0.04462 0.04386
Ba1 -0.00284 0.00947 -0.00608
Ba2 -0.00587 0.00012 -0.00045
Au1 0.07021 -0.05181 -0.00247
Au2 0.05583 0.06292 -0.01141
Au3 0.02158 -0.09689 0.00711
Au4 0.01954 -0.01286 0.03470
Au5 -0.05011 0.09626 0.02363
Au6 0.01498 0.00896 -0.00348
Au7 -0.01943 -0.01070 -0.00770
Au8 -0.07588 -0.06371 -0.01382
Au9 -0.01707 -0.00615 0.04239
Au10 0.00408 0.02272 -0.03691

strain xz +2%
stress -0.0212 0.0208 0.0377 -0.1026 0.8209 -0.0460
Zn1 -0.01291 -0.00450 0.03397
Zn2 0.03401 -0.00795 -0.04430
Zn3 -0.00160 0.03967 -0.04700
Zn4 -0.01526 -0.00327 0.07339
Zn5 0.01317 -0.00554 -0.05247
Zn6 -0.04227 0.02354 0.06101
Ba1 0.01341 -0.00097 -0.01074
Ba2 -0.02496 0.00869 0.00089
Au1 -0.01714 -0.08281 0.00440
Au2 0.02425 -0.02792 -0.03152
Au3 -0.02608 -0.04832 0.05608
Au4 0.04118 -0.01161 -0.00027
Au5 0.05195 0.07550 -0.02455
Au6 0.05419 -0.02945 0.00025
Au7 -0.04629 0.01079 -0.01301
Au8 -0.03821 0.05135 0.00890
Au9 -0.01827 0.01723 0.03510
Au10 0.01084 -0.00443 -0.05013

strain xz -2%
stress -0.0261 -0.0943 -0.1389 0.0891 -0.8833 -0.0377
Zn1 0.00820 0.01618 -0.03259
Zn2 -0.03499 0.00001 0.03404
Zn3 0.00642 -0.01085 0.04331
Zn4 0.01475 0.00295 -0.09471
Zn5 -0.02210 0.00954 0.06041
Zn6 0.04225 -0.03071 -0.04724
Ba1 -0.01441 -0.00176 -0.00479
Ba2 0.02145 0.00456 0.01348
Au1 0.03229 0.07312 -0.01145
Au2 -0.00834 0.03663 0.03903
Au3 0.02091 0.00954 -0.05054
Au4 -0.03798 0.02739 -0.00498
Au5 -0.04463 -0.07314 0.03501
Au6 -0.05384 0.00641 0.00297
Au7 0.03101 -0.01410 0.00343
Au8 0.02954 -0.04865 -0.00281
Au9 0.02999 -0.01326 -0.01496
Au10 -0.02052 0.00615 0.03237

strain xy +2%
stress -0.0100 0.0388 -0.0985 0.0326 -0.0418 0.6830
Zn1 -0.03547 -0.00589 -0.02252
Zn2 -0.03662 0.00249 -0.00230
Zn3 0.00050 0.06112 0.01422
Zn4 -0.01053 -0.06423 -0.01400
Zn5 0.00096 0.04715 -0.00038
Zn6 0.05445 -0.03555 0.02916
Ba1 -0.01295 -0.00094 -0.00163
Ba2 0.00066 0.00973 0.00405
Au1 0.01501 -0.01469 -0.06481
Au2 -0.05301 0.03954 -0.04280
Au3 0.00633 -0.11489 -0.02686
Au4 0.05618 0.03058 -0.01171
Au5 0.00454 0.01608 0.06900
Au6 0.02234 -0.01539 -0.01536
Au7 -0.03720 0.00899 0.00277
Au8 0.02477 -0.00618 0.06109
Au9 0.02556 0.01510 0.02761
Au10 -0.02551 0.02699 -0.00554

strain xy -2%
stress -0.0382 -0.1391 0.0547 -0.0466 -0.0337 -0.7681
Zn1 0.03676 0.01697 0.01771
Zn2 0.02067 -0.00620 -0.00241
Zn3 -0.00395 -0.03375 -0.00880
Zn4 0.01951 0.06488 0.00359
Zn5 -0.01435 -0.04439 0.00325
Zn6 -0.04045 0.02619 -0.02273
Ba1 0.01232 -0.00100 -0.01190
Ba2 -0.00454 0.00249 0.00911
Au1 0.00222 -0.00300 0.06030
Au2 0.05153 -0.02280 0.05756
Au3 0.00028 0.07741 0.02087
Au4 -0.04826 -0.01868 0.01524
Au5 -0.00253 -0.00693 -0.06055
Au6 -0.02341 -0.01870 0.02336
Au7 0.02199 0.00008 -0.01806
Au8 -0.02674 0.00310 -0.06684
Au9 -0.01619 -0.02666 -0.01339
Au10 0.01514 -0.00901 -0.00632
```

### The squeezed cell

Its vectors, as rows in Å, are:

```
 5.4697   0.0198  -0.0002
 0.4017   7.3143  -0.0081
 1.2776   1.5342   8.9409
```

It returned this stress in GPa, positive in tension:

```
-1.1441  -0.0023   0.0018
-0.0023  -1.1465   0.0037
 0.0018   0.0037  -1.1352
```

So its pressure is +1.1421 GPa from the relaxed cell's -0.0001, at a volume -1.20% from it. The largest force left on an atom is 1.9 meV/Å. Its displaced cells returned these forces in eV/Å, with the shifts in Å:

```
at rest
Zn1 0.00036 -0.00120 -0.00144
Zn2 0.00027 -0.00004 0.00025
Zn3 0.00063 0.00041 -0.00027
Zn4 -0.00018 -0.00071 -0.00032
Zn5 -0.00031 -0.00038 0.00111
Zn6 -0.00015 0.00055 -0.00106
Ba1 0.00020 0.00035 -0.00026
Ba2 -0.00056 -0.00002 -0.00011
Au1 0.00091 -0.00044 0.00144
Au2 0.00036 0.00018 0.00152
Au3 -0.00039 0.00040 0.00022
Au4 -0.00058 -0.00040 0.00010
Au5 -0.00087 -0.00010 -0.00096
Au6 -0.00106 0.00031 0.00027
Au7 0.00057 -0.00044 0.00042
Au8 0.00015 0.00106 -0.00162
Au9 -0.00013 0.00040 -0.00070
Au10 0.00078 0.00008 0.00141

Zn1 moved by 0.01500 0.00005 0.00000
Zn1 -0.05568 -0.00816 -0.01388
Zn2 0.00124 0.00095 0.00090
Zn3 0.00077 0.00051 -0.00045
Zn4 -0.00004 -0.00086 -0.00127
Zn5 0.00156 0.00115 -0.00381
Zn6 -0.00448 0.00594 -0.00257
Ba1 -0.00012 0.00043 -0.00017
Ba2 0.00523 -0.00006 -0.00037
Au1 -0.00140 0.00060 0.00168
Au2 0.03404 0.01363 0.00678
Au3 0.00848 -0.00958 0.01642
Au4 0.00493 -0.00014 -0.01376
Au5 -0.00046 -0.00194 -0.00311
Au6 -0.00004 0.00013 0.00077
Au7 0.00013 -0.00117 0.00065
Au8 0.00479 -0.00295 0.00945
Au9 0.00083 0.00074 0.00043
Au10 0.00022 0.00080 0.00230

Zn1 moved by -0.01500 -0.00005 0.00000
Zn1 0.05870 0.00753 0.01142
Zn2 -0.00072 -0.00104 -0.00041
Zn3 0.00049 0.00031 -0.00008
Zn4 -0.00031 -0.00055 0.00061
Zn5 -0.00219 -0.00196 0.00618
Zn6 0.00424 -0.00483 0.00047
Ba1 0.00054 0.00026 -0.00037
Ba2 -0.00635 0.00021 0.00025
Au1 0.00317 -0.00185 0.00128
Au2 -0.03563 -0.01442 -0.00403
Au3 -0.00921 0.00998 -0.01536
Au4 -0.00602 -0.00068 0.01340
Au5 -0.00132 0.00169 0.00117
Au6 -0.00207 0.00051 -0.00023
Au7 0.00101 0.00029 0.00020
Au8 -0.00457 0.00523 -0.01311
Au9 -0.00110 0.00005 -0.00181
Au10 0.00133 -0.00070 0.00043

Zn1 moved by 0.00082 0.01498 -0.00002
Zn1 -0.01000 -0.09759 0.03725
Zn2 0.00029 -0.00015 -0.00131
Zn3 0.00042 -0.00005 -0.00021
Zn4 -0.00016 -0.00051 -0.00083
Zn5 0.00218 0.00001 -0.00447
Zn6 0.00285 0.02672 -0.00313
Ba1 0.00030 0.00140 -0.00071
Ba2 -0.00030 0.00407 0.00246
Au1 0.00609 0.05298 -0.01290
Au2 0.01454 0.00443 0.00473
Au3 -0.01234 0.00707 -0.01591
Au4 0.00071 -0.00359 0.00057
Au5 -0.00121 0.00193 0.00042
Au6 -0.00093 0.00170 -0.00018
Au7 0.00086 -0.00085 0.00092
Au8 -0.00511 0.00056 -0.00857
Au9 0.00080 0.00075 -0.00074
Au10 0.00102 0.00114 0.00261

Zn1 moved by -0.00082 -0.01498 0.00002
Zn1 0.01120 0.09283 -0.03977
Zn2 0.00027 0.00005 0.00181
Zn3 0.00084 0.00087 -0.00032
Zn4 -0.00021 -0.00091 0.00017
Zn5 -0.00284 -0.00073 0.00676
Zn6 -0.00346 -0.02699 0.00130
Ba1 0.00010 -0.00070 0.00015
Ba2 -0.00079 -0.00404 -0.00259
Au1 -0.00420 -0.05009 0.01441
Au2 -0.01427 -0.00402 -0.00177
Au3 0.01189 -0.00633 0.01687
Au4 -0.00195 0.00285 -0.00025
Au5 -0.00051 -0.00211 -0.00238
Au6 -0.00119 -0.00109 0.00074
Au7 0.00028 -0.00004 -0.00007
Au8 0.00536 0.00145 0.00529
Au9 -0.00106 0.00005 -0.00068
Au10 0.00054 -0.00103 0.00032

Zn1 moved by 0.00209 0.00251 0.01464
Zn1 -0.02181 0.02031 -0.07457
Zn2 -0.00094 -0.00183 0.00047
Zn3 0.00126 0.00018 0.00122
Zn4 -0.00080 -0.00090 0.00120
Zn5 -0.00616 -0.00382 0.00542
Zn6 -0.00131 0.00022 -0.00477
Ba1 0.00029 0.00113 0.00040
Ba2 -0.00045 0.00266 0.00004
Au1 0.00090 -0.01153 0.00091
Au2 0.01072 0.00588 -0.00190
Au3 0.01854 -0.01866 0.02364
Au4 -0.01385 0.00268 0.02101
Au5 0.00032 0.00148 -0.00076
Au6 -0.00067 0.00031 0.00103
Au7 0.00139 -0.00151 0.00045
Au8 0.01185 -0.00583 0.01494
Au9 0.00039 0.00031 0.00027
Au10 0.00033 0.00893 0.01101

Zn1 moved by -0.00209 -0.00251 -0.01464
Zn1 0.02160 -0.02229 0.07151
Zn2 0.00145 0.00178 0.00006
Zn3 0.00002 0.00067 -0.00178
Zn4 0.00040 -0.00048 -0.00187
Zn5 0.00538 0.00294 -0.00308
Zn6 0.00102 0.00101 0.00268
Ba1 0.00011 -0.00047 -0.00094
Ba2 -0.00063 -0.00267 -0.00027
Au1 0.00087 0.01042 0.00209
Au2 -0.01005 -0.00554 0.00510
Au3 -0.01842 0.01838 -0.02219
Au4 0.01368 -0.00357 -0.02214
Au5 -0.00205 -0.00168 -0.00114
Au6 -0.00146 0.00031 -0.00049
Au7 -0.00022 0.00060 0.00043
Au8 -0.01230 0.00839 -0.01915
Au9 -0.00065 0.00049 -0.00169
Au10 0.00122 -0.00828 -0.00712

Zn2 moved by 0.01500 0.00005 0.00000
Zn1 0.00136 -0.00126 -0.00279
Zn2 -0.05271 0.02199 0.01701
Zn3 0.00469 0.00234 0.00317
Zn4 0.00022 -0.00729 -0.01098
Zn5 -0.00023 -0.00020 0.00064
Zn6 0.00101 -0.00052 -0.00180
Ba1 0.00791 0.00196 -0.00080
Ba2 0.00013 0.00065 -0.00014
Au1 0.01446 -0.00075 -0.01555
Au2 0.00034 0.00080 0.00263
Au3 -0.00079 0.00074 0.00106
Au4 -0.00576 0.00954 -0.00169
Au5 -0.00232 -0.01204 -0.00386
Au6 0.00108 0.00038 0.00006
Au7 0.00021 -0.00294 0.00587
Au8 0.02949 -0.01366 0.00571
Au9 0.00075 0.00036 -0.00011
Au10 0.00019 -0.00009 0.00159

Zn2 moved by -0.01500 -0.00005 0.00000
Zn1 -0.00061 -0.00116 -0.00006
Zn2 0.05225 -0.02027 -0.01754
Zn3 -0.00348 -0.00160 -0.00386
Zn4 -0.00070 0.00579 0.01024
Zn5 -0.00040 -0.00056 0.00159
Zn6 -0.00130 0.00165 -0.00031
Ba1 -0.00747 -0.00103 0.00018
Ba2 -0.00124 -0.00068 -0.00006
Au1 -0.01342 -0.00001 0.01947
Au2 0.00039 -0.00040 0.00039
Au3 0.00001 0.00005 -0.00065
Au4 0.00480 -0.01044 0.00187
Au5 0.00069 0.01141 0.00175
Au6 -0.00323 0.00025 0.00047
Au7 0.00105 0.00198 -0.00479
Au8 -0.02771 0.01434 -0.00863
Au9 -0.00103 0.00045 -0.00128
Au10 0.00139 0.00024 0.00121

Zn2 moved by 0.00082 0.01498 -0.00002
Zn1 0.00141 -0.00135 -0.00345
Zn2 0.01911 -0.14178 -0.02938
Zn3 0.00352 0.00102 0.00437
Zn4 -0.00891 0.00783 0.01830
Zn5 -0.00027 -0.00047 0.00069
Zn6 -0.00152 0.00163 0.00143
Ba1 0.00379 0.00709 -0.00334
Ba2 -0.00036 -0.00131 -0.00071
Au1 -0.00391 -0.00559 0.00302
Au2 -0.00025 0.00231 0.00101
Au3 -0.00025 -0.00032 -0.00056
Au4 0.01220 0.04416 -0.00673
Au5 -0.00250 0.06839 0.03248
Au6 -0.00091 -0.00045 -0.00020
Au7 -0.00169 0.00259 -0.01165
Au8 -0.02030 0.01370 -0.00651
Au9 -0.00015 0.00255 0.00064
Au10 0.00099 -0.00001 0.00059

Zn2 moved by -0.00082 -0.01498 0.00002
Zn1 -0.00069 -0.00104 0.00063
Zn2 -0.01829 0.14147 0.02777
Zn3 -0.00236 -0.00018 -0.00502
Zn4 0.00883 -0.00936 -0.01948
Zn5 -0.00035 -0.00029 0.00152
Zn6 0.00119 -0.00052 -0.00351
Ba1 -0.00329 -0.00630 0.00272
Ba2 -0.00076 0.00126 0.00049
Au1 0.00582 0.00467 -0.00027
Au2 0.00103 -0.00192 0.00206
Au3 -0.00054 0.00112 0.00098
Au4 -0.01437 -0.04824 0.00731
Au5 0.00027 -0.06457 -0.03189
Au6 -0.00121 0.00107 0.00075
Au7 0.00281 -0.00361 0.01239
Au8 0.02145 -0.01193 0.00339
Au9 -0.00012 -0.00177 -0.00206
Au10 0.00058 0.00016 0.00223

Zn2 moved by 0.00209 0.00251 0.01464
Zn1 0.00132 -0.00280 -0.00158
Zn2 0.01409 -0.05106 -0.09464
Zn3 0.00648 0.00403 0.00375
Zn4 -0.01250 0.01668 0.01804
Zn5 -0.00030 -0.00033 0.00176
Zn6 -0.00120 0.00243 0.00093
Ba1 0.00019 -0.00093 -0.00220
Ba2 0.00048 0.00035 0.00840
Au1 -0.01644 -0.00165 0.01573
Au2 0.00034 0.00046 0.00259
Au3 -0.00054 0.00051 -0.00041
Au4 0.00008 0.00478 -0.00443
Au5 -0.00114 0.04542 0.01562
Au6 -0.00186 0.00002 0.00133
Au7 0.00643 -0.01787 0.03709
Au8 0.00340 -0.00023 -0.00270
Au9 0.00020 -0.00011 0.00030
Au10 0.00098 0.00030 0.00043

Zn2 moved by -0.00209 -0.00251 -0.01464
Zn1 -0.00058 0.00039 -0.00131
Zn2 -0.01242 0.04868 0.09807
Zn3 -0.00547 -0.00339 -0.00443
Zn4 0.01273 -0.01895 -0.01948
Zn5 -0.00031 -0.00041 0.00044
Zn6 0.00089 -0.00130 -0.00302
Ba1 0.00019 0.00162 0.00169
Ba2 -0.00154 -0.00039 -0.00832
Au1 0.01752 0.00076 -0.01244
Au2 0.00039 -0.00009 0.00045
Au3 -0.00026 0.00033 0.00080
Au4 -0.00115 -0.00531 0.00466
Au5 -0.00084 -0.04393 -0.01725
Au6 -0.00028 0.00060 -0.00081
Au7 -0.00568 0.01821 -0.03908
Au8 -0.00333 0.00245 -0.00065
Au9 -0.00045 0.00087 -0.00170
Au10 0.00059 -0.00014 0.00239

Zn3 moved by 0.01500 0.00005 0.00000
Zn1 0.00051 -0.00142 -0.00079
Zn2 0.00438 0.00274 0.00541
Zn3 -0.08613 0.01814 -0.01420
Zn4 0.03611 -0.00065 -0.00332
Zn5 0.00079 -0.00101 0.00115
Zn6 0.00003 0.00052 -0.00035
Ba1 0.00122 0.00076 -0.00069
Ba2 0.00061 -0.00032 -0.00233
Au1 0.00103 -0.00095 0.00062
Au2 0.00034 -0.00102 0.00222
Au3 -0.00062 0.00060 -0.00063
Au4 0.00529 -0.00861 0.01729
Au5 -0.00060 -0.00044 -0.00053
Au6 0.01011 -0.01772 0.01831
Au7 0.00725 0.01420 -0.00529
Au8 0.01015 0.00428 -0.01890
Au9 0.00523 -0.01712 -0.00677
Au10 0.00430 0.00803 0.00878

Zn3 moved by -0.01500 -0.00005 0.00000
Zn1 0.00023 -0.00099 -0.00209
Zn2 -0.00378 -0.00271 -0.00475
Zn3 0.08749 -0.01740 0.01364
Zn4 -0.03642 -0.00093 0.00254
Zn5 -0.00143 0.00027 0.00105
Zn6 -0.00032 0.00060 -0.00179
Ba1 -0.00080 -0.00008 0.00017
Ba2 -0.00175 0.00028 0.00211
Au1 0.00079 0.00005 0.00223
Au2 0.00040 0.00136 0.00087
Au3 -0.00018 0.00020 0.00107
Au4 -0.00644 0.00755 -0.01664
Au5 -0.00113 0.00026 -0.00139
Au6 -0.01240 0.01889 -0.01849
Au7 -0.00589 -0.01443 0.00593
Au8 -0.01014 -0.00226 0.01655
Au9 -0.00543 0.01741 0.00524
Au10 -0.00280 -0.00808 -0.00626

Zn3 moved by 0.00082 0.01498 -0.00002
Zn1 0.00048 -0.00167 -0.00160
Zn2 0.00249 0.00059 0.00400
Zn3 0.01305 -0.06708 0.02593
Zn4 0.00181 -0.00625 -0.00024
Zn5 -0.00157 0.00036 0.00174
Zn6 -0.00062 0.00035 -0.00126
Ba1 0.00013 0.00581 -0.00055
Ba2 0.00013 -0.00130 -0.00041
Au1 0.00133 0.00018 0.00198
Au2 0.00114 0.00113 0.00046
Au3 -0.00017 0.00238 -0.00032
Au4 -0.00885 0.00520 -0.01551
Au5 -0.00048 0.00069 -0.00119
Au6 -0.01658 0.01190 -0.01567
Au7 0.01086 0.01782 -0.00508
Au8 0.00384 0.00176 -0.00644
Au9 -0.01131 0.02401 0.00781
Au10 0.00435 0.00412 0.00635

Zn3 moved by -0.00082 -0.01498 0.00002
Zn1 0.00026 -0.00072 -0.00129
Zn2 -0.00188 -0.00070 -0.00341
Zn3 -0.01344 0.06795 -0.02491
Zn4 -0.00210 0.00487 -0.00036
Zn5 0.00097 -0.00111 0.00041
Zn6 0.00033 0.00075 -0.00088
Ba1 0.00018 -0.00510 0.00011
Ba2 -0.00125 0.00126 0.00017
Au1 0.00049 -0.00107 0.00090
Au2 -0.00039 -0.00077 0.00260
Au3 -0.00061 -0.00160 0.00073
Au4 0.00791 -0.00597 0.01605
Au5 -0.00126 -0.00088 -0.00072
Au6 0.01387 -0.01110 0.01556
Au7 -0.00871 -0.01755 0.00551
Au8 -0.00343 0.00043 0.00305
Au9 0.01207 -0.02462 -0.00971
Au10 -0.00301 -0.00406 -0.00382

Zn3 moved by 0.00209 0.00251 0.01464
Zn1 0.00022 -0.00125 0.00014
Zn2 0.00470 0.00492 0.00444
Zn3 -0.02147 0.01730 -0.08501
Zn4 0.00778 -0.00137 -0.00638
Zn5 -0.00012 -0.00094 0.00206
Zn6 0.00015 -0.00037 0.00024
Ba1 -0.00075 0.00143 -0.00098
Ba2 -0.00224 -0.00017 0.00585
Au1 0.00013 0.00134 0.00294
Au2 0.00041 0.00094 0.00121
Au3 -0.00053 0.00061 0.00108
Au4 0.01504 -0.01697 0.02241
Au5 -0.00033 -0.00036 -0.00030
Au6 0.01477 -0.02016 0.02125
Au7 -0.00234 -0.00168 0.00047
Au8 -0.01725 -0.00070 0.01974
Au9 -0.00460 0.00804 0.00011
Au10 0.00643 0.00939 0.01072

Zn3 moved by -0.00209 -0.00251 -0.01464
Zn1 0.00050 -0.00116 -0.00301
Zn2 -0.00393 -0.00482 -0.00382
Zn3 0.02411 -0.01579 0.08353
Zn4 -0.00824 -0.00003 0.00576
Zn5 -0.00055 0.00020 0.00015
Zn6 -0.00045 0.00145 -0.00238
Ba1 0.00115 -0.00073 0.00045
Ba2 0.00123 0.00014 -0.00625
Au1 0.00168 -0.00219 -0.00004
Au2 0.00033 -0.00061 0.00189
Au3 -0.00025 0.00018 -0.00066
Au4 -0.01535 0.01522 -0.02106
Au5 -0.00139 0.00017 -0.00161
Au6 -0.01773 0.02178 -0.02147
Au7 0.00338 0.00065 0.00042
Au8 0.01649 0.00264 -0.02193
Au9 0.00442 -0.00730 -0.00142
Au10 -0.00543 -0.00980 -0.00855

Zn4 moved by 0.01500 0.00005 0.00000
Zn1 0.00049 -0.00119 -0.00207
Zn2 0.00079 -0.00889 -0.01111
Zn3 0.03687 0.00044 0.00281
Zn4 -0.09178 0.00369 0.00874
Zn5 -0.00066 -0.00027 0.00118
Zn6 -0.00040 0.00057 -0.00136
Ba1 0.00093 -0.00128 0.00019
Ba2 0.00053 0.00000 0.00272
Au1 0.00095 0.00001 0.00256
Au2 0.00106 0.00073 0.00116
Au3 -0.00015 0.00004 0.00005
Au4 0.00283 0.00203 -0.00878
Au5 -0.00096 0.00029 -0.00112
Au6 0.00868 0.01675 -0.01205
Au7 0.00615 -0.01717 0.00621
Au8 0.00989 -0.00018 0.02284
Au9 0.01182 0.02366 0.00847
Au10 0.01297 -0.01923 -0.02044

Zn4 moved by -0.01500 -0.00005 0.00000
Zn1 0.00022 -0.00123 -0.00079
Zn2 -0.00015 0.00889 0.01169
Zn3 -0.03567 0.00054 -0.00325
Zn4 0.09138 -0.00471 -0.00898
Zn5 0.00003 -0.00049 0.00104
Zn6 0.00008 0.00055 -0.00075
Ba1 -0.00052 0.00195 -0.00072
Ba2 -0.00162 -0.00003 -0.00295
Au1 0.00087 -0.00089 0.00034
Au2 -0.00035 -0.00035 0.00188
Au3 -0.00061 0.00075 0.00033
Au4 -0.00404 -0.00295 0.00928
Au5 -0.00078 -0.00048 -0.00079
Au6 -0.01062 -0.01566 0.01206
Au7 -0.00503 0.01680 -0.00544
Au8 -0.00958 0.00226 -0.02532
Au9 -0.01238 -0.02381 -0.01011
Au10 -0.01124 0.01887 0.02249

Zn4 moved by 0.00082 0.01498 -0.00002
Zn1 0.00021 -0.00098 -0.00172
Zn2 -0.00638 0.00849 0.01749
Zn3 0.00274 -0.00518 0.00017
Zn4 0.00040 -0.09128 -0.01555
Zn5 -0.00037 0.00144 0.00128
Zn6 -0.00016 0.00062 -0.00089
Ba1 -0.00172 0.00526 -0.00142
Ba2 -0.00079 -0.00126 -0.00032
Au1 0.00216 0.00031 0.00142
Au2 0.00041 0.00098 0.00060
Au3 -0.00102 -0.00031 0.00057
Au4 0.00252 -0.00034 -0.00596
Au5 -0.00072 0.00071 -0.00143
Au6 0.01260 0.01217 -0.01346
Au7 -0.01446 0.02957 -0.00929
Au8 -0.00100 -0.00112 -0.00029
Au9 0.01910 0.03093 0.00964
Au10 -0.01349 0.01000 0.01915

Zn4 moved by -0.00082 -0.01498 0.00002
Zn1 0.00050 -0.00141 -0.00119
Zn2 0.00668 -0.00845 -0.01646
Zn3 -0.00156 0.00596 -0.00067
Zn4 0.00141 0.08955 0.01696
Zn5 -0.00024 -0.00220 0.00090
Zn6 -0.00015 0.00047 -0.00123
Ba1 0.00223 -0.00469 0.00099
Ba2 -0.00031 0.00123 0.00011
Au1 -0.00034 -0.00120 0.00145
Au2 0.00032 -0.00060 0.00244
Au3 0.00024 0.00110 -0.00020
Au4 -0.00372 -0.00040 0.00623
Au5 -0.00103 -0.00089 -0.00046
Au6 -0.01409 -0.01119 0.01331
Au7 0.01440 -0.02868 0.00964
Au8 0.00108 0.00321 -0.00331
Au9 -0.02096 -0.03194 -0.01159
Au10 0.01554 -0.00987 -0.01691

Zn4 moved by 0.00209 0.00251 0.01464
Zn1 -0.00055 -0.00161 0.00021
Zn2 -0.01148 0.01970 0.01899
Zn3 0.00291 -0.00032 -0.00553
Zn4 -0.00473 -0.03135 -0.11558
Zn5 -0.00001 0.00050 0.00101
Zn6 -0.00075 0.00028 -0.00020
Ba1 0.00063 -0.00039 -0.00126
Ba2 0.00318 -0.00053 0.00861
Au1 0.00168 -0.00022 0.00202
Au2 0.00046 -0.00033 0.00248
Au3 0.00059 0.00078 0.00115
Au4 -0.00749 -0.00750 0.00558
Au5 -0.00055 0.00036 -0.00061
Au6 -0.00921 -0.01154 0.00789
Au7 0.00342 -0.00473 -0.00011
Au8 0.02992 -0.00050 0.04573
Au9 0.01068 0.01594 0.00194
Au10 -0.01870 0.02147 0.02767

Zn4 moved by -0.00209 -0.00251 -0.01464
Zn1 0.00129 -0.00081 -0.00303
Zn2 0.01144 -0.01894 -0.01769
Zn3 -0.00153 0.00114 0.00493
Zn4 0.00190 0.03079 0.11192
Zn5 -0.00062 -0.00126 0.00120
Zn6 0.00044 0.00083 -0.00190
Ba1 -0.00022 0.00107 0.00073
Ba2 -0.00444 0.00053 -0.00913
Au1 0.00017 -0.00065 0.00088
Au2 0.00026 0.00069 0.00058
Au3 -0.00136 -0.00002 -0.00075
Au4 0.00605 0.00649 -0.00515
Au5 -0.00122 -0.00053 -0.00130
Au6 0.00731 0.01240 -0.00739
Au7 -0.00217 0.00365 0.00107
Au8 -0.02762 0.00241 -0.04578
Au9 -0.01120 -0.01547 -0.00318
Au10 0.02153 -0.02233 -0.02600

Zn5 moved by 0.01500 0.00005 0.00000
Zn1 0.00224 0.00125 -0.00813
Zn2 0.00036 -0.00001 0.00024
Zn3 0.00174 -0.00093 0.00003
Zn4 -0.00052 -0.00074 0.00006
Zn5 -0.08782 0.01755 0.01629
Zn6 0.00268 -0.00975 -0.01436
Ba1 0.00128 0.00073 0.00305
Ba2 0.00005 -0.00107 0.00048
Au1 0.00051 -0.00045 0.00144
Au2 0.00290 -0.00160 0.01766
Au3 0.04865 0.00137 0.00323
Au4 -0.00020 -0.00068 0.00137
Au5 -0.00086 0.00054 -0.00037
Au6 0.00289 -0.01668 0.00603
Au7 0.00643 0.00978 -0.00838
Au8 0.00035 0.00194 -0.00197
Au9 0.01138 -0.01914 -0.02379
Au10 0.00796 0.01792 0.00712

Zn5 moved by -0.01500 -0.00005 0.00000
Zn1 -0.00151 -0.00355 0.00507
Zn2 0.00019 -0.00008 0.00027
Zn3 -0.00049 0.00173 -0.00054
Zn4 0.00017 -0.00067 -0.00069
Zn5 0.08790 -0.01848 -0.01446
Zn6 -0.00310 0.01064 0.01203
Ba1 -0.00090 -0.00003 -0.00352
Ba2 -0.00116 0.00104 -0.00069
Au1 0.00130 -0.00044 0.00143
Au2 -0.00198 0.00197 -0.01493
Au3 -0.05012 -0.00081 -0.00315
Au4 -0.00096 -0.00009 -0.00117
Au5 -0.00087 -0.00074 -0.00157
Au6 -0.00501 0.01686 -0.00539
Au7 -0.00540 -0.01095 0.00959
Au8 -0.00005 0.00017 -0.00127
Au9 -0.01182 0.02051 0.02316
Au10 -0.00619 -0.01708 -0.00416

Zn5 moved by 0.00082 0.01498 -0.00002
Zn1 0.00205 -0.00080 -0.00557
Zn2 0.00046 -0.00014 0.00029
Zn3 0.00005 0.00110 -0.00085
Zn4 -0.00009 0.00111 0.00029
Zn5 0.01227 -0.07762 -0.01935
Zn6 -0.00756 0.00938 0.01461
Ba1 0.00012 -0.00053 -0.00027
Ba2 -0.00177 0.00492 -0.00126
Au1 0.00095 0.00004 0.00106
Au2 -0.00076 -0.00098 0.00272
Au3 0.00218 -0.00713 0.00086
Au4 -0.00106 -0.00055 -0.00013
Au5 0.00026 0.00051 -0.00125
Au6 -0.01173 0.02620 -0.00814
Au7 0.00806 0.00626 -0.00858
Au8 0.00019 0.00178 -0.00251
Au9 -0.01634 0.01333 0.02084
Au10 0.01272 0.02312 0.00723

Zn5 moved by -0.00082 -0.01498 0.00002
Zn1 -0.00128 -0.00164 0.00263
Zn2 0.00009 0.00005 0.00023
Zn3 0.00122 -0.00030 0.00038
Zn4 -0.00026 -0.00251 -0.00089
Zn5 -0.01461 0.07715 0.01981
Zn6 0.00754 -0.00839 -0.01719
Ba1 0.00028 0.00122 -0.00026
Ba2 0.00058 -0.00488 0.00097
Au1 0.00086 -0.00093 0.00179
Au2 0.00161 0.00134 0.00063
Au3 -0.00286 0.00797 -0.00043
Au4 -0.00010 -0.00023 0.00035
Au5 -0.00201 -0.00072 -0.00066
Au6 0.01069 -0.02717 0.00921
Au7 -0.00732 -0.00732 0.00984
Au8 0.00010 0.00033 -0.00073
Au9 0.01545 -0.01238 -0.02155
Au10 -0.00998 -0.02159 -0.00411

Zn5 moved by 0.00209 0.00251 0.01464
Zn1 -0.00389 -0.00597 0.00280
Zn2 -0.00016 -0.00043 0.00105
Zn3 0.00071 0.00102 0.00050
Zn4 -0.00013 -0.00022 -0.00031
Zn5 0.00650 -0.03148 -0.09620
Zn6 -0.01235 0.01840 0.01521
Ba1 0.00358 0.00037 0.00841
Ba2 -0.00016 -0.00034 -0.00076
Au1 0.00050 -0.00027 0.00194
Au2 0.01789 -0.00250 0.04024
Au3 0.00433 -0.00017 -0.00637
Au4 -0.00122 0.00015 -0.00054
Au5 -0.00014 -0.00038 -0.00078
Au6 0.00188 -0.00418 0.00004
Au7 -0.00462 -0.00764 0.00582
Au8 -0.00003 0.00071 -0.00065
Au9 -0.02063 0.02270 0.02644
Au10 0.00794 0.01024 0.00316

Zn5 moved by -0.00209 -0.00251 -0.01464
Zn1 0.00478 0.00369 -0.00578
Zn2 0.00069 0.00035 -0.00055
Zn3 0.00052 -0.00017 -0.00105
Zn4 -0.00021 -0.00118 -0.00033
Zn5 -0.00527 0.02987 0.10100
Zn6 0.01267 -0.01804 -0.01796
Ba1 -0.00303 0.00031 -0.00865
Ba2 -0.00097 0.00030 0.00056
Au1 0.00134 -0.00064 0.00092
Au2 -0.01844 0.00311 -0.04023
Au3 -0.00529 0.00098 0.00692
Au4 0.00004 -0.00092 0.00073
Au5 -0.00161 0.00017 -0.00115
Au6 -0.00406 0.00498 0.00039
Au7 0.00558 0.00658 -0.00491
Au8 0.00034 0.00142 -0.00262
Au9 0.01913 -0.02086 -0.02685
Au10 -0.00620 -0.00995 -0.00045

Zn6 moved by 0.01500 0.00005 0.00000
Zn1 -0.00403 0.00229 -0.00261
Zn2 0.00141 -0.00147 -0.00073
Zn3 0.00080 -0.00007 0.00009
Zn4 -0.00041 -0.00069 -0.00090
Zn5 0.00262 -0.00799 -0.01062
Zn6 -0.07006 0.02371 0.01269
Ba1 0.00097 0.00091 -0.00037
Ba2 0.00913 0.00032 -0.00018
Au1 -0.00170 -0.00826 0.00001
Au2 0.02917 -0.01659 0.01309
Au3 0.01312 0.00849 0.01101
Au4 -0.00002 -0.00069 -0.00131
Au5 0.01956 -0.00091 -0.02525
Au6 -0.00317 -0.00109 0.00392
Au7 0.00232 -0.00048 0.00059
Au8 0.00028 0.00144 -0.00001
Au9 -0.00138 0.00036 -0.00133
Au10 0.00139 0.00073 0.00192

Zn6 moved by -0.01500 -0.00005 0.00000
Zn1 0.00467 -0.00469 -0.00027
Zn2 -0.00089 0.00136 0.00123
Zn3 0.00045 0.00090 -0.00063
Zn4 0.00007 -0.00071 0.00025
Zn5 -0.00315 0.00740 0.01306
Zn6 0.06989 -0.02493 -0.01376
Ba1 -0.00057 -0.00023 -0.00017
Ba2 -0.01026 -0.00065 0.00007
Au1 0.00346 0.00782 0.00306
Au2 -0.02983 0.01854 -0.01064
Au3 -0.01348 -0.00715 -0.00992
Au4 -0.00116 -0.00010 0.00147
Au5 -0.02033 0.00054 0.02197
Au6 0.00099 0.00181 -0.00365
Au7 -0.00118 -0.00041 0.00027
Au8 0.00001 0.00066 -0.00321
Au9 0.00112 0.00045 -0.00004
Au10 0.00020 -0.00060 0.00090

Zn6 moved by 0.00082 0.01498 -0.00002
Zn1 0.00555 0.02625 -0.00733
Zn2 -0.00074 0.00102 0.00206
Zn3 0.00060 0.00019 -0.00114
Zn4 -0.00018 -0.00064 -0.00065
Zn5 -0.01050 0.00870 0.01915
Zn6 0.02094 -0.12199 -0.03301
Ba1 0.00044 -0.00043 -0.00031
Ba2 0.00092 0.00669 -0.00323
Au1 0.00152 0.05736 0.03188
Au2 -0.02294 0.01536 -0.00854
Au3 0.01224 0.00725 0.01215
Au4 0.00028 -0.00079 -0.00135
Au5 -0.00738 -0.00591 0.00224
Au6 -0.00172 0.00243 -0.00997
Au7 0.00059 -0.00074 0.00004
Au8 0.00003 0.00266 -0.00305
Au9 -0.00019 0.00004 -0.00149
Au10 0.00055 0.00254 0.00255

Zn6 moved by -0.00082 -0.01498 0.00002
Zn1 -0.00454 -0.02724 0.00422
Zn2 0.00130 -0.00110 -0.00156
Zn3 0.00066 0.00064 0.00061
Zn4 -0.00018 -0.00078 0.00001
Zn5 0.00959 -0.00934 -0.01645
Zn6 -0.02079 0.12477 0.03246
Ba1 -0.00002 0.00114 -0.00021
Ba2 -0.00208 -0.00685 0.00311
Au1 0.00064 -0.06215 -0.03130
Au2 0.02266 -0.01452 0.01128
Au3 -0.01258 -0.00631 -0.01128
Au4 -0.00143 -0.00002 0.00152
Au5 0.00546 0.00575 -0.00394
Au6 -0.00038 -0.00168 0.01061
Au7 0.00053 -0.00014 0.00078
Au8 0.00022 -0.00055 -0.00024
Au9 -0.00007 0.00076 0.00009
Au10 0.00102 -0.00238 0.00030

Zn6 moved by 0.00209 0.00251 0.01464
Zn1 -0.00085 0.00155 -0.00571
Zn2 -0.00049 0.00239 0.00207
Zn3 0.00136 0.00007 0.00090
Zn4 -0.00052 -0.00052 0.00043
Zn5 -0.01487 0.01678 0.01852
Zn6 0.00638 -0.04908 -0.10856
Ba1 0.00092 0.00027 0.00588
Ba2 0.00045 -0.00141 -0.00249
Au1 0.00214 0.04043 0.01776
Au2 0.00778 -0.00417 0.00165
Au3 0.01879 0.01415 0.01340
Au4 0.00054 -0.00242 0.00008
Au5 -0.02217 -0.00165 0.01794
Au6 -0.00062 -0.01669 0.03618
Au7 -0.00013 -0.00093 0.00148
Au8 0.00031 0.00074 -0.00086
Au9 0.00017 0.00056 -0.00118
Au10 0.00079 -0.00010 0.00251

Zn6 moved by -0.00209 -0.00251 -0.01464
Zn1 0.00155 -0.00412 0.00284
Zn2 0.00103 -0.00251 -0.00160
Zn3 -0.00008 0.00072 -0.00140
Zn4 0.00015 -0.00091 -0.00104
Zn5 0.01362 -0.01679 -0.01564
Zn6 -0.00843 0.05146 0.10352
Ba1 -0.00056 0.00042 -0.00664
Ba2 -0.00152 0.00139 0.00228
Au1 -0.00014 -0.04285 -0.01513
Au2 -0.00698 0.00453 0.00158
Au3 -0.01855 -0.01257 -0.01235
Au4 -0.00169 0.00161 0.00011
Au5 0.02144 0.00144 -0.02043
Au6 -0.00142 0.01625 -0.03318
Au7 0.00125 0.00005 -0.00063
Au8 -0.00004 0.00136 -0.00240
Au9 -0.00041 0.00025 -0.00019
Au10 0.00077 0.00027 0.00030

Ba1 moved by 0.01500 0.00005 0.00000
Zn1 0.00003 -0.00108 -0.00132
Zn2 0.00793 0.00298 -0.00135
Zn3 0.00162 0.00036 -0.00136
Zn4 0.00057 -0.00270 0.00037
Zn5 0.00079 -0.00053 0.00432
Zn6 0.00059 0.00074 -0.00042
Ba1 -0.06244 0.00293 0.00065
Ba2 -0.00075 -0.00040 0.00059
Au1 0.00143 -0.00189 0.00327
Au2 0.00027 -0.00022 -0.00084
Au3 0.00030 0.00059 -0.00149
Au4 0.00396 -0.00049 0.00042
Au5 0.02125 0.00001 0.00085
Au6 -0.00119 0.00060 0.00018
Au7 0.01135 -0.00401 -0.00242
Au8 -0.00056 0.00114 -0.00172
Au9 0.01484 0.00149 -0.00088
Au10 0.00001 0.00048 0.00114

Ba1 moved by -0.01500 -0.00005 0.00000
Zn1 0.00069 -0.00132 -0.00156
Zn2 -0.00743 -0.00331 0.00193
Zn3 -0.00040 0.00048 0.00084
Zn4 -0.00088 0.00130 -0.00097
Zn5 -0.00139 -0.00024 -0.00218
Zn6 -0.00095 0.00036 -0.00165
Ba1 0.06273 -0.00215 -0.00133
Ba2 -0.00034 0.00034 -0.00084
Au1 0.00040 0.00097 -0.00036
Au2 0.00048 0.00063 0.00392
Au3 -0.00111 0.00020 0.00189
Au4 -0.00509 -0.00014 -0.00011
Au5 -0.02294 -0.00024 -0.00203
Au6 -0.00092 0.00001 0.00036
Au7 -0.01015 0.00285 0.00293
Au8 0.00084 0.00092 -0.00155
Au9 -0.01512 -0.00035 -0.00094
Au10 0.00156 -0.00032 0.00166

Ba1 moved by 0.00082 0.01498 -0.00002
Zn1 0.00042 -0.00016 -0.00081
Zn2 0.00209 0.00669 -0.00245
Zn3 0.00113 0.00583 -0.00025
Zn4 -0.00181 0.00430 -0.00169
Zn5 0.00013 -0.00128 0.00142
Zn6 0.00047 -0.00025 -0.00107
Ba1 -0.00057 -0.03352 0.00070
Ba2 -0.00096 0.00056 -0.00006
Au1 0.00069 0.00111 -0.00138
Au2 -0.00103 0.00027 0.00430
Au3 -0.00075 0.00022 0.00050
Au4 0.00070 0.00272 0.00204
Au5 -0.00073 -0.00369 -0.00153
Au6 -0.00074 0.00434 0.00460
Au7 -0.00136 0.00063 0.00389
Au8 0.00068 0.00782 0.00058
Au9 0.00112 0.00157 -0.00660
Au10 0.00052 0.00283 -0.00220

Ba1 moved by -0.00082 -0.01498 0.00002
Zn1 0.00029 -0.00226 -0.00207
Zn2 -0.00169 -0.00688 0.00302
Zn3 0.00021 -0.00504 -0.00036
Zn4 0.00138 -0.00560 0.00100
Zn5 -0.00074 0.00052 0.00082
Zn6 -0.00076 0.00137 -0.00108
Ba1 0.00098 0.03391 -0.00104
Ba2 -0.00016 -0.00060 -0.00013
Au1 0.00121 -0.00204 0.00439
Au2 0.00173 0.00010 -0.00121
Au3 -0.00004 0.00058 -0.00005
Au4 -0.00181 -0.00345 -0.00176
Au5 -0.00102 0.00354 -0.00048
Au6 -0.00139 -0.00380 -0.00425
Au7 0.00249 -0.00152 -0.00313
Au8 -0.00039 -0.00540 -0.00371
Au9 -0.00134 -0.00078 0.00513
Au10 0.00104 -0.00264 0.00490

Ba1 moved by 0.00209 0.00251 0.01464
Zn1 0.00043 -0.00144 -0.00059
Zn2 0.00113 -0.00143 -0.00181
Zn3 0.00041 0.00100 -0.00100
Zn4 0.00010 -0.00135 -0.00130
Zn5 0.00304 -0.00071 0.00955
Zn6 -0.00003 0.00040 0.00541
Ba1 -0.00715 -0.00418 -0.05050
Ba2 0.00024 -0.00014 0.00209
Au1 0.00078 -0.00270 0.00431
Au2 -0.00166 0.00232 0.00639
Au3 -0.00180 0.00071 0.00328
Au4 0.00020 0.00166 0.00021
Au5 0.00387 -0.00206 0.00777
Au6 -0.00106 0.00500 0.00539
Au7 -0.00172 0.00382 0.00431
Au8 -0.00014 0.00548 -0.00053
Au9 0.00198 -0.00391 0.00303
Au10 0.00138 -0.00245 0.00400

Ba1 moved by -0.00209 -0.00251 -0.01464
Zn1 0.00030 -0.00097 -0.00229
Zn2 -0.00057 0.00135 0.00228
Zn3 0.00084 -0.00020 0.00047
Zn4 -0.00045 -0.00008 0.00069
Zn5 -0.00380 -0.00003 -0.00761
Zn6 -0.00024 0.00069 -0.00732
Ba1 0.00750 0.00495 0.05008
Ba2 -0.00136 0.00011 -0.00228
Au1 0.00110 0.00171 -0.00131
Au2 0.00231 -0.00184 -0.00318
Au3 0.00106 0.00008 -0.00295
Au4 -0.00132 -0.00240 0.00000
Au5 -0.00540 0.00181 -0.00950
Au6 -0.00107 -0.00458 -0.00508
Au7 0.00283 -0.00479 -0.00353
Au8 0.00043 -0.00328 -0.00273
Au9 -0.00235 0.00479 -0.00444
Au10 0.00018 0.00269 -0.00130

Ba2 moved by 0.01500 0.00005 0.00000
Zn1 0.00615 -0.00135 -0.00221
Zn2 0.00098 0.00012 0.00115
Zn3 0.00182 0.00102 -0.00230
Zn4 0.00088 -0.00100 0.00351
Zn5 0.00028 -0.00158 0.00162
Zn6 0.00954 0.00170 -0.00166
Ba1 -0.00001 -0.00003 0.00068
Ba2 -0.07410 0.00532 -0.00542
Au1 0.02821 -0.00089 0.00448
Au2 -0.00039 0.00022 0.00119
Au3 0.00064 0.00019 -0.00066
Au4 -0.00071 -0.00054 -0.00009
Au5 -0.00032 -0.00258 0.00174
Au6 0.00898 0.00017 -0.00154
Au7 0.00056 -0.00027 0.00068
Au8 -0.00006 0.00149 -0.00230
Au9 -0.00070 0.00049 -0.00102
Au10 0.01825 -0.00248 0.00215

Ba2 moved by -0.01500 -0.00005 0.00000
Zn1 -0.00542 -0.00124 -0.00077
Zn2 -0.00039 -0.00020 -0.00068
Zn3 -0.00053 -0.00021 0.00181
Zn4 -0.00127 -0.00040 -0.00408
Zn5 -0.00093 0.00081 0.00055
Zn6 -0.00985 -0.00028 -0.00056
Ba1 0.00040 0.00074 -0.00115
Ba2 0.07303 -0.00537 0.00549
Au1 -0.02649 0.00001 -0.00246
Au2 0.00111 0.00017 0.00186
Au3 -0.00141 0.00061 0.00110
Au4 -0.00043 -0.00025 0.00028
Au5 -0.00143 0.00242 -0.00371
Au6 -0.01113 0.00071 0.00239
Au7 0.00056 -0.00060 0.00016
Au8 0.00035 0.00058 -0.00098
Au9 0.00044 0.00029 -0.00037
Au10 -0.01662 0.00222 0.00113

Ba2 moved by 0.00082 0.01498 -0.00002
Zn1 0.00052 0.00283 0.00054
Zn2 0.00097 -0.00136 0.00083
Zn3 0.00040 -0.00083 -0.00030
Zn4 -0.00011 -0.00197 -0.00046
Zn5 -0.00130 0.00448 0.00015
Zn6 0.00088 0.00739 -0.00376
Ba1 -0.00018 0.00093 -0.00040
Ba2 0.00086 -0.03083 0.00613
Au1 0.00081 -0.00424 0.00114
Au2 0.00089 0.00376 0.00274
Au3 -0.00063 0.00410 0.00053
Au4 -0.00029 0.00034 0.00031
Au5 -0.00221 0.00313 -0.00689
Au6 -0.00167 0.00183 0.00393
Au7 0.00107 0.00328 0.00518
Au8 -0.00050 0.00119 -0.00007
Au9 -0.00037 0.00322 -0.00584
Au10 0.00085 0.00277 -0.00375

Ba2 moved by -0.00082 -0.01498 0.00002
Zn1 0.00019 -0.00529 -0.00348
Zn2 -0.00044 0.00126 -0.00027
Zn3 0.00086 0.00163 -0.00026
Zn4 -0.00026 0.00055 -0.00020
Zn5 0.00078 -0.00531 0.00214
Zn6 -0.00111 -0.00620 0.00160
Ba1 0.00059 -0.00024 -0.00014
Ba2 -0.00198 0.03087 -0.00657
Au1 0.00104 0.00333 0.00184
Au2 -0.00015 -0.00357 0.00018
Au3 -0.00022 -0.00324 -0.00003
Au4 -0.00086 -0.00111 -0.00010
Au5 0.00037 -0.00326 0.00479
Au6 -0.00044 -0.00122 -0.00332
Au7 0.00007 -0.00408 -0.00419
Au8 0.00082 0.00093 -0.00319
Au9 0.00011 -0.00249 0.00459
Au10 0.00064 -0.00257 0.00663

Ba2 moved by 0.00209 0.00251 0.01464
Zn1 0.00083 0.00193 -0.00141
Zn2 0.00042 -0.00081 0.00880
Zn3 -0.00146 0.00012 0.00593
Zn4 0.00281 -0.00133 0.00884
Zn5 0.00017 -0.00082 0.00046
Zn6 0.00115 -0.00128 -0.00340
Ba1 0.00082 0.00039 0.00191
Ba2 -0.01515 0.00186 -0.05676
Au1 0.00906 -0.00201 0.01085
Au2 0.00009 0.00279 0.00232
Au3 -0.00063 0.00098 -0.00021
Au4 -0.00083 -0.00019 0.00110
Au5 -0.00079 -0.00458 0.00399
Au6 -0.00129 0.00545 0.00444
Au7 0.00060 0.00420 0.00532
Au8 -0.00029 0.00201 -0.00024
Au9 0.00002 -0.00275 0.00315
Au10 0.00446 -0.00596 0.00490

Ba2 moved by -0.00209 -0.00251 -0.01464
Zn1 -0.00012 -0.00438 -0.00144
Zn2 0.00007 0.00074 -0.00854
Zn3 0.00264 0.00069 -0.00631
Zn4 -0.00303 -0.00012 -0.00918
Zn5 -0.00079 0.00010 0.00175
Zn6 -0.00148 0.00238 0.00132
Ba1 -0.00041 0.00030 -0.00246
Ba2 0.01424 -0.00209 0.05629
Au1 -0.00756 0.00117 -0.00815
Au2 0.00064 -0.00249 0.00073
Au3 -0.00016 -0.00017 0.00063
Au4 -0.00034 -0.00059 -0.00089
Au5 -0.00103 0.00456 -0.00610
Au6 -0.00077 -0.00471 -0.00382
Au7 0.00053 -0.00489 -0.00427
Au8 0.00062 0.00006 -0.00306
Au9 -0.00029 0.00343 -0.00442
Au10 -0.00277 0.00602 -0.00207

Au1 moved by 0.01500 0.00005 0.00000
Zn1 -0.00188 0.00441 -0.00213
Zn2 0.01464 -0.00578 -0.01871
Zn3 0.00073 0.00083 -0.00114
Zn4 -0.00013 0.00055 0.00022
Zn5 -0.00070 -0.00031 0.00073
Zn6 -0.00275 0.00119 0.00043
Ba1 0.00071 0.00006 -0.00048
Ba2 0.02685 -0.00165 0.00522
Au1 -0.07248 -0.04563 0.00137
Au2 0.00281 -0.00075 0.00061
Au3 0.00054 0.00062 0.00134
Au4 -0.00140 -0.00264 0.00148
Au5 0.01380 0.02916 -0.00752
Au6 -0.00113 0.00060 -0.00016
Au7 0.00103 -0.00022 0.00085
Au8 0.01774 0.01924 0.01545
Au9 0.00032 0.00062 0.00057
Au10 0.00130 -0.00030 0.00187

Au1 moved by -0.01500 -0.00005 0.00000
Zn1 0.00272 -0.00652 -0.00086
Zn2 -0.01328 0.00558 0.01814
Zn3 0.00050 0.00000 0.00062
Zn4 -0.00021 -0.00195 -0.00089
Zn5 0.00008 -0.00044 0.00150
Zn6 0.00247 -0.00043 -0.00268
Ba1 -0.00031 0.00063 -0.00008
Ba2 -0.02785 0.00160 -0.00453
Au1 0.07295 0.04471 0.00318
Au2 -0.00204 0.00118 0.00245
Au3 -0.00132 0.00017 -0.00089
Au4 0.00019 0.00180 -0.00127
Au5 -0.01492 -0.02819 0.00520
Au6 -0.00099 0.00002 0.00067
Au7 0.00011 -0.00065 0.00000
Au8 -0.01780 -0.01812 -0.01954
Au9 -0.00058 0.00018 -0.00195
Au10 0.00028 0.00043 0.00094

Au1 moved by 0.00082 0.01498 -0.00002
Zn1 0.00124 0.04865 -0.02098
Zn2 0.00067 -0.00546 -0.00104
Zn3 0.00014 0.00109 0.00143
Zn4 0.00026 0.00010 -0.00027
Zn5 -0.00034 0.00011 0.00121
Zn6 -0.00874 0.06277 0.03365
Ba1 -0.00122 0.00202 -0.00267
Ba2 0.00051 -0.00386 -0.00076
Au1 -0.04751 -0.17571 -0.02927
Au2 0.00067 0.00455 0.00099
Au3 -0.00070 0.00116 -0.00071
Au4 -0.00425 0.00440 0.00390
Au5 0.02832 0.03417 -0.01410
Au6 -0.00057 0.00046 0.00184
Au7 0.00056 -0.00038 0.00001
Au8 0.02999 0.02545 0.02784
Au9 -0.00012 0.00029 -0.00072
Au10 0.00107 0.00018 -0.00032

Au1 moved by -0.00082 -0.01498 0.00002
Zn1 -0.00058 -0.05487 0.01952
Zn2 -0.00020 0.00540 0.00163
Zn3 0.00112 -0.00027 -0.00199
Zn4 -0.00063 -0.00151 -0.00040
Zn5 -0.00028 -0.00086 0.00103
Zn6 0.00804 -0.05771 -0.03342
Ba1 0.00159 -0.00125 0.00202
Ba2 -0.00161 0.00385 0.00055
Au1 0.04943 0.17400 0.03081
Au2 0.00005 -0.00415 0.00208
Au3 -0.00008 -0.00036 0.00116
Au4 0.00318 -0.00527 -0.00386
Au5 -0.02834 -0.03279 0.01139
Au6 -0.00156 0.00015 -0.00132
Au7 0.00058 -0.00050 0.00083
Au8 -0.03106 -0.02432 -0.03251
Au9 -0.00014 0.00050 -0.00067
Au10 0.00050 -0.00002 0.00315

Au1 moved by 0.00209 0.00251 0.01464
Zn1 0.00047 -0.00516 -0.00329
Zn2 -0.01459 0.00089 0.01351
Zn3 -0.00023 0.00115 0.00138
Zn4 0.00098 -0.00049 0.00017
Zn5 -0.00035 -0.00064 0.00166
Zn6 -0.00357 0.04250 0.01623
Ba1 0.00179 -0.00228 0.00232
Ba2 0.00672 -0.00140 0.00963
Au1 -0.01709 -0.06487 -0.06770
Au2 0.00114 0.00122 0.00152
Au3 0.00023 0.00004 0.00110
Au4 -0.00431 0.00410 0.00169
Au5 -0.00054 -0.00323 -0.00457
Au6 -0.00100 0.00120 0.00442
Au7 0.00036 -0.00029 0.00089
Au8 0.02865 0.02560 0.01990
Au9 0.00015 0.00094 -0.00090
Au10 0.00118 0.00071 0.00203

Au1 moved by -0.00209 -0.00251 -0.01464
Zn1 0.00028 0.00281 0.00031
Zn2 0.01583 -0.00095 -0.01342
Zn3 0.00148 -0.00034 -0.00197
Zn4 -0.00134 -0.00094 -0.00085
Zn5 -0.00026 -0.00011 0.00059
Zn6 0.00313 -0.03978 -0.01811
Ba1 -0.00143 0.00308 -0.00295
Ba2 -0.00754 0.00134 -0.00964
Au1 0.01965 0.06417 0.07176
Au2 -0.00040 -0.00084 0.00152
Au3 -0.00100 0.00075 -0.00065
Au4 0.00321 -0.00502 -0.00150
Au5 -0.00137 0.00281 0.00277
Au6 -0.00112 -0.00058 -0.00387
Au7 0.00079 -0.00059 -0.00007
Au8 -0.02988 -0.02515 -0.02413
Au9 -0.00041 -0.00014 -0.00052
Au10 0.00040 -0.00053 0.00074

Au2 moved by 0.01500 0.00005 0.00000
Zn1 0.03635 0.01200 0.00226
Zn2 0.00025 -0.00068 0.00034
Zn3 0.00059 0.00117 -0.00036
Zn4 0.00052 -0.00070 -0.00032
Zn5 0.00205 -0.00171 0.01977
Zn6 0.03009 -0.02469 0.00680
Ba1 0.00011 -0.00105 -0.00207
Ba2 -0.00132 0.00057 -0.00036
Au1 0.00332 -0.00024 0.00185
Au2 -0.13043 -0.01744 -0.03108
Au3 0.01694 0.00317 -0.01911
Au4 0.01433 -0.00871 0.01902
Au5 0.02145 0.02930 0.01540
Au6 -0.00047 0.00017 0.00024
Au7 0.00086 0.00013 0.00021
Au8 0.00263 0.00936 -0.01327
Au9 0.00025 0.00011 -0.00075
Au10 0.00246 -0.00078 0.00143

Au2 moved by -0.01500 -0.00005 0.00000
Zn1 -0.03333 -0.01309 -0.00482
Zn2 0.00029 0.00059 0.00016
Zn3 0.00067 -0.00036 -0.00020
Zn4 -0.00089 -0.00072 -0.00031
Zn5 -0.00282 0.00090 -0.01715
Zn6 -0.02896 0.02411 -0.00825
Ba1 0.00031 0.00171 0.00148
Ba2 0.00019 -0.00059 0.00017
Au1 -0.00153 -0.00064 0.00103
Au2 0.12941 0.01908 0.03376
Au3 -0.01824 -0.00253 0.02080
Au4 -0.01599 0.00830 -0.01994
Au5 -0.02392 -0.03078 -0.01824
Au6 -0.00163 0.00045 0.00032
Au7 0.00027 -0.00102 0.00064
Au8 -0.00243 -0.00704 0.00982
Au9 -0.00051 0.00068 -0.00066
Au10 -0.00092 0.00094 0.00140

Au2 moved by 0.00082 0.01498 -0.00002
Zn1 0.01651 0.00293 0.00206
Zn2 0.00084 0.00200 0.00009
Zn3 -0.00057 0.00147 0.00050
Zn4 0.00039 0.00006 -0.00106
Zn5 -0.00203 -0.00151 -0.00045
Zn6 -0.01563 0.01489 -0.00514
Ba1 -0.00021 0.00039 0.00176
Ba2 -0.00059 0.00375 0.00202
Au1 0.00007 0.00396 0.00189
Au2 -0.02497 -0.06792 0.01408
Au3 0.00472 -0.00099 -0.00607
Au4 -0.00737 -0.00077 -0.00642
Au5 0.01994 0.02521 0.01404
Au6 -0.00102 0.00165 -0.00089
Au7 0.00021 -0.00076 -0.00074
Au8 0.00869 0.01403 -0.01893
Au9 -0.00033 0.00082 0.00042
Au10 0.00132 0.00077 0.00284

Au2 moved by -0.00082 -0.01498 0.00002
Zn1 -0.01525 -0.00535 -0.00483
Zn2 -0.00033 -0.00209 0.00040
Zn3 0.00182 -0.00065 -0.00107
Zn4 -0.00075 -0.00147 0.00041
Zn5 0.00130 0.00077 0.00247
Zn6 0.01633 -0.01425 0.00337
Ba1 0.00065 0.00031 -0.00237
Ba2 -0.00053 -0.00364 -0.00209
Au1 0.00176 -0.00487 0.00097
Au2 0.02519 0.06911 -0.00916
Au3 -0.00537 0.00186 0.00640
Au4 0.00610 -0.00013 0.00654
Au5 -0.02308 -0.02648 -0.01698
Au6 -0.00109 -0.00105 0.00143
Au7 0.00091 -0.00012 0.00158
Au8 -0.00797 -0.01132 0.01478
Au9 0.00007 -0.00003 -0.00182
Au10 0.00023 -0.00061 -0.00002

Au2 moved by 0.00209 0.00251 0.01464
Zn1 0.01288 0.00402 -0.00524
Zn2 0.00145 -0.00036 0.00125
Zn3 0.00107 -0.00039 -0.00042
Zn4 -0.00033 -0.00146 0.00070
Zn5 0.01627 -0.00067 0.04272
Zn6 0.01267 -0.01053 -0.00075
Ba1 -0.00217 0.00294 0.00441
Ba2 -0.00100 0.00198 0.00083
Au1 0.00020 -0.00018 0.00179
Au2 -0.05166 -0.00044 -0.11607
Au3 -0.02095 -0.00323 0.01750
Au4 0.01909 -0.00999 0.02122
Au5 0.01992 0.02817 0.01022
Au6 -0.00078 0.00111 0.00189
Au7 0.00071 -0.00100 0.00152
Au8 -0.00921 -0.01156 0.01202
Au9 0.00018 0.00024 0.00262
Au10 0.00167 0.00135 0.00380

Au2 moved by -0.00209 -0.00251 -0.01464
Zn1 -0.01203 -0.00639 0.00218
Zn2 -0.00093 0.00027 -0.00075
Zn3 0.00016 0.00123 -0.00016
Zn4 -0.00001 0.00005 -0.00136
Zn5 -0.01565 -0.00033 -0.03747
Zn6 -0.01291 0.01159 -0.00158
Ba1 0.00267 -0.00236 -0.00509
Ba2 -0.00013 -0.00194 -0.00103
Au1 0.00163 -0.00074 0.00111
Au2 0.05398 0.00128 0.11775
Au3 0.01914 0.00382 -0.01625
Au4 -0.02151 0.00984 -0.02221
Au5 -0.02282 -0.02962 -0.01256
Au6 -0.00134 -0.00048 -0.00134
Au7 0.00042 0.00010 -0.00065
Au8 0.00989 0.01427 -0.01562
Au9 -0.00047 0.00060 -0.00399
Au10 -0.00009 -0.00118 -0.00097

Au3 moved by 0.01500 0.00005 0.00000
Zn1 0.00916 -0.01352 0.01798
Zn2 -0.00013 0.00012 0.00014
Zn3 0.00041 0.00065 -0.00042
Zn4 0.00004 -0.00136 0.00078
Zn5 0.04943 -0.00047 -0.00074
Zn6 0.01289 0.01194 0.01384
Ba1 0.00092 -0.00005 -0.00174
Ba2 0.00046 -0.00026 -0.00045
Au1 0.00183 -0.00081 0.00198
Au2 0.01820 0.00432 -0.02291
Au3 -0.12069 0.01041 -0.01959
Au4 -0.00059 -0.00062 -0.00039
Au5 -0.00179 -0.00002 -0.00074
Au6 0.00786 0.02226 -0.01052
Au7 0.00875 -0.01811 0.02044
Au8 0.00018 0.00025 -0.00151
Au9 0.00531 0.01283 0.01220
Au10 0.00776 -0.02754 -0.00836

Au3 moved by -0.01500 -0.00005 0.00000
Zn1 -0.00854 0.01162 -0.02152
Zn2 0.00067 -0.00021 0.00038
Zn3 0.00085 0.00016 -0.00011
Zn4 -0.00042 -0.00006 -0.00138
Zn5 -0.04936 -0.00004 0.00343
Zn6 -0.01369 -0.01154 -0.01669
Ba1 -0.00049 0.00075 0.00126
Ba2 -0.00159 0.00024 0.00023
Au1 -0.00003 -0.00009 0.00087
Au2 -0.01697 -0.00379 0.02461
Au3 0.11952 -0.00970 0.02050
Au4 -0.00057 -0.00015 0.00058
Au5 0.00003 -0.00017 -0.00114
Au6 -0.01019 -0.02248 0.01141
Au7 -0.00760 0.01684 -0.01896
Au8 0.00010 0.00188 -0.00174
Au9 -0.00552 -0.01172 -0.01314
Au10 -0.00621 0.02847 0.01139

Au3 moved by 0.00082 0.01498 -0.00002
Zn1 -0.00914 0.00539 -0.01942
Zn2 0.00059 -0.00078 0.00043
Zn3 0.00080 0.00240 -0.00040
Zn4 -0.00051 -0.00142 0.00034
Zn5 0.00347 -0.00802 0.00152
Zn6 0.00810 0.00747 0.01100
Ba1 0.00045 0.00013 -0.00001
Ba2 -0.00067 0.00362 -0.00016
Au1 0.00118 0.00028 0.00091
Au2 0.00413 -0.00120 -0.00347
Au3 0.00481 -0.09130 0.01231
Au4 -0.00041 -0.00094 -0.00236
Au5 -0.00098 0.00107 0.00070
Au6 0.01315 0.02273 -0.01112
Au7 -0.01287 0.01179 -0.01848
Au8 0.00121 0.00166 -0.00139
Au9 0.00703 0.00801 0.01262
Au10 -0.02033 0.03911 0.01698

Au3 moved by -0.00082 -0.01498 0.00002
Zn1 0.00951 -0.00770 0.01602
Zn2 -0.00006 0.00068 0.00011
Zn3 0.00044 -0.00159 -0.00010
Zn4 0.00016 0.00002 -0.00092
Zn5 -0.00417 0.00722 0.00062
Zn6 -0.00890 -0.00652 -0.01357
Ba1 -0.00003 0.00056 -0.00049
Ba2 -0.00034 -0.00371 -0.00010
Au1 0.00063 -0.00118 0.00191
Au2 -0.00353 0.00151 0.00666
Au3 -0.00283 0.09145 -0.01384
Au4 -0.00072 0.00015 0.00256
Au5 -0.00078 -0.00125 -0.00261
Au6 -0.01642 -0.02333 0.01235
Au7 0.01449 -0.01282 0.02002
Au8 -0.00094 0.00045 -0.00186
Au9 -0.00691 -0.00701 -0.01346
Au10 0.02039 -0.03692 -0.01330

Au3 moved by 0.00209 0.00251 0.01464
Zn1 0.01508 -0.01807 0.02123
Zn2 0.00110 -0.00094 -0.00031
Zn3 -0.00020 0.00031 0.00076
Zn4 -0.00034 -0.00053 0.00085
Zn5 0.01001 -0.00124 -0.00629
Zn6 0.01267 0.01376 0.01224
Ba1 -0.00134 0.00062 0.00292
Ba2 -0.00131 0.00088 -0.00051
Au1 0.00216 -0.00136 0.00232
Au2 -0.01569 -0.00440 0.01769
Au3 -0.03555 -0.00008 -0.09958
Au4 -0.00003 -0.00161 0.00278
Au5 -0.00236 0.00326 0.00273
Au6 -0.00455 -0.00434 -0.00157
Au7 0.01731 -0.02439 0.02773
Au8 0.00059 0.00343 -0.00273
Au9 0.01141 0.01785 0.01781
Au10 -0.00897 0.01684 0.00191

Au3 moved by -0.00209 -0.00251 -0.01464
Zn1 -0.01526 0.01673 -0.02516
Zn2 -0.00057 0.00086 0.00085
Zn3 0.00145 0.00051 -0.00129
Zn4 -0.00002 -0.00088 -0.00145
Zn5 -0.01034 0.00046 0.00844
Zn6 -0.01400 -0.01346 -0.01496
Ba1 0.00170 0.00007 -0.00334
Ba2 0.00021 -0.00092 0.00029
Au1 -0.00036 0.00043 0.00057
Au2 0.01737 0.00501 -0.01546
Au3 0.03375 0.00035 0.10050
Au4 -0.00110 0.00086 -0.00264
Au5 0.00063 -0.00354 -0.00468
Au6 0.00249 0.00512 0.00197
Au7 -0.01527 0.02227 -0.02572
Au8 -0.00029 -0.00131 -0.00054
Au9 -0.01078 -0.01603 -0.01811
Au10 0.01037 -0.01653 0.00073

Au4 moved by 0.01500 0.00005 0.00000
Zn1 0.00578 -0.00017 -0.01615
Zn2 -0.00511 0.01376 -0.00071
Zn3 0.00650 -0.00814 0.01560
Zn4 0.00327 0.00227 -0.00844
Zn5 0.00006 -0.00088 0.00050
Zn6 0.00042 0.00138 -0.00013
Ba1 0.00472 0.00126 -0.00035
Ba2 -0.00070 0.00028 -0.00038
Au1 0.00015 -0.00409 -0.00165
Au2 0.01575 -0.00760 0.02194
Au3 -0.00040 0.00055 0.00072
Au4 -0.08055 0.00372 -0.01355
Au5 -0.00546 -0.00272 -0.00059
Au6 -0.00195 -0.00037 0.00031
Au7 0.00192 -0.00014 0.00027
Au8 0.05700 0.00064 0.00275
Au9 -0.00258 -0.00003 -0.00240
Au10 0.00118 0.00027 0.00226

Au4 moved by -0.01500 -0.00005 0.00000
Zn1 -0.00516 -0.00218 0.01393
Zn2 0.00548 -0.01374 0.00119
Zn3 -0.00523 0.00921 -0.01670
Zn4 -0.00360 -0.00358 0.00747
Zn5 -0.00070 0.00012 0.00172
Zn6 -0.00071 -0.00027 -0.00196
Ba1 -0.00432 -0.00078 -0.00027
Ba2 -0.00042 -0.00031 0.00017
Au1 0.00173 0.00323 0.00454
Au2 -0.01457 0.00752 -0.01784
Au3 -0.00038 0.00025 -0.00031
Au4 0.07981 -0.00653 0.01283
Au5 0.00370 0.00294 -0.00144
Au6 -0.00018 0.00098 0.00024
Au7 -0.00079 -0.00075 0.00057
Au8 -0.05730 0.00307 -0.00583
Au9 0.00227 0.00092 0.00114
Au10 0.00037 -0.00011 0.00054

Au4 moved by 0.00082 0.01498 -0.00002
Zn1 0.00097 -0.00439 0.00140
Zn2 0.01029 0.04801 -0.00407
Zn3 -0.00729 0.00595 -0.01595
Zn4 0.00256 -0.00068 -0.00832
Zn5 -0.00059 -0.00054 0.00170
Zn6 -0.00042 0.00022 -0.00297
Ba1 0.00025 0.00345 0.00126
Ba2 -0.00070 0.00073 -0.00001
Au1 -0.00139 0.00436 0.00550
Au2 -0.00728 -0.00002 -0.00631
Au3 -0.00063 -0.00012 -0.00091
Au4 0.00004 -0.11810 0.03967
Au5 0.00393 0.05770 -0.01680
Au6 -0.00076 -0.00008 0.00160
Au7 0.00084 0.00181 -0.00128
Au8 -0.00126 -0.00055 -0.00047
Au9 -0.00001 0.00278 0.00476
Au10 0.00147 -0.00052 0.00120

Au4 moved by -0.00082 -0.01498 0.00002
Zn1 -0.00022 0.00197 -0.00432
Zn2 -0.00878 -0.04482 0.00418
Zn3 0.00829 -0.00516 0.01498
Zn4 -0.00281 -0.00078 0.00754
Zn5 -0.00004 -0.00021 0.00054
Zn6 0.00010 0.00086 0.00084
Ba1 0.00012 -0.00286 -0.00188
Ba2 -0.00040 -0.00076 -0.00018
Au1 0.00318 -0.00516 -0.00243
Au2 0.00808 0.00052 0.00945
Au3 -0.00017 0.00092 0.00132
Au4 -0.00227 0.11845 -0.04010
Au5 -0.00556 -0.06223 0.01649
Au6 -0.00136 0.00072 -0.00107
Au7 0.00030 -0.00263 0.00206
Au8 0.00170 0.00246 -0.00272
Au9 -0.00025 -0.00197 -0.00634
Au10 0.00008 0.00067 0.00164

Au4 moved by 0.00209 0.00251 0.01464
Zn1 -0.01256 -0.00042 0.02102
Zn2 -0.00056 0.00265 -0.00372
Zn3 0.01627 -0.01566 0.02085
Zn4 -0.00791 -0.00567 0.00476
Zn5 0.00095 -0.00079 0.00035
Zn6 -0.00149 -0.00073 -0.00085
Ba1 0.00104 0.00281 -0.00026
Ba2 -0.00078 0.00036 0.00086
Au1 0.00176 0.00362 0.00246
Au2 0.02070 -0.00852 0.02361
Au3 -0.00089 -0.00206 0.00332
Au4 -0.02380 0.02029 -0.08022
Au5 -0.00161 -0.01283 -0.00247
Au6 -0.00157 0.00006 -0.00105
Au7 0.00118 0.00027 0.00170
Au8 0.00795 0.00130 -0.01083
Au9 -0.00043 0.01570 0.01953
Au10 0.00174 -0.00037 0.00094

Au4 moved by -0.00209 -0.00251 -0.01464
Zn1 0.01234 -0.00192 -0.02258
Zn2 0.00107 -0.00291 0.00419
Zn3 -0.01590 0.01740 -0.02252
Zn4 0.00790 0.00448 -0.00563
Zn5 -0.00154 0.00000 0.00184
Zn6 0.00117 0.00182 -0.00127
Ba1 -0.00066 -0.00219 -0.00028
Ba2 -0.00033 -0.00039 -0.00107
Au1 0.00008 -0.00445 0.00040
Au2 -0.01877 0.00827 -0.01946
Au3 0.00012 0.00282 -0.00282
Au4 0.02273 -0.02071 0.08155
Au5 -0.00011 0.01289 0.00040
Au6 -0.00054 0.00055 0.00158
Au7 -0.00005 -0.00114 -0.00086
Au8 -0.00754 0.00080 0.00758
Au9 0.00024 -0.01585 -0.02286
Au10 -0.00020 0.00053 0.00181

Au5 moved by 0.01500 0.00005 0.00000
Zn1 0.00082 -0.00156 -0.00022
Zn2 -0.00131 -0.00094 0.00073
Zn3 0.00089 0.00079 0.00016
Zn4 -0.00027 -0.00055 0.00001
Zn5 -0.00032 0.00077 0.00168
Zn6 0.01932 -0.00693 -0.02425
Ba1 0.02227 -0.00071 0.00113
Ba2 0.00000 -0.00134 0.00016
Au1 0.01497 0.02668 -0.00475
Au2 0.02342 0.02122 0.01720
Au3 -0.00130 0.00034 -0.00118
Au4 -0.00520 0.00463 -0.00089
Au5 -0.07607 -0.04163 0.01065
Au6 -0.00057 0.00035 0.00055
Au7 0.00015 -0.00099 -0.00026
Au8 0.00225 -0.00066 -0.00258
Au9 -0.00014 0.00015 -0.00018
Au10 0.00109 0.00038 0.00206

Au5 moved by -0.01500 -0.00005 0.00000
Zn1 -0.00003 -0.00083 -0.00266
Zn2 0.00177 0.00117 -0.00010
Zn3 0.00036 0.00003 -0.00072
Zn4 -0.00008 -0.00087 -0.00066
Zn5 -0.00032 -0.00152 0.00057
Zn6 -0.02062 0.00821 0.02356
Ba1 -0.02193 0.00144 -0.00240
Ba2 -0.00111 0.00128 -0.00034
Au1 -0.01376 -0.02870 0.00803
Au2 -0.02202 -0.01958 -0.01332
Au3 0.00052 0.00043 0.00158
Au4 0.00402 -0.00581 0.00122
Au5 0.07543 0.04121 -0.01473
Au6 -0.00154 0.00026 -0.00003
Au7 0.00098 0.00012 0.00114
Au8 -0.00199 0.00275 -0.00068
Au9 -0.00014 0.00064 -0.00121
Au10 0.00045 -0.00024 0.00075

Au5 moved by 0.00082 0.01498 -0.00002
Zn1 -0.00145 0.00090 0.00018
Zn2 -0.01145 0.06497 0.03488
Zn3 0.00028 0.00124 -0.00062
Zn4 0.00021 0.00009 -0.00004
Zn5 0.00033 0.00026 0.00068
Zn6 0.00035 -0.00567 -0.00295
Ba1 0.00152 -0.00336 -0.00155
Ba2 -0.00300 0.00320 -0.00489
Au1 0.02936 0.03220 -0.01114
Au2 0.03227 0.02607 0.02405
Au3 -0.00037 0.00155 0.00341
Au4 -0.00398 0.06221 -0.02386
Au5 -0.04590 -0.18987 -0.01751
Au6 -0.00095 0.00053 0.00007
Au7 0.00135 0.00001 0.00199
Au8 0.00042 0.00482 -0.00213
Au9 -0.00002 0.00072 -0.00218
Au10 0.00104 0.00016 0.00162

Au5 moved by -0.00082 -0.01498 0.00002
Zn1 0.00215 -0.00330 -0.00299
Zn2 0.01262 -0.06917 -0.03695
Zn3 0.00095 -0.00041 0.00005
Zn4 -0.00055 -0.00149 -0.00061
Zn5 -0.00095 -0.00102 0.00157
Zn6 -0.00050 0.00675 0.00069
Ba1 -0.00116 0.00401 0.00102
Ba2 0.00196 -0.00333 0.00487
Au1 -0.02927 -0.03465 0.01484
Au2 -0.02999 -0.02459 -0.01986
Au3 -0.00041 -0.00077 -0.00297
Au4 0.00262 -0.05860 0.02235
Au5 0.04379 0.19001 0.01786
Au6 -0.00118 0.00009 0.00046
Au7 -0.00021 -0.00087 -0.00113
Au8 -0.00015 -0.00272 -0.00114
Au9 -0.00023 0.00007 0.00076
Au10 0.00052 0.00000 0.00118

Au5 moved by 0.00209 0.00251 0.01464
Zn1 -0.00197 0.00059 -0.00079
Zn2 -0.00470 0.04179 0.01758
Zn3 0.00103 0.00034 0.00036
Zn4 -0.00028 -0.00102 0.00020
Zn5 0.00038 -0.00044 0.00128
Zn6 -0.02104 0.00283 0.01757
Ba1 0.00460 -0.00097 0.00819
Ba2 0.00182 -0.00559 0.00487
Au1 0.00158 -0.00326 -0.00233
Au2 0.02548 0.02194 0.01398
Au3 -0.00032 0.00220 0.00399
Au4 -0.00126 -0.00595 -0.00255
Au5 -0.00594 -0.05498 -0.06719
Au6 -0.00174 -0.00013 -0.00018
Au7 0.00037 0.00037 0.00453
Au8 0.00065 0.00221 -0.00084
Au9 -0.00017 -0.00018 0.00010
Au10 0.00151 0.00026 0.00123

Au5 moved by -0.00209 -0.00251 -0.01464
Zn1 0.00271 -0.00298 -0.00211
Zn2 0.00544 -0.04360 -0.01738
Zn3 0.00022 0.00047 -0.00092
Zn4 -0.00007 -0.00040 -0.00087
Zn5 -0.00101 -0.00032 0.00097
Zn6 0.01973 -0.00173 -0.01909
Ba1 -0.00443 0.00170 -0.00891
Ba2 -0.00286 0.00535 -0.00490
Au1 0.00037 0.00258 0.00510
Au2 -0.02359 -0.02039 -0.01055
Au3 -0.00047 -0.00140 -0.00352
Au4 0.00010 0.00506 0.00286
Au5 0.00390 0.05541 0.06451
Au6 -0.00041 0.00075 0.00075
Au7 0.00077 -0.00124 -0.00368
Au8 -0.00038 -0.00009 -0.00238
Au9 -0.00010 0.00095 -0.00148
Au10 0.00007 -0.00012 0.00158

Au6 moved by 0.01500 0.00005 0.00000
Zn1 0.00138 -0.00112 -0.00119
Zn2 0.00243 -0.00001 -0.00086
Zn3 0.01194 -0.01571 0.01774
Zn4 0.00939 0.01185 -0.01213
Zn5 0.00360 -0.01145 0.00542
Zn6 -0.00223 -0.00003 -0.00023
Ba1 0.00007 0.00070 -0.00027
Ba2 0.00950 -0.00132 -0.00175
Au1 0.00084 0.00006 0.00143
Au2 0.00095 0.00021 0.00172
Au3 0.00875 0.01517 -0.00737
Au4 -0.00147 -0.00005 -0.00036
Au5 -0.00039 -0.00001 -0.00173
Au6 -0.07219 0.00226 0.00323
Au7 0.02700 -0.00340 -0.00419
Au8 0.00084 0.00031 -0.00145
Au9 0.00134 -0.00072 -0.00019
Au10 -0.00175 0.00326 0.00219

Au6 moved by -0.01500 -0.00005 0.00000
Zn1 -0.00065 -0.00128 -0.00168
Zn2 -0.00188 -0.00007 0.00138
Zn3 -0.01055 0.01590 -0.01761
Zn4 -0.00994 -0.01387 0.01206
Zn5 -0.00425 0.01122 -0.00340
Zn6 0.00194 0.00108 -0.00171
Ba1 0.00034 0.00001 -0.00023
Ba2 -0.01061 0.00101 0.00122
Au1 0.00099 -0.00094 0.00145
Au2 -0.00021 0.00019 0.00132
Au3 -0.00936 -0.01359 0.00741
Au4 0.00030 -0.00074 0.00056
Au5 -0.00136 -0.00018 -0.00021
Au6 0.07079 -0.00221 -0.00416
Au7 -0.02674 0.00312 0.00593
Au8 -0.00055 0.00178 -0.00182
Au9 -0.00160 0.00151 -0.00118
Au10 0.00333 -0.00292 0.00067

Au6 moved by 0.00082 0.01498 -0.00002
Zn1 0.00022 0.00022 -0.00166
Zn2 0.00046 -0.00081 0.00001
Zn3 -0.01680 0.01194 -0.01992
Zn4 0.01617 0.01059 -0.01701
Zn5 -0.01751 0.02741 -0.00595
Zn6 -0.00174 0.00261 -0.01819
Ba1 0.00048 0.00449 0.00399
Ba2 -0.00028 0.00143 0.00471
Au1 0.00120 -0.00027 0.00230
Au2 0.00026 0.00156 0.00213
Au3 0.02299 0.02360 -0.01232
Au4 -0.00130 -0.00075 -0.00001
Au5 -0.00079 0.00013 -0.00150
Au6 -0.00230 -0.12080 0.05264
Au7 -0.00169 -0.00438 0.00468
Au8 0.00081 0.00106 -0.00279
Au9 -0.00085 0.00223 -0.00160
Au10 0.00067 0.03977 0.01048

Au6 moved by -0.00082 -0.01498 0.00002
Zn1 0.00050 -0.00260 -0.00125
Zn2 0.00008 0.00071 0.00049
Zn3 0.01865 -0.01133 0.02012
Zn4 -0.01719 -0.01239 0.01715
Zn5 0.01578 -0.02656 0.00761
Zn6 0.00141 -0.00158 0.01579
Ba1 -0.00006 -0.00367 -0.00432
Ba2 -0.00085 -0.00152 -0.00506
Au1 0.00062 -0.00060 0.00062
Au2 0.00047 -0.00116 0.00091
Au3 -0.02255 -0.02159 0.01202
Au4 0.00015 -0.00006 0.00023
Au5 -0.00094 -0.00032 -0.00042
Au6 0.00021 0.12255 -0.05184
Au7 0.00286 0.00334 -0.00385
Au8 -0.00052 0.00107 -0.00044
Au9 0.00055 -0.00144 0.00025
Au10 0.00081 -0.04285 -0.00801

Au6 moved by 0.00209 0.00251 0.01464
Zn1 0.00096 -0.00143 -0.00067
Zn2 0.00037 -0.00063 0.00127
Zn3 0.01756 -0.01645 0.02064
Zn4 -0.00799 -0.00970 0.00675
Zn5 0.00303 -0.00613 0.00112
Zn6 0.00300 -0.00887 0.03091
Ba1 0.00014 0.00553 0.00505
Ba2 -0.00115 0.00367 0.00426
Au1 0.00055 0.00120 0.00551
Au2 0.00038 -0.00070 0.00345
Au3 -0.00610 -0.00485 -0.00112
Au4 -0.00078 0.00089 -0.00152
Au5 -0.00051 -0.00025 -0.00164
Au6 -0.00741 0.03112 -0.07687
Au7 -0.00145 0.00273 0.00074
Au8 -0.00022 -0.00121 0.00183
Au9 -0.00070 0.00222 -0.00021
Au10 0.00030 0.00286 0.00049

Au6 moved by -0.00209 -0.00251 -0.01464
Zn1 -0.00023 -0.00098 -0.00222
Zn2 0.00016 0.00052 -0.00071
Zn3 -0.01549 0.01626 -0.02042
Zn4 0.00736 0.00795 -0.00729
Zn5 -0.00364 0.00537 0.00118
Zn6 -0.00340 0.01106 -0.03542
Ba1 0.00029 -0.00459 -0.00535
Ba2 -0.00001 -0.00383 -0.00455
Au1 0.00129 -0.00213 -0.00263
Au2 0.00034 0.00110 -0.00043
Au3 0.00526 0.00561 0.00164
Au4 -0.00037 -0.00168 0.00172
Au5 -0.00122 0.00006 -0.00032
Au6 0.00483 -0.03037 0.07863
Au7 0.00265 -0.00355 -0.00005
Au8 0.00050 0.00331 -0.00500
Au9 0.00042 -0.00139 -0.00120
Au10 0.00125 -0.00273 0.00241

Au7 moved by 0.01500 0.00005 0.00000
Zn1 -0.00008 -0.00089 -0.00062
Zn2 -0.00021 -0.00223 0.00676
Zn3 0.00710 0.00957 -0.00564
Zn4 0.00544 -0.01565 0.00434
Zn5 0.00567 0.00720 -0.00645
Zn6 0.00159 0.00048 -0.00201
Ba1 0.01092 -0.00203 -0.00352
Ba2 -0.00055 0.00049 -0.00016
Au1 0.00138 -0.00049 0.00117
Au2 0.00066 -0.00018 0.00170
Au3 0.00774 -0.01345 0.01776
Au4 0.00079 -0.00018 0.00050
Au5 -0.00129 0.00071 -0.00124
Au6 0.02625 -0.00376 -0.00545
Au7 -0.06840 0.01951 -0.00713
Au8 0.00108 0.00027 -0.00170
Au9 -0.00022 0.00219 -0.00006
Au10 0.00215 -0.00156 0.00176

Au7 moved by -0.01500 -0.00005 0.00000
Zn1 0.00081 -0.00151 -0.00228
Zn2 0.00063 0.00219 -0.00638
Zn3 -0.00608 -0.00941 0.00537
Zn4 -0.00572 0.01362 -0.00479
Zn5 -0.00618 -0.00758 0.00829
Zn6 -0.00190 0.00062 -0.00011
Ba1 -0.01057 0.00302 0.00332
Ba2 -0.00055 -0.00054 -0.00009
Au1 0.00045 -0.00042 0.00173
Au2 0.00007 0.00055 0.00137
Au3 -0.00858 0.01472 -0.01794
Au4 -0.00193 -0.00059 -0.00031
Au5 -0.00046 -0.00091 -0.00068
Au6 -0.02750 0.00379 0.00512
Au7 0.06895 -0.01963 0.00928
Au8 -0.00080 0.00183 -0.00155
Au9 -0.00006 -0.00145 -0.00137
Au10 -0.00058 0.00170 0.00105

Au7 moved by 0.00082 0.01498 -0.00002
Zn1 -0.00040 -0.00154 -0.00232
Zn2 -0.00220 0.00311 -0.01792
Zn3 0.01470 0.01724 -0.00648
Zn4 -0.01634 0.02767 -0.00683
Zn5 0.01056 0.00636 -0.00938
Zn6 -0.00009 0.00026 -0.00155
Ba1 -0.00265 0.00150 0.00428
Ba2 -0.00041 0.00363 0.00379
Au1 0.00114 -0.00040 0.00154
Au2 0.00096 -0.00019 0.00094
Au3 -0.01772 0.01297 -0.02286
Au4 -0.00020 0.00181 0.00044
Au5 -0.00145 0.00042 -0.00018
Au6 -0.00287 -0.00351 0.00428
Au7 0.01665 -0.09836 0.04963
Au8 -0.00025 0.00224 -0.00167
Au9 0.00090 0.02532 0.00405
Au10 -0.00035 0.00149 0.00024

Au7 moved by -0.00082 -0.01498 0.00002
Zn1 0.00110 -0.00084 -0.00059
Zn2 0.00280 -0.00310 0.01873
Zn3 -0.01450 -0.01759 0.00638
Zn4 0.01721 -0.03085 0.00668
Zn5 -0.01076 -0.00689 0.01108
Zn6 -0.00022 0.00086 -0.00056
Ba1 0.00303 -0.00075 -0.00468
Ba2 -0.00071 -0.00377 -0.00419
Au1 0.00066 -0.00049 0.00134
Au2 -0.00023 0.00056 0.00210
Au3 0.01642 -0.01200 0.02250
Au4 -0.00094 -0.00263 -0.00019
Au5 -0.00030 -0.00062 -0.00179
Au6 0.00066 0.00427 -0.00375
Au7 -0.01563 0.09789 -0.04866
Au8 0.00054 -0.00014 -0.00157
Au9 -0.00107 -0.02254 -0.00537
Au10 0.00194 -0.00135 0.00255

Au7 moved by 0.00209 0.00251 0.01464
Zn1 0.00039 -0.00074 -0.00159
Zn2 0.00524 -0.01244 0.03884
Zn3 -0.00152 -0.00030 -0.00044
Zn4 0.00344 -0.00726 -0.00068
Zn5 -0.00639 -0.00670 0.00645
Zn6 0.00025 0.00013 -0.00019
Ba1 -0.00148 0.00385 0.00375
Ba2 -0.00029 0.00513 0.00442
Au1 0.00142 -0.00087 0.00193
Au2 0.00030 -0.00103 0.00274
Au3 0.01666 -0.01859 0.02553
Au4 -0.00048 -0.00163 0.00178
Au5 -0.00174 0.00169 0.00305
Au6 -0.00285 0.00357 0.00066
Au7 -0.01365 0.03400 -0.08775
Au8 0.00027 -0.00016 0.00001
Au9 0.00003 -0.00052 -0.00027
Au10 0.00040 0.00186 0.00175

Au7 moved by -0.00209 -0.00251 -0.01464
Zn1 0.00032 -0.00165 -0.00132
Zn2 -0.00432 0.01112 -0.03554
Zn3 0.00280 0.00115 -0.00013
Zn4 -0.00384 0.00590 -0.00008
Zn5 0.00599 0.00619 -0.00436
Zn6 -0.00055 0.00099 -0.00197
Ba1 0.00191 -0.00303 -0.00422
Ba2 -0.00083 -0.00540 -0.00485
Au1 0.00039 -0.00003 0.00099
Au2 0.00043 0.00143 0.00027
Au3 -0.01838 0.02062 -0.02629
Au4 -0.00068 0.00082 -0.00159
Au5 -0.00006 -0.00182 -0.00501
Au6 0.00064 -0.00302 0.00001
Au7 0.01525 -0.03509 0.08745
Au8 0.00004 0.00226 -0.00324
Au9 -0.00028 0.00132 -0.00117
Au10 0.00116 -0.00175 0.00106

Au8 moved by 0.01500 0.00005 0.00000
Zn1 0.00510 -0.00675 0.01142
Zn2 0.02815 -0.02169 0.00327
Zn3 0.01093 0.00352 -0.02003
Zn4 0.00954 -0.00222 0.02753
Zn5 -0.00011 -0.00034 0.00089
Zn6 -0.00002 0.00046 -0.00087
Ba1 -0.00050 0.00092 -0.00056
Ba2 -0.00077 -0.00066 -0.00041
Au1 0.01882 0.02977 0.02436
Au2 0.00295 0.00832 -0.00997
Au3 -0.00036 0.00147 0.00049
Au4 0.05690 -0.00589 0.00062
Au5 0.00125 0.00008 -0.00076
Au6 -0.00037 0.00094 -0.00031
Au7 0.00150 -0.00088 0.00046
Au8 -0.13558 -0.00707 -0.03588
Au9 0.00121 0.00004 -0.00143
Au10 0.00135 -0.00001 0.00119

Au8 moved by -0.01500 -0.00005 0.00000
Zn1 -0.00428 0.00423 -0.01380
Zn2 -0.02911 0.02319 -0.00314
Zn3 -0.00936 -0.00261 0.01850
Zn4 -0.00993 0.00089 -0.02912
Zn5 -0.00052 -0.00041 0.00134
Zn6 -0.00029 0.00065 -0.00122
Ba1 0.00091 -0.00028 -0.00001
Ba2 -0.00036 0.00064 0.00023
Au1 -0.01664 -0.02965 -0.02053
Au2 -0.00211 -0.00814 0.01324
Au3 -0.00043 -0.00068 -0.00004
Au4 -0.05742 0.00337 -0.00053
Au5 -0.00297 -0.00028 -0.00116
Au6 -0.00175 -0.00031 0.00086
Au7 -0.00037 0.00000 0.00036
Au8 0.13589 0.00849 0.03336
Au9 -0.00146 0.00075 0.00001
Au10 0.00021 0.00017 0.00165

Au8 moved by 0.00082 0.01498 -0.00002
Zn1 -0.00343 -0.00167 -0.00739
Zn2 -0.01261 0.01248 -0.00135
Zn3 0.00443 0.00102 -0.00356
Zn4 -0.00081 -0.00288 0.00034
Zn5 0.00058 0.00030 0.00050
Zn6 0.00024 0.00214 -0.00167
Ba1 0.00025 0.00685 0.00297
Ba2 -0.00011 0.00005 0.00083
Au1 0.02104 0.02552 0.02249
Au2 0.00844 0.01256 -0.01514
Au3 -0.00119 0.00110 0.00266
Au4 0.00128 -0.00199 0.00079
Au5 -0.00247 0.00378 -0.00018
Au6 -0.00175 0.00038 -0.00199
Au7 -0.00017 0.00078 -0.00092
Au8 -0.01481 -0.06231 -0.00278
Au9 0.00059 0.00142 0.00140
Au10 0.00051 0.00047 0.00299

Au8 moved by -0.00082 -0.01498 0.00002
Zn1 0.00424 -0.00063 0.00455
Zn2 0.01230 -0.01224 0.00170
Zn3 -0.00325 -0.00030 0.00311
Zn4 0.00060 0.00149 -0.00076
Zn5 -0.00120 -0.00106 0.00174
Zn6 -0.00053 -0.00102 -0.00041
Ba1 0.00016 -0.00643 -0.00367
Ba2 -0.00101 -0.00009 -0.00097
Au1 -0.01800 -0.02544 -0.01833
Au2 -0.00816 -0.01279 0.01912
Au3 0.00043 -0.00032 -0.00223
Au4 -0.00257 0.00139 -0.00064
Au5 0.00073 -0.00398 -0.00172
Au6 -0.00036 0.00023 0.00251
Au7 0.00129 -0.00164 0.00175
Au8 0.01511 0.06376 -0.00276
Au9 -0.00082 -0.00064 -0.00281
Au10 0.00103 -0.00031 -0.00018

Au8 moved by 0.00209 0.00251 0.01464
Zn1 0.01175 -0.00960 0.01643
Zn2 0.00891 -0.00614 -0.00065
Zn3 -0.01415 -0.00264 0.02005
Zn4 0.02348 -0.00094 0.04425
Zn5 -0.00047 -0.00111 0.00216
Zn6 0.00150 -0.00066 -0.00033
Ba1 0.00003 0.00360 0.00100
Ba2 -0.00119 0.00149 0.00127
Au1 0.02422 0.03720 0.02298
Au2 -0.00934 -0.01276 0.01547
Au3 -0.00042 0.00089 -0.00048
Au4 0.01135 -0.00040 -0.00967
Au5 -0.00178 0.00015 0.00018
Au6 -0.00090 -0.00074 0.00338
Au7 0.00049 -0.00034 0.00184
Au8 -0.05426 -0.00936 -0.12336
Au9 0.00020 0.00127 0.00087
Au10 0.00057 0.00010 0.00462

Au8 moved by -0.00209 -0.00251 -0.01464
Zn1 -0.01028 0.00673 -0.01832
Zn2 -0.00840 0.00603 0.00128
Zn3 0.01651 0.00366 -0.02169
Zn4 -0.02588 -0.00027 -0.04804
Zn5 -0.00016 0.00035 0.00007
Zn6 -0.00180 0.00176 -0.00176
Ba1 0.00038 -0.00298 -0.00154
Ba2 0.00001 -0.00148 -0.00142
Au1 -0.02089 -0.03624 -0.01908
Au2 0.00965 0.01253 -0.01206
Au3 -0.00037 -0.00007 0.00092
Au4 -0.01254 -0.00035 0.00985
Au5 0.00006 -0.00033 -0.00209
Au6 -0.00122 0.00138 -0.00289
Au7 0.00063 -0.00054 -0.00102
Au8 0.05374 0.01032 0.12192
Au9 -0.00047 -0.00051 -0.00229
Au10 0.00101 0.00000 -0.00185

Au9 moved by 0.01500 0.00005 0.00000
Zn1 0.00133 -0.00032 -0.00119
Zn2 0.00115 -0.00010 0.00046
Zn3 0.00589 -0.01123 -0.00348
Zn4 0.01213 0.01932 0.00603
Zn5 0.01138 -0.01724 -0.01838
Zn6 -0.00141 0.00054 -0.00059
Ba1 0.01520 0.00059 -0.00007
Ba2 -0.00113 -0.00021 0.00014
Au1 0.00136 -0.00046 0.00167
Au2 0.00075 -0.00003 0.00185
Au3 0.00501 0.00695 0.00951
Au4 -0.00298 -0.00015 0.00004
Au5 -0.00087 0.00001 -0.00101
Au6 0.00043 -0.00047 -0.00038
Au7 0.00051 0.00066 0.00038
Au8 0.00147 0.00170 -0.00156
Au9 -0.06664 -0.00058 0.00699
Au10 0.01642 0.00101 -0.00040

Au9 moved by -0.01500 -0.00005 0.00000
Zn1 -0.00060 -0.00208 -0.00168
Zn2 -0.00062 0.00001 0.00003
Zn3 -0.00473 0.01259 0.00315
Zn4 -0.01210 -0.01969 -0.00636
Zn5 -0.01179 0.01582 0.01983
Zn6 0.00110 0.00053 -0.00154
Ba1 -0.01476 -0.00024 -0.00005
Ba2 0.00000 0.00019 -0.00039
Au1 0.00046 -0.00043 0.00121
Au2 -0.00001 0.00041 0.00122
Au3 -0.00586 -0.00649 -0.00948
Au4 0.00186 -0.00067 0.00001
Au5 -0.00087 -0.00020 -0.00090
Au6 -0.00252 0.00109 0.00091
Au7 0.00066 -0.00150 0.00041
Au8 -0.00119 0.00042 -0.00166
Au9 0.06591 0.00078 -0.00742
Au10 -0.01496 -0.00054 0.00271

Au9 moved by 0.00082 0.01498 -0.00002
Zn1 0.00075 -0.00082 -0.00162
Zn2 0.00027 0.00212 -0.00057
Zn3 -0.01696 0.02573 0.00580
Zn4 0.02490 0.03141 0.00784
Zn5 -0.01917 0.01255 0.02233
Zn6 -0.00026 0.00018 -0.00082
Ba1 0.00191 0.00147 -0.00497
Ba2 -0.00050 0.00288 -0.00386
Au1 0.00115 -0.00056 0.00199
Au2 0.00009 0.00061 0.00132
Au3 0.01192 0.00749 0.01479
Au4 -0.00120 0.00203 0.01603
Au5 -0.00113 0.00025 -0.00157
Au6 -0.00210 0.00217 0.00190
Au7 0.00224 0.02246 -0.00480
Au8 -0.00013 0.00215 -0.00084
Au9 -0.00437 -0.10973 -0.05124
Au10 0.00258 -0.00238 -0.00169

Au9 moved by -0.00082 -0.01498 0.00002
Zn1 -0.00003 -0.00158 -0.00126
Zn2 0.00028 -0.00220 0.00113
Zn3 0.01712 -0.02349 -0.00582
Zn4 -0.02361 -0.03099 -0.00791
Zn5 0.01919 -0.01352 -0.02094
Zn6 -0.00004 0.00089 -0.00133
Ba1 -0.00156 -0.00082 0.00459
Ba2 -0.00060 -0.00281 0.00345
Au1 0.00067 -0.00033 0.00089
Au2 0.00062 -0.00025 0.00174
Au3 -0.01311 -0.00693 -0.01502
Au4 0.00003 -0.00283 -0.01549
Au5 -0.00063 -0.00043 -0.00037
Au6 -0.00002 -0.00154 -0.00139
Au7 -0.00122 -0.02530 0.00574
Au8 0.00043 -0.00002 -0.00240
Au9 0.00350 0.10968 0.04990
Au10 -0.00102 0.00245 0.00448

Au9 moved by 0.00209 0.00251 0.01464
Zn1 0.00164 -0.00110 -0.00060
Zn2 0.00096 0.00161 0.00084
Zn3 -0.00750 0.01196 0.00032
Zn4 0.01466 0.01715 0.00129
Zn5 -0.02439 0.02111 0.02790
Zn6 -0.00096 -0.00025 -0.00125
Ba1 0.00255 -0.00521 0.00367
Ba2 -0.00093 -0.00456 0.00393
Au1 0.00225 -0.00056 0.00122
Au2 0.00032 0.00132 0.00464
Au3 0.01427 0.01406 0.01753
Au4 -0.00282 0.00602 0.02419
Au5 -0.00041 -0.00151 -0.00010
Au6 -0.00055 -0.00041 0.00104
Au7 0.00147 0.00823 -0.00087
Au8 -0.00044 0.00343 -0.00016
Au9 -0.00238 -0.06767 -0.08370
Au10 0.00225 -0.00362 0.00011

Au9 moved by -0.00209 -0.00251 -0.01464
Zn1 -0.00092 -0.00129 -0.00228
Zn2 -0.00040 -0.00168 -0.00033
Zn3 0.00860 -0.01093 -0.00093
Zn4 -0.01467 -0.01812 -0.00211
Zn5 0.02501 -0.02297 -0.02667
Zn6 0.00066 0.00134 -0.00090
Ba1 -0.00204 0.00577 -0.00416
Ba2 -0.00020 0.00470 -0.00432
Au1 -0.00042 -0.00034 0.00167
Au2 0.00041 -0.00097 -0.00162
Au3 -0.01599 -0.01429 -0.01819
Au4 0.00151 -0.00597 -0.02208
Au5 -0.00134 0.00128 -0.00182
Au6 -0.00156 0.00104 -0.00051
Au7 -0.00033 -0.00918 0.00174
Au8 0.00073 -0.00130 -0.00307
Au9 0.00177 0.06904 0.08279
Au10 -0.00082 0.00387 0.00279

Au10 moved by 0.01500 0.00005 0.00000
Zn1 -0.00019 -0.00093 -0.00184
Zn2 -0.00034 0.00020 0.00051
Zn3 0.00423 0.00404 0.00487
Zn4 0.01181 -0.01557 -0.01956
Zn5 0.00666 0.01030 0.00538
Zn6 0.00044 0.00029 -0.00108
Ba1 -0.00057 0.00012 0.00051
Ba2 0.01683 -0.00066 0.00099
Au1 0.00142 -0.00020 0.00172
Au2 0.00205 0.00064 0.00210
Au3 0.00657 -0.02060 -0.00722
Au4 -0.00018 0.00028 0.00092
Au5 -0.00056 0.00015 -0.00031
Au6 -0.00360 0.00043 0.00013
Au7 0.00192 -0.00165 0.00005
Au8 0.00072 0.00076 -0.00190
Au9 0.01561 0.00116 -0.00129
Au10 -0.06284 0.02123 0.01599

Au10 moved by -0.01500 -0.00005 0.00000
Zn1 0.00092 -0.00147 -0.00105
Zn2 0.00086 -0.00028 0.00002
Zn3 -0.00291 -0.00297 -0.00512
Zn4 -0.01237 0.01480 0.01974
Zn5 -0.00754 -0.01181 -0.00336
Zn6 -0.00075 0.00081 -0.00101
Ba1 0.00099 0.00054 -0.00099
Ba2 -0.01803 0.00103 -0.00167
Au1 0.00040 -0.00071 0.00115
Au2 -0.00132 -0.00027 0.00093
Au3 -0.00734 0.02066 0.00739
Au4 -0.00099 -0.00106 -0.00072
Au5 -0.00120 -0.00034 -0.00160
Au6 0.00146 0.00000 0.00044
Au7 -0.00081 0.00078 0.00079
Au8 -0.00042 0.00134 -0.00139
Au9 -0.01577 -0.00069 0.00040
Au10 0.06482 -0.02034 -0.01394

Au10 moved by 0.00082 0.01498 -0.00002
Zn1 0.00109 -0.00013 0.00692
Zn2 0.00006 -0.00010 0.00054
Zn3 0.00898 0.00431 0.00823
Zn4 -0.01880 0.00947 0.02214
Zn5 0.01686 0.02093 0.00535
Zn6 0.00053 0.00296 -0.00178
Ba1 0.00055 0.00301 -0.00329
Ba2 -0.00194 0.00273 -0.00638
Au1 0.00058 -0.00032 0.00215
Au2 -0.00041 0.00093 0.00284
Au3 -0.02731 0.03777 0.01369
Au4 -0.00037 -0.00096 -0.00023
Au5 -0.00056 -0.00002 -0.00078
Au6 0.00181 0.04307 -0.00428
Au7 -0.00099 0.00102 0.00224
Au8 0.00009 0.00144 -0.00165
Au9 0.00150 -0.00196 -0.00426
Au10 0.01832 -0.12415 -0.04144

Au10 moved by -0.00082 -0.01498 0.00002
Zn1 -0.00035 -0.00227 -0.01003
Zn2 0.00045 0.00002 -0.00001
Zn3 -0.00745 -0.00337 -0.00837
Zn4 0.01794 -0.01084 -0.02210
Zn5 -0.01871 -0.02308 -0.00348
Zn6 -0.00085 -0.00186 -0.00038
Ba1 -0.00015 -0.00239 0.00293
Ba2 0.00087 -0.00276 0.00601
Au1 0.00126 -0.00060 0.00078
Au2 0.00113 -0.00059 0.00019
Au3 0.02814 -0.03906 -0.01413
Au4 -0.00079 0.00017 0.00045
Au5 -0.00121 -0.00017 -0.00112
Au6 -0.00378 -0.03920 0.00496
Au7 0.00212 -0.00188 -0.00136
Au8 0.00021 0.00068 -0.00161
Au9 -0.00179 0.00286 0.00287
Au10 -0.01706 0.12434 0.04440

Au10 moved by 0.00209 0.00251 0.01464
Zn1 0.00134 -0.00013 0.00813
Zn2 0.00033 -0.00084 -0.00053
Zn3 0.01009 0.00638 0.00989
Zn4 -0.02334 0.01837 0.02802
Zn5 0.00897 0.00984 0.00259
Zn6 0.00053 0.00199 -0.00033
Ba1 -0.00007 -0.00277 0.00267
Ba2 0.00193 -0.00471 0.00330
Au1 0.00139 -0.00209 0.00247
Au2 0.00046 0.00176 0.00395
Au3 -0.01370 0.01928 0.00102
Au4 0.00034 -0.00066 -0.00034
Au5 -0.00014 0.00013 -0.00114
Au6 -0.00023 0.01626 -0.00318
Au7 0.00082 -0.00150 0.00116
Au8 -0.00002 0.00266 0.00137
Au9 0.00076 -0.00286 -0.00208
Au10 0.01052 -0.06109 -0.05699

Au10 moved by -0.00209 -0.00251 -0.01464
Zn1 -0.00057 -0.00272 -0.01210
Zn2 0.00018 0.00074 0.00105
Zn3 -0.00824 -0.00499 -0.00980
Zn4 0.02171 -0.01871 -0.02750
Zn5 -0.00980 -0.01087 -0.00026
Zn6 -0.00084 -0.00090 -0.00179
Ba1 0.00049 0.00329 -0.00305
Ba2 -0.00317 0.00478 -0.00354
Au1 0.00045 0.00124 0.00042
Au2 0.00025 -0.00141 -0.00093
Au3 0.01315 -0.01884 -0.00042
Au4 -0.00151 -0.00013 0.00058
Au5 -0.00162 -0.00031 -0.00077
Au6 -0.00192 -0.01552 0.00362
Au7 0.00029 0.00062 -0.00032
Au8 0.00031 -0.00052 -0.00455
Au9 -0.00086 0.00357 0.00058
Au10 -0.00830 0.06069 0.05879
```

### The stretched cell

Its vectors, as rows in Å, are:

```
 5.5159   0.0166  -0.0045
 0.4006   7.3569   0.0094
 1.2805   1.5644   9.0313
```

It returned this stress in GPa, positive in tension:

```
 1.0712  -0.0018   0.0007
-0.0018   1.0707  -0.0021
 0.0007  -0.0021   1.0594
```

So its pressure is -1.0670 GPa from the relaxed cell's -0.0001, at a volume +1.20% from it. The largest force left on an atom is 2.5 meV/Å. Its displaced cells returned these forces in eV/Å, with the shifts in Å:

```
at rest
Zn1 -0.00120 -0.00055 -0.00039
Zn2 0.00008 0.00004 0.00019
Zn3 -0.00018 0.00041 0.00005
Zn4 0.00091 -0.00036 0.00015
Zn5 0.00032 -0.00054 0.00036
Zn6 -0.00004 -0.00008 -0.00027
Ba1 0.00040 0.00022 0.00022
Ba2 0.00015 0.00080 -0.00031
Au1 0.00039 -0.00056 -0.00074
Au2 0.00068 0.00088 0.00132
Au3 -0.00091 0.00047 -0.00122
Au4 0.00062 0.00040 -0.00051
Au5 0.00027 -0.00078 0.00105
Au6 -0.00105 0.00027 0.00037
Au7 0.00055 -0.00059 -0.00013
Au8 -0.00016 0.00081 -0.00125
Au9 -0.00028 0.00069 -0.00073
Au10 -0.00053 -0.00154 0.00184

Zn1 moved by 0.01500 0.00005 -0.00001
Zn1 -0.05259 -0.00787 -0.01277
Zn2 0.00100 0.00102 0.00079
Zn3 -0.00005 0.00050 -0.00014
Zn4 0.00104 -0.00045 -0.00078
Zn5 0.00184 0.00067 -0.00403
Zn6 -0.00432 0.00476 -0.00167
Ba1 0.00015 0.00027 0.00036
Ba2 0.00543 0.00072 -0.00065
Au1 -0.00132 0.00063 -0.00051
Au2 0.03127 0.01333 0.00612
Au3 0.00731 -0.00802 0.01312
Au4 0.00561 0.00076 -0.01199
Au5 0.00062 -0.00242 -0.00105
Au6 -0.00008 0.00008 0.00090
Au7 0.00013 -0.00125 0.00007
Au8 0.00410 -0.00294 0.00895
Au9 0.00057 0.00102 0.00035
Au10 -0.00073 -0.00080 0.00295

Zn1 moved by -0.01500 -0.00005 0.00001
Zn1 0.05235 0.00841 0.01236
Zn2 -0.00085 -0.00094 -0.00043
Zn3 -0.00032 0.00033 0.00025
Zn4 0.00077 -0.00027 0.00105
Zn5 -0.00120 -0.00179 0.00489
Zn6 0.00432 -0.00492 0.00115
Ba1 0.00064 0.00016 0.00007
Ba2 -0.00514 0.00106 0.00013
Au1 0.00205 -0.00209 -0.00090
Au2 -0.03211 -0.01268 -0.00373
Au3 -0.00908 0.00859 -0.01497
Au4 -0.00429 0.00003 0.01045
Au5 -0.00012 0.00082 0.00313
Au6 -0.00202 0.00047 -0.00016
Au7 0.00097 0.00007 -0.00031
Au8 -0.00450 0.00472 -0.01185
Au9 -0.00113 0.00036 -0.00180
Au10 -0.00034 -0.00232 0.00068

Zn1 moved by 0.00082 0.01498 0.00002
Zn1 -0.01167 -0.09013 0.03643
Zn2 0.00005 -0.00006 -0.00132
Zn3 -0.00034 -0.00002 0.00012
Zn4 0.00095 -0.00020 -0.00045
Zn5 0.00258 -0.00026 -0.00488
Zn6 0.00242 0.02440 -0.00231
Ba1 0.00046 0.00125 -0.00020
Ba2 0.00033 0.00452 0.00208
Au1 0.00576 0.04914 -0.01343
Au2 0.01402 0.00514 0.00437
Au3 -0.01155 0.00620 -0.01542
Au4 0.00203 -0.00220 -0.00026
Au5 -0.00007 0.00094 0.00231
Au6 -0.00098 0.00157 -0.00003
Au7 0.00088 -0.00097 0.00038
Au8 -0.00523 0.00043 -0.00795
Au9 0.00073 0.00102 -0.00078
Au10 -0.00034 -0.00078 0.00135

Zn1 moved by -0.00082 -0.01498 -0.00002
Zn1 0.00972 0.08675 -0.03680
Zn2 0.00013 0.00012 0.00169
Zn3 -0.00002 0.00086 0.00000
Zn4 0.00086 -0.00052 0.00072
Zn5 -0.00197 -0.00079 0.00567
Zn6 -0.00275 -0.02586 0.00206
Ba1 0.00032 -0.00080 0.00061
Ba2 -0.00001 -0.00285 -0.00261
Au1 -0.00487 -0.04667 0.01067
Au2 -0.01314 -0.00336 -0.00180
Au3 0.01002 -0.00531 0.01344
Au4 -0.00085 0.00305 -0.00068
Au5 0.00063 -0.00247 -0.00025
Au6 -0.00114 -0.00105 0.00079
Au7 0.00022 -0.00022 -0.00062
Au8 0.00485 0.00109 0.00540
Au9 -0.00129 0.00037 -0.00070
Au10 -0.00073 -0.00234 0.00241

Zn1 moved by 0.00208 0.00254 0.01464
Zn1 -0.02262 0.02024 -0.06243
Zn2 -0.00107 -0.00172 0.00034
Zn3 0.00034 0.00008 0.00149
Zn4 0.00045 -0.00061 0.00151
Zn5 -0.00501 -0.00361 0.00407
Zn6 -0.00121 -0.00066 -0.00380
Ba1 0.00042 0.00095 0.00096
Ba2 0.00012 0.00328 -0.00011
Au1 0.00051 -0.01090 -0.00084
Au2 0.01011 0.00621 -0.00165
Au3 0.01640 -0.01626 0.02023
Au4 -0.01049 0.00326 0.01680
Au5 0.00145 0.00063 0.00120
Au6 -0.00066 0.00031 0.00115
Au7 0.00130 -0.00151 -0.00022
Au8 0.01071 -0.00559 0.01410
Au9 0.00026 0.00059 0.00007
Au10 -0.00102 0.00530 0.00715

Zn1 moved by -0.00208 -0.00254 -0.01464
Zn1 0.01938 -0.02086 0.06164
Zn2 0.00120 0.00183 0.00005
Zn3 -0.00069 0.00078 -0.00141
Zn4 0.00133 -0.00008 -0.00125
Zn5 0.00552 0.00242 -0.00323
Zn6 0.00116 0.00061 0.00329
Ba1 0.00037 -0.00055 -0.00054
Ba2 0.00021 -0.00165 -0.00051
Au1 0.00023 0.00957 -0.00055
Au2 -0.00880 -0.00447 0.00444
Au3 -0.01736 0.01619 -0.02169
Au4 0.01261 -0.00254 -0.01899
Au5 -0.00090 -0.00219 0.00091
Au6 -0.00146 0.00022 -0.00042
Au7 -0.00017 0.00031 0.00001
Au8 -0.01174 0.00765 -0.01753
Au9 -0.00082 0.00080 -0.00154
Au10 -0.00006 -0.00803 -0.00268

Zn2 moved by 0.01500 0.00005 -0.00001
Zn1 -0.00027 -0.00065 -0.00165
Zn2 -0.04763 0.01918 0.01583
Zn3 0.00350 0.00210 0.00309
Zn4 0.00138 -0.00650 -0.00990
Zn5 0.00044 -0.00039 -0.00012
Zn6 0.00121 -0.00104 -0.00104
Ba1 0.00754 0.00157 -0.00019
Ba2 0.00077 0.00146 -0.00047
Au1 0.01215 -0.00080 -0.01557
Au2 0.00070 0.00150 0.00237
Au3 -0.00133 0.00083 -0.00038
Au4 -0.00461 0.00906 -0.00213
Au5 -0.00051 -0.01194 -0.00151
Au6 0.00101 0.00028 0.00013
Au7 0.00064 -0.00278 0.00440
Au8 0.02553 -0.01089 0.00537
Au9 0.00058 0.00060 -0.00025
Au10 -0.00110 -0.00160 0.00202

Zn2 moved by -0.01500 -0.00005 0.00001
Zn1 -0.00212 -0.00047 0.00092
Zn2 0.04688 -0.01752 -0.01638
Zn3 -0.00390 -0.00134 -0.00313
Zn4 0.00032 0.00570 0.01008
Zn5 0.00019 -0.00070 0.00087
Zn6 -0.00126 0.00090 0.00052
Ba1 -0.00672 -0.00091 0.00053
Ba2 -0.00047 0.00015 -0.00013
Au1 -0.01207 -0.00019 0.01503
Au2 0.00066 0.00028 0.00024
Au3 -0.00050 0.00012 -0.00208
Au4 0.00603 -0.00835 0.00109
Au5 0.00115 0.01000 0.00344
Au6 -0.00314 0.00026 0.00060
Au7 0.00056 0.00153 -0.00444
Au8 -0.02450 0.01124 -0.00759
Au9 -0.00115 0.00080 -0.00120
Au10 0.00004 -0.00149 0.00165

Zn2 moved by 0.00082 0.01498 0.00002
Zn1 -0.00018 -0.00069 -0.00236
Zn2 0.01634 -0.12861 -0.02796
Zn3 0.00247 0.00096 0.00441
Zn4 -0.00730 0.00757 0.01754
Zn5 0.00032 -0.00063 -0.00005
Zn6 -0.00130 0.00105 0.00211
Ba1 0.00355 0.00649 -0.00257
Ba2 0.00034 -0.00035 -0.00084
Au1 -0.00439 -0.00532 0.00096
Au2 0.00004 0.00284 0.00086
Au3 -0.00078 -0.00027 -0.00194
Au4 0.01214 0.04142 -0.00693
Au5 -0.00064 0.06095 0.03105
Au6 -0.00094 -0.00045 -0.00010
Au7 -0.00133 0.00225 -0.01002
Au8 -0.01775 0.01165 -0.00570
Au9 -0.00026 0.00275 0.00056
Au10 -0.00034 -0.00163 0.00098

Zn2 moved by -0.00082 -0.01498 -0.00002
Zn1 -0.00223 -0.00040 0.00165
Zn2 -0.01590 0.12856 0.02635
Zn3 -0.00292 -0.00011 -0.00442
Zn4 0.00938 -0.00840 -0.01776
Zn5 0.00032 -0.00045 0.00078
Zn6 0.00121 -0.00120 -0.00261
Ba1 -0.00269 -0.00596 0.00291
Ba2 -0.00004 0.00195 0.00023
Au1 0.00525 0.00416 -0.00255
Au2 0.00136 -0.00107 0.00181
Au3 -0.00106 0.00122 -0.00051
Au4 -0.01182 -0.04371 0.00626
Au5 0.00074 -0.05883 -0.02664
Au6 -0.00117 0.00099 0.00084
Au7 0.00241 -0.00356 0.00969
Au8 0.01818 -0.01034 0.00330
Au9 -0.00029 -0.00138 -0.00204
Au10 -0.00072 -0.00146 0.00271

Zn2 moved by 0.00208 0.00254 0.01464
Zn1 -0.00030 -0.00209 -0.00057
Zn2 0.01294 -0.04762 -0.08621
Zn3 0.00521 0.00375 0.00377
Zn4 -0.01069 0.01575 0.01707
Zn5 0.00034 -0.00045 0.00103
Zn6 -0.00106 0.00175 0.00168
Ba1 0.00035 -0.00091 -0.00161
Ba2 0.00102 0.00119 0.00735
Au1 -0.01506 -0.00183 0.01232
Au2 0.00062 0.00109 0.00235
Au3 -0.00112 0.00068 -0.00195
Au4 0.00124 0.00525 -0.00455
Au5 0.00052 0.04080 0.01669
Au6 -0.00183 -0.00003 0.00136
Au7 0.00580 -0.01620 0.03217
Au8 0.00236 0.00009 -0.00200
Au9 0.00001 0.00016 0.00022
Au10 -0.00035 -0.00137 0.00087

Zn2 moved by -0.00208 -0.00254 -0.01464
Zn1 -0.00209 0.00098 -0.00020
Zn2 -0.01177 0.04558 0.08921
Zn3 -0.00580 -0.00309 -0.00380
Zn4 0.01305 -0.01726 -0.01753
Zn5 0.00032 -0.00061 -0.00031
Zn6 0.00099 -0.00189 -0.00218
Ba1 0.00041 0.00135 0.00205
Ba2 -0.00068 0.00042 -0.00770
Au1 0.01516 0.00070 -0.01342
Au2 0.00075 0.00067 0.00029
Au3 -0.00072 0.00030 -0.00054
Au4 0.00009 -0.00420 0.00354
Au5 -0.00021 -0.04075 -0.01428
Au6 -0.00029 0.00057 -0.00065
Au7 -0.00506 0.01612 -0.03504
Au8 -0.00288 0.00162 -0.00059
Au9 -0.00056 0.00120 -0.00168
Au10 -0.00071 -0.00171 0.00281

Zn3 moved by 0.01500 0.00005 -0.00001
Zn1 -0.00107 -0.00073 0.00015
Zn2 0.00381 0.00258 0.00495
Zn3 -0.07898 0.01725 -0.01269
Zn4 0.03415 -0.00035 -0.00274
Zn5 0.00136 -0.00115 0.00042
Zn6 0.00014 -0.00010 0.00036
Ba1 0.00137 0.00075 -0.00018
Ba2 0.00127 0.00052 -0.00228
Au1 0.00056 -0.00102 -0.00143
Au2 0.00062 -0.00028 0.00196
Au3 -0.00111 0.00059 -0.00203
Au4 0.00613 -0.00697 0.01526
Au5 0.00059 -0.00115 0.00143
Au6 0.00904 -0.01618 0.01644
Au7 0.00609 0.01209 -0.00529
Au8 0.00848 0.00363 -0.01628
Au9 0.00477 -0.01542 -0.00658
Au10 0.00278 0.00594 0.00852

Zn3 moved by -0.01500 -0.00005 0.00001
Zn1 -0.00133 -0.00038 -0.00091
Zn2 -0.00359 -0.00240 -0.00444
Zn3 0.07872 -0.01647 0.01279
Zn4 -0.03229 -0.00049 0.00290
Zn5 -0.00073 0.00009 0.00030
Zn6 -0.00019 -0.00005 -0.00092
Ba1 -0.00058 -0.00032 0.00062
Ba2 -0.00099 0.00109 0.00167
Au1 0.00022 -0.00011 -0.00008
Au2 0.00075 0.00201 0.00071
Au3 -0.00073 0.00036 -0.00040
Au4 -0.00486 0.00752 -0.01585
Au5 -0.00004 -0.00039 0.00066
Au6 -0.01131 0.01723 -0.01637
Au7 -0.00479 -0.01269 0.00485
Au8 -0.00909 -0.00209 0.01460
Au9 -0.00526 0.01631 0.00498
Au10 -0.00390 -0.00922 -0.00513

Zn3 moved by 0.00082 0.01498 0.00002
Zn1 -0.00110 -0.00101 -0.00065
Zn2 0.00204 0.00061 0.00366
Zn3 0.01181 -0.06010 0.02256
Zn4 0.00267 -0.00553 0.00016
Zn5 -0.00091 0.00002 0.00093
Zn6 -0.00047 -0.00031 -0.00040
Ba1 0.00044 0.00525 -0.00016
Ba2 0.00075 -0.00035 -0.00054
Au1 0.00081 0.00000 -0.00023
Au2 0.00141 0.00183 0.00037
Au3 -0.00072 0.00239 -0.00165
Au4 -0.00676 0.00535 -0.01445
Au5 0.00063 -0.00001 0.00080
Au6 -0.01493 0.01093 -0.01354
Au7 0.00896 0.01520 -0.00484
Au8 0.00289 0.00185 -0.00518
Au9 -0.01016 0.02167 0.00720
Au10 0.00266 0.00221 0.00596

Zn3 moved by -0.00082 -0.01498 -0.00002
Zn1 -0.00129 -0.00009 -0.00013
Zn2 -0.00181 -0.00055 -0.00321
Zn3 -0.01366 0.06100 -0.02099
Zn4 -0.00078 0.00484 0.00017
Zn5 0.00157 -0.00109 -0.00026
Zn6 0.00042 0.00015 -0.00015
Ba1 0.00026 -0.00481 0.00068
Ba2 -0.00046 0.00195 -0.00010
Au1 -0.00002 -0.00112 -0.00127
Au2 -0.00003 -0.00008 0.00229
Au3 -0.00111 -0.00146 -0.00081
Au4 0.00820 -0.00451 0.01373
Au5 -0.00009 -0.00154 0.00130
Au6 0.01227 -0.01022 0.01367
Au7 -0.00696 -0.01533 0.00422
Au8 -0.00311 -0.00017 0.00254
Au9 0.01055 -0.02158 -0.00914
Au10 -0.00394 -0.00539 -0.00254

Zn3 moved by 0.00208 0.00254 0.01464
Zn1 -0.00136 -0.00059 0.00112
Zn2 0.00402 0.00469 0.00406
Zn3 -0.02016 0.01477 -0.07673
Zn4 0.00825 -0.00106 -0.00566
Zn5 0.00052 -0.00104 0.00132
Zn6 0.00030 -0.00097 0.00095
Ba1 -0.00048 0.00119 -0.00048
Ba2 -0.00129 0.00064 0.00510
Au1 -0.00035 0.00115 0.00068
Au2 0.00071 0.00165 0.00091
Au3 -0.00108 0.00070 -0.00030
Au4 0.01489 -0.01455 0.01970
Au5 0.00077 -0.00101 0.00162
Au6 0.01290 -0.01805 0.01923
Au7 -0.00221 -0.00172 0.00019
Au8 -0.01552 -0.00039 0.01777
Au9 -0.00436 0.00764 0.00038
Au10 0.00447 0.00695 0.01014

Zn3 moved by -0.00208 -0.00254 -0.01464
Zn1 -0.00105 -0.00052 -0.00187
Zn2 -0.00364 -0.00444 -0.00358
Zn3 0.02104 -0.01329 0.07594
Zn4 -0.00654 0.00036 0.00596
Zn5 0.00009 -0.00002 -0.00058
Zn6 -0.00036 0.00079 -0.00150
Ba1 0.00127 -0.00075 0.00091
Ba2 0.00168 0.00098 -0.00588
Au1 0.00114 -0.00223 -0.00215
Au2 0.00067 0.00007 0.00178
Au3 -0.00075 0.00024 -0.00216
Au4 -0.01283 0.01448 -0.01964
Au5 -0.00022 -0.00054 0.00048
Au6 -0.01577 0.01950 -0.01919
Au7 0.00323 0.00041 -0.00040
Au8 0.01422 0.00187 -0.01928
Au9 0.00390 -0.00633 -0.00176
Au10 -0.00606 -0.01056 -0.00706

Zn4 moved by 0.01500 0.00005 -0.00001
Zn1 -0.00107 -0.00052 -0.00085
Zn2 0.00067 -0.00828 -0.01052
Zn3 0.03302 0.00038 0.00299
Zn4 -0.08293 0.00480 0.00774
Zn5 0.00002 -0.00041 0.00046
Zn6 -0.00025 -0.00010 -0.00055
Ba1 0.00117 -0.00138 0.00063
Ba2 0.00119 0.00084 0.00219
Au1 0.00034 -0.00015 0.00026
Au2 0.00137 0.00140 0.00096
Au3 -0.00075 0.00015 -0.00143
Au4 0.00352 0.00254 -0.00850
Au5 0.00018 -0.00038 0.00095
Au6 0.00797 0.01548 -0.01082
Au7 0.00587 -0.01602 0.00551
Au8 0.00897 -0.00022 0.02108
Au9 0.01031 0.02145 0.00791
Au10 0.01041 -0.01960 -0.01802

Zn4 moved by -0.01500 -0.00005 0.00001
Zn1 -0.00134 -0.00060 0.00010
Zn2 -0.00041 0.00844 0.01098
Zn3 -0.03343 0.00058 -0.00280
Zn4 0.08469 -0.00518 -0.00708
Zn5 0.00062 -0.00067 0.00027
Zn6 0.00017 -0.00005 0.00002
Ba1 -0.00038 0.00180 -0.00021
Ba2 -0.00088 0.00077 -0.00282
Au1 0.00045 -0.00097 -0.00173
Au2 -0.00003 0.00037 0.00168
Au3 -0.00106 0.00079 -0.00107
Au4 -0.00232 -0.00186 0.00775
Au5 0.00036 -0.00117 0.00115
Au6 -0.00990 -0.01449 0.01105
Au7 -0.00480 0.01532 -0.00583
Au8 -0.00927 0.00181 -0.02286
Au9 -0.01114 -0.02093 -0.00960
Au10 -0.01132 0.01603 0.02099

Zn4 moved by 0.00082 0.01498 0.00002
Zn1 -0.00129 -0.00038 -0.00071
Zn2 -0.00612 0.00797 0.01617
Zn3 0.00167 -0.00479 0.00038
Zn4 0.00257 -0.08366 -0.01487
Zn5 0.00028 0.00133 0.00057
Zn6 -0.00004 0.00002 -0.00007
Ba1 -0.00146 0.00491 -0.00092
Ba2 -0.00001 -0.00033 -0.00041
Au1 0.00163 0.00014 -0.00075
Au2 0.00069 0.00168 0.00046
Au3 -0.00152 -0.00043 -0.00088
Au4 0.00321 0.00035 -0.00595
Au5 0.00038 -0.00002 0.00051
Au6 0.01130 0.01090 -0.01184
Au7 -0.01311 0.02680 -0.00926
Au8 -0.00107 -0.00082 0.00037
Au9 0.01688 0.02820 0.00888
Au10 -0.01398 0.00814 0.01831

Zn4 moved by -0.00082 -0.01498 -0.00002
Zn1 -0.00113 -0.00072 -0.00008
Zn2 0.00605 -0.00776 -0.01532
Zn3 -0.00211 0.00560 -0.00024
Zn4 0.00123 0.08268 0.01712
Zn5 0.00037 -0.00242 0.00013
Zn6 -0.00004 -0.00019 -0.00047
Ba1 0.00234 -0.00459 0.00144
Ba2 0.00032 0.00194 -0.00021
Au1 -0.00084 -0.00126 -0.00074
Au2 0.00067 0.00009 0.00218
Au3 -0.00030 0.00137 -0.00162
Au4 -0.00200 0.00051 0.00499
Au5 0.00014 -0.00152 0.00160
Au6 -0.01283 -0.01004 0.01195
Au7 0.01308 -0.02633 0.00854
Au8 0.00054 0.00242 -0.00319
Au9 -0.01890 -0.02850 -0.01087
Au10 0.01340 -0.01128 -0.01519

Zn4 moved by 0.00208 0.00254 0.01464
Zn1 -0.00208 -0.00106 0.00113
Zn2 -0.01095 0.01845 0.01743
Zn3 0.00173 -0.00032 -0.00499
Zn4 -0.00377 -0.02924 -0.10627
Zn5 0.00065 0.00038 0.00035
Zn6 -0.00064 -0.00031 0.00062
Ba1 0.00078 -0.00041 -0.00082
Ba2 0.00358 0.00041 0.00770
Au1 0.00107 -0.00039 -0.00034
Au2 0.00076 0.00042 0.00222
Au3 0.00002 0.00082 -0.00041
Au4 -0.00564 -0.00627 0.00428
Au5 0.00060 -0.00037 0.00135
Au6 -0.00845 -0.01061 0.00755
Au7 0.00333 -0.00455 -0.00035
Au8 0.02741 -0.00039 0.04229
Au9 0.00992 0.01512 0.00222
Au10 -0.01833 0.01832 0.02604

Zn4 moved by -0.00208 -0.00254 -0.01464
Zn1 -0.00031 -0.00007 -0.00184
Zn2 0.01056 -0.01758 -0.01633
Zn3 -0.00197 0.00116 0.00504
Zn4 0.00327 0.02935 0.10375
Zn5 -0.00001 -0.00146 0.00038
Zn6 0.00057 0.00015 -0.00114
Ba1 0.00002 0.00083 0.00124
Ba2 -0.00342 0.00122 -0.00859
Au1 -0.00026 -0.00071 -0.00113
Au2 0.00060 0.00133 0.00044
Au3 -0.00183 0.00009 -0.00207
Au4 0.00663 0.00688 -0.00509
Au5 -0.00008 -0.00117 0.00076
Au6 0.00655 0.01137 -0.00686
Au7 -0.00213 0.00320 0.00021
Au8 -0.02586 0.00183 -0.04179
Au9 -0.01075 -0.01407 -0.00355
Au10 0.01843 -0.02236 -0.02344

Zn5 moved by 0.01500 0.00005 -0.00001
Zn1 0.00032 0.00170 -0.00647
Zn2 0.00021 0.00002 0.00018
Zn3 0.00086 -0.00089 0.00036
Zn4 0.00061 -0.00038 0.00054
Zn5 -0.07730 0.01644 0.01356
Zn6 0.00282 -0.00961 -0.01254
Ba1 0.00146 0.00059 0.00315
Ba2 0.00076 -0.00024 0.00026
Au1 0.00006 -0.00057 -0.00069
Au2 0.00280 -0.00062 0.01580
Au3 0.04217 0.00133 0.00171
Au4 0.00094 0.00015 0.00073
Au5 0.00018 -0.00015 0.00166
Au6 0.00275 -0.01542 0.00582
Au7 0.00607 0.00904 -0.00830
Au8 0.00009 0.00165 -0.00165
Au9 0.00964 -0.01702 -0.02127
Au10 0.00556 0.01397 0.00715

Zn5 moved by -0.01500 -0.00005 0.00001
Zn1 -0.00272 -0.00271 0.00553
Zn2 -0.00004 0.00004 0.00020
Zn3 -0.00123 0.00170 -0.00023
Zn4 0.00121 -0.00033 -0.00024
Zn5 0.07861 -0.01764 -0.01321
Zn6 -0.00298 0.00924 0.01179
Ba1 -0.00069 -0.00015 -0.00267
Ba2 -0.00046 0.00185 -0.00087
Au1 0.00071 -0.00055 -0.00081
Au2 -0.00126 0.00238 -0.01343
Au3 -0.04467 -0.00056 -0.00447
Au4 0.00031 0.00068 -0.00175
Au5 0.00037 -0.00142 0.00041
Au6 -0.00485 0.01552 -0.00497
Au7 -0.00509 -0.01051 0.00841
Au8 -0.00041 -0.00004 -0.00085
Au9 -0.01035 0.01893 0.02049
Au10 -0.00644 -0.01645 -0.00332

Zn5 moved by 0.00082 0.01498 0.00002
Zn1 0.00011 -0.00025 -0.00402
Zn2 0.00024 -0.00006 0.00027
Zn3 -0.00074 0.00093 -0.00043
Zn4 0.00102 0.00151 0.00079
Zn5 0.01255 -0.07051 -0.01821
Zn6 -0.00673 0.00776 0.01370
Ba1 0.00039 -0.00053 0.00032
Ba2 -0.00102 0.00549 -0.00141
Au1 0.00042 -0.00016 -0.00116
Au2 -0.00020 0.00015 0.00292
Au3 0.00115 -0.00637 -0.00078
Au4 0.00018 0.00026 -0.00083
Au5 0.00142 -0.00021 0.00074
Au6 -0.01058 0.02356 -0.00731
Au7 0.00747 0.00552 -0.00833
Au8 -0.00013 0.00153 -0.00214
Au9 -0.01503 0.01287 0.01885
Au10 0.00947 0.01848 0.00702

Zn5 moved by -0.00082 -0.01498 -0.00002
Zn1 -0.00248 -0.00088 0.00320
Zn2 -0.00008 0.00014 0.00011
Zn3 0.00039 -0.00011 0.00061
Zn4 0.00080 -0.00222 -0.00046
Zn5 -0.01344 0.06969 0.01724
Zn6 0.00692 -0.00802 -0.01465
Ba1 0.00040 0.00096 0.00011
Ba2 0.00124 -0.00381 0.00072
Au1 0.00036 -0.00097 -0.00036
Au2 0.00167 0.00160 0.00001
Au3 -0.00287 0.00734 -0.00166
Au4 0.00106 0.00057 -0.00018
Au5 -0.00088 -0.00136 0.00136
Au6 0.00948 -0.02450 0.00853
Au7 -0.00676 -0.00687 0.00847
Au8 -0.00020 0.00008 -0.00036
Au9 0.01387 -0.01130 -0.01965
Au10 -0.00948 -0.02032 -0.00305

Zn5 moved by 0.00208 0.00254 0.01464
Zn1 -0.00505 -0.00508 0.00330
Zn2 -0.00036 -0.00036 0.00100
Zn3 -0.00010 0.00093 0.00084
Zn4 0.00098 0.00016 0.00024
Zn5 0.00634 -0.02850 -0.08839
Zn6 -0.01114 0.01599 0.01413
Ba1 0.00346 0.00033 0.00810
Ba2 0.00048 0.00055 -0.00095
Au1 0.00000 -0.00040 -0.00029
Au2 0.01678 -0.00131 0.03672
Au3 0.00290 -0.00030 -0.00720
Au4 -0.00004 0.00093 -0.00130
Au5 0.00092 -0.00108 0.00107
Au6 0.00173 -0.00373 0.00038
Au7 -0.00426 -0.00729 0.00505
Au8 -0.00034 0.00056 -0.00043
Au9 -0.01835 0.02091 0.02385
Au10 0.00606 0.00769 0.00387

Zn5 moved by -0.00208 -0.00254 -0.01464
Zn1 0.00279 0.00409 -0.00416
Zn2 0.00052 0.00044 -0.00063
Zn3 -0.00030 -0.00007 -0.00074
Zn4 0.00084 -0.00088 0.00006
Zn5 -0.00401 0.02661 0.09152
Zn6 0.01164 -0.01681 -0.01522
Ba1 -0.00253 0.00009 -0.00742
Ba2 -0.00019 0.00105 0.00034
Au1 0.00080 -0.00074 -0.00122
Au2 -0.01659 0.00327 -0.03695
Au3 -0.00489 0.00126 0.00487
Au4 0.00127 -0.00009 0.00026
Au5 -0.00039 -0.00049 0.00101
Au6 -0.00389 0.00442 0.00026
Au7 0.00518 0.00594 -0.00522
Au8 0.00002 0.00108 -0.00210
Au9 0.01667 -0.01856 -0.02439
Au10 -0.00694 -0.01062 -0.00027

Zn6 moved by 0.01500 0.00005 -0.00001
Zn1 -0.00556 0.00235 -0.00149
Zn2 0.00130 -0.00130 -0.00081
Zn3 -0.00002 -0.00004 0.00044
Zn4 0.00070 -0.00034 -0.00045
Zn5 0.00325 -0.00742 -0.01036
Zn6 -0.06386 0.02024 0.01221
Ba1 0.00110 0.00075 -0.00001
Ba2 0.00925 0.00078 -0.00021
Au1 -0.00152 -0.00759 -0.00186
Au2 0.02682 -0.01317 0.01188
Au3 0.01105 0.00760 0.00832
Au4 0.00109 0.00018 -0.00199
Au5 0.01830 -0.00143 -0.02042
Au6 -0.00274 -0.00088 0.00346
Au7 0.00224 -0.00070 0.00002
Au8 -0.00004 0.00119 0.00031
Au9 -0.00152 0.00074 -0.00132
Au10 0.00014 -0.00097 0.00227

Zn6 moved by -0.01500 -0.00005 0.00001
Zn1 0.00307 -0.00345 0.00072
Zn2 -0.00116 0.00135 0.00117
Zn3 -0.00035 0.00087 -0.00034
Zn4 0.00112 -0.00037 0.00073
Zn5 -0.00253 0.00651 0.01131
Zn6 0.06399 -0.02252 -0.01179
Ba1 -0.00031 -0.00033 0.00043
Ba2 -0.00896 0.00054 -0.00030
Au1 0.00225 0.00687 0.00054
Au2 -0.02679 0.01637 -0.00980
Au3 -0.01250 -0.00615 -0.01017
Au4 0.00013 0.00064 0.00092
Au5 -0.01689 -0.00028 0.02128
Au6 0.00058 0.00150 -0.00297
Au7 -0.00114 -0.00048 -0.00026
Au8 -0.00030 0.00042 -0.00279
Au9 0.00097 0.00066 -0.00012
Au10 -0.00118 -0.00214 0.00141

Zn6 moved by 0.00082 0.01498 0.00002
Zn1 0.00344 0.02514 -0.00619
Zn2 -0.00081 0.00115 0.00192
Zn3 -0.00020 0.00017 -0.00078
Zn4 0.00086 -0.00025 -0.00014
Zn5 -0.00909 0.00754 0.01668
Zn6 0.01836 -0.11072 -0.02935
Ba1 0.00066 -0.00045 0.00025
Ba2 0.00118 0.00707 -0.00314
Au1 0.00166 0.05063 0.02654
Au2 -0.01978 0.01397 -0.00789
Au3 0.01094 0.00712 0.00989
Au4 0.00143 0.00001 -0.00192
Au5 -0.00611 -0.00610 0.00430
Au6 -0.00154 0.00229 -0.00837
Au7 0.00053 -0.00089 -0.00051
Au8 -0.00033 0.00223 -0.00269
Au9 -0.00045 0.00031 -0.00153
Au10 -0.00076 0.00080 0.00295

Zn6 moved by -0.00082 -0.01498 -0.00002
Zn1 -0.00560 -0.02492 0.00520
Zn2 0.00099 -0.00107 -0.00156
Zn3 -0.00017 0.00067 0.00089
Zn4 0.00095 -0.00047 0.00043
Zn5 0.00947 -0.00851 -0.01550
Zn6 -0.01803 0.11201 0.03028
Ba1 0.00014 0.00090 0.00019
Ba2 -0.00092 -0.00557 0.00261
Au1 -0.00059 -0.05529 -0.03015
Au2 0.02023 -0.01180 0.01026
Au3 -0.01233 -0.00601 -0.01190
Au4 -0.00019 0.00079 0.00086
Au5 0.00650 0.00459 -0.00201
Au6 -0.00055 -0.00163 0.00919
Au7 0.00056 -0.00029 0.00024
Au8 -0.00005 -0.00061 0.00015
Au9 -0.00010 0.00107 0.00008
Au10 -0.00030 -0.00388 0.00077

Zn6 moved by 0.00208 0.00254 0.01464
Zn1 -0.00238 0.00191 -0.00448
Zn2 -0.00068 0.00239 0.00197
Zn3 0.00048 0.00014 0.00114
Zn4 0.00059 -0.00014 0.00091
Zn5 -0.01306 0.01473 0.01583
Zn6 0.00570 -0.04514 -0.09935
Ba1 0.00097 0.00016 0.00568
Ba2 0.00113 -0.00044 -0.00250
Au1 0.00213 0.03649 0.01476
Au2 0.00726 -0.00254 0.00164
Au3 0.01668 0.01338 0.01106
Au4 0.00167 -0.00159 -0.00062
Au5 -0.01886 -0.00241 0.01864
Au6 -0.00088 -0.01547 0.03333
Au7 -0.00008 -0.00105 0.00091
Au8 -0.00003 0.00048 -0.00054
Au9 -0.00004 0.00081 -0.00128
Au10 -0.00058 -0.00174 0.00289

Zn6 moved by -0.00208 -0.00254 -0.01464
Zn1 -0.00005 -0.00318 0.00372
Zn2 0.00084 -0.00234 -0.00163
Zn3 -0.00082 0.00066 -0.00100
Zn4 0.00121 -0.00060 -0.00060
Zn5 0.01314 -0.01515 -0.01451
Zn6 -0.00738 0.04621 0.09616
Ba1 -0.00023 0.00028 -0.00545
Ba2 -0.00079 0.00206 0.00189
Au1 -0.00119 -0.03908 -0.01654
Au2 -0.00584 0.00430 0.00117
Au3 -0.01755 -0.01168 -0.01291
Au4 -0.00041 0.00239 -0.00042
Au5 0.02035 0.00084 -0.01713
Au6 -0.00116 0.01501 -0.03027
Au7 0.00116 -0.00013 -0.00115
Au8 -0.00031 0.00113 -0.00197
Au9 -0.00049 0.00058 -0.00016
Au10 -0.00049 -0.00133 0.00080

Ba1 moved by 0.01500 0.00005 -0.00001
Zn1 -0.00145 -0.00047 -0.00033
Zn2 0.00719 0.00268 -0.00130
Zn3 0.00078 0.00047 -0.00098
Zn4 0.00170 -0.00228 0.00078
Zn5 0.00141 -0.00062 0.00326
Zn6 0.00064 0.00014 0.00023
Ba1 -0.05511 0.00270 0.00062
Ba2 0.00008 0.00039 0.00042
Au1 0.00085 -0.00188 0.00093
Au2 0.00067 0.00061 -0.00077
Au3 -0.00027 0.00061 -0.00270
Au4 0.00459 0.00025 -0.00025
Au5 0.01993 -0.00062 0.00301
Au6 -0.00125 0.00048 0.00022
Au7 0.00956 -0.00375 -0.00269
Au8 -0.00081 0.00087 -0.00132
Au9 0.01282 0.00161 -0.00077
Au10 -0.00135 -0.00120 0.00165

Ba1 moved by -0.01500 -0.00005 0.00001
Zn1 -0.00097 -0.00064 -0.00043
Zn2 -0.00706 -0.00284 0.00174
Zn3 -0.00117 0.00037 0.00110
Zn4 0.00015 0.00158 -0.00045
Zn5 -0.00075 -0.00047 -0.00259
Zn6 -0.00077 -0.00030 -0.00072
Ba1 0.05578 -0.00218 -0.00035
Ba2 0.00024 0.00120 -0.00106
Au1 -0.00005 0.00073 -0.00238
Au2 0.00072 0.00120 0.00344
Au3 -0.00158 0.00032 0.00022
Au4 -0.00332 0.00071 -0.00068
Au5 -0.01934 -0.00097 -0.00025
Au6 -0.00084 0.00004 0.00051
Au7 -0.00841 0.00233 0.00214
Au8 0.00047 0.00070 -0.00120
Au9 -0.01340 0.00008 -0.00107
Au10 0.00029 -0.00188 0.00202

Ba1 moved by 0.00082 0.01498 0.00002
Zn1 -0.00117 0.00046 0.00020
Zn2 0.00163 0.00630 -0.00227
Zn3 0.00043 0.00541 0.00002
Zn4 -0.00069 0.00442 -0.00109
Zn5 0.00076 -0.00131 0.00075
Zn6 0.00054 -0.00077 -0.00026
Ba1 -0.00009 -0.03017 0.00196
Ba2 -0.00023 0.00140 -0.00031
Au1 0.00031 0.00079 -0.00319
Au2 -0.00057 0.00088 0.00373
Au3 -0.00123 0.00038 -0.00099
Au4 0.00172 0.00304 0.00119
Au5 0.00026 -0.00387 0.00061
Au6 -0.00076 0.00382 0.00386
Au7 -0.00119 0.00014 0.00272
Au8 0.00041 0.00633 0.00062
Au9 0.00065 0.00167 -0.00587
Au10 -0.00077 0.00106 -0.00166

Ba1 moved by -0.00082 -0.01498 -0.00002
Zn1 -0.00125 -0.00159 -0.00096
Zn2 -0.00159 -0.00631 0.00269
Zn3 -0.00071 -0.00460 0.00003
Zn4 0.00243 -0.00504 0.00134
Zn5 -0.00010 0.00023 0.00000
Zn6 -0.00061 0.00062 -0.00030
Ba1 0.00088 0.03032 -0.00135
Ba2 0.00052 0.00020 -0.00029
Au1 0.00056 -0.00195 0.00183
Au2 0.00191 0.00089 -0.00104
Au3 -0.00060 0.00057 -0.00143
Au4 -0.00043 -0.00218 -0.00214
Au5 0.00027 0.00235 0.00140
Au6 -0.00136 -0.00336 -0.00330
Au7 0.00229 -0.00134 -0.00304
Au8 -0.00075 -0.00442 -0.00302
Au9 -0.00117 -0.00028 0.00435
Au10 -0.00030 -0.00412 0.00523

Ba1 moved by 0.00208 0.00254 0.01464
Zn1 -0.00109 -0.00078 0.00052
Zn2 0.00093 -0.00119 -0.00177
Zn3 -0.00035 0.00087 -0.00065
Zn4 0.00116 -0.00100 -0.00085
Zn5 0.00332 -0.00073 0.00805
Zn6 -0.00004 -0.00014 0.00547
Ba1 -0.00645 -0.00290 -0.04452
Ba2 0.00097 0.00065 0.00185
Au1 0.00014 -0.00253 0.00179
Au2 -0.00111 0.00263 0.00543
Au3 -0.00215 0.00079 0.00135
Au4 0.00122 0.00220 -0.00045
Au5 0.00486 -0.00257 0.00894
Au6 -0.00106 0.00419 0.00447
Au7 -0.00161 0.00301 0.00329
Au8 -0.00045 0.00470 -0.00016
Au9 0.00179 -0.00312 0.00272
Au10 -0.00009 -0.00406 0.00452

Ba1 moved by -0.00208 -0.00254 -0.01464
Zn1 -0.00132 -0.00033 -0.00128
Zn2 -0.00076 0.00127 0.00211
Zn3 -0.00001 -0.00006 0.00077
Zn4 0.00066 0.00026 0.00117
Zn5 -0.00280 -0.00033 -0.00756
Zn6 0.00000 -0.00003 -0.00583
Ba1 0.00718 0.00339 0.04505
Ba2 -0.00067 0.00096 -0.00243
Au1 0.00070 0.00131 -0.00316
Au2 0.00240 -0.00076 -0.00263
Au3 0.00036 0.00016 -0.00388
Au4 0.00005 -0.00135 -0.00058
Au5 -0.00413 0.00096 -0.00667
Au6 -0.00106 -0.00383 -0.00394
Au7 0.00269 -0.00427 -0.00360
Au8 0.00011 -0.00299 -0.00236
Au9 -0.00244 0.00458 -0.00420
Au10 -0.00099 0.00107 -0.00095

Ba2 moved by 0.01500 0.00005 -0.00001
Zn1 0.00408 -0.00075 -0.00119
Zn2 0.00073 0.00019 0.00092
Zn3 0.00096 0.00096 -0.00171
Zn4 0.00193 -0.00059 0.00365
Zn5 0.00092 -0.00170 0.00080
Zn6 0.00907 0.00064 -0.00073
Ba1 0.00031 -0.00015 0.00116
Ba2 -0.06512 0.00610 -0.00577
Au1 0.02451 -0.00096 0.00230
Au2 0.00002 0.00091 0.00106
Au3 0.00011 0.00041 -0.00198
Au4 0.00054 0.00027 -0.00068
Au5 0.00078 -0.00308 0.00354
Au6 0.00743 0.00026 -0.00128
Au7 0.00045 -0.00045 0.00007
Au8 -0.00031 0.00132 -0.00179
Au9 -0.00091 0.00077 -0.00102
Au10 0.01450 -0.00417 0.00267

Ba2 moved by -0.01500 -0.00005 0.00001
Zn1 -0.00648 -0.00052 0.00034
Zn2 -0.00052 -0.00011 -0.00058
Zn3 -0.00130 -0.00013 0.00186
Zn4 -0.00014 -0.00013 -0.00329
Zn5 -0.00031 0.00061 -0.00011
Zn6 -0.00914 -0.00051 0.00010
Ba1 0.00047 0.00060 -0.00067
Ba2 0.06547 -0.00451 0.00543
Au1 -0.02383 -0.00015 -0.00456
Au2 0.00133 0.00088 0.00159
Au3 -0.00193 0.00055 -0.00045
Au4 0.00072 0.00054 -0.00036
Au5 -0.00025 0.00156 -0.00149
Au6 -0.00957 0.00050 0.00229
Au7 0.00063 -0.00073 -0.00032
Au8 -0.00002 0.00026 -0.00075
Au9 0.00035 0.00060 -0.00044
Au10 -0.01550 0.00071 0.00143

Ba2 moved by 0.00082 0.01498 0.00002
Zn1 -0.00110 0.00311 0.00146
Zn2 0.00077 -0.00115 0.00076
Zn3 -0.00040 -0.00070 0.00002
Zn4 0.00100 -0.00151 0.00011
Zn5 -0.00065 0.00407 -0.00050
Zn6 0.00059 0.00630 -0.00270
Ba1 -0.00002 0.00082 0.00006
Ba2 0.00197 -0.02649 0.00594
Au1 0.00013 -0.00375 -0.00105
Au2 0.00124 0.00339 0.00218
Au3 -0.00105 0.00337 -0.00096
Au4 0.00089 0.00107 -0.00040
Au5 -0.00085 0.00213 -0.00420
Au6 -0.00163 0.00153 0.00346
Au7 0.00101 0.00279 0.00395
Au8 -0.00070 0.00088 0.00006
Au9 -0.00048 0.00338 -0.00559
Au10 -0.00072 0.00074 -0.00258

Ba2 moved by -0.00082 -0.01498 -0.00002
Zn1 -0.00132 -0.00426 -0.00228
Zn2 -0.00062 0.00121 -0.00034
Zn3 0.00004 0.00151 0.00007
Zn4 0.00080 0.00079 0.00016
Zn5 0.00139 -0.00522 0.00129
Zn6 -0.00059 -0.00639 0.00212
Ba1 0.00081 -0.00039 0.00037
Ba2 -0.00168 0.02817 -0.00677
Au1 0.00068 0.00260 -0.00035
Au2 0.00013 -0.00178 0.00036
Au3 -0.00084 -0.00238 -0.00143
Au4 0.00036 -0.00025 -0.00062
Au5 0.00129 -0.00363 0.00613
Au6 -0.00048 -0.00100 -0.00266
Au7 0.00010 -0.00390 -0.00406
Au8 0.00039 0.00074 -0.00258
Au9 -0.00008 -0.00205 0.00427
Au10 -0.00041 -0.00379 0.00632

Ba2 moved by 0.00208 0.00254 0.01464
Zn1 -0.00090 0.00235 -0.00030
Zn2 0.00010 -0.00066 0.00791
Zn3 -0.00203 0.00018 0.00568
Zn4 0.00357 -0.00084 0.00856
Zn5 0.00079 -0.00096 -0.00027
Zn6 0.00128 -0.00175 -0.00242
Ba1 0.00104 0.00022 0.00235
Ba2 -0.01341 0.00337 -0.05126
Au1 0.00804 -0.00199 0.00776
Au2 0.00047 0.00294 0.00203
Au3 -0.00108 0.00091 -0.00157
Au4 0.00042 0.00064 0.00044
Au5 0.00012 -0.00477 0.00543
Au6 -0.00129 0.00475 0.00397
Au7 0.00056 0.00339 0.00388
Au8 -0.00037 0.00156 -0.00030
Au9 -0.00027 -0.00235 0.00303
Au10 0.00296 -0.00699 0.00510

Ba2 moved by -0.00208 -0.00254 -0.01464
Zn1 -0.00152 -0.00349 -0.00044
Zn2 0.00002 0.00075 -0.00775
Zn3 0.00160 0.00065 -0.00542
Zn4 -0.00163 0.00009 -0.00800
Zn5 -0.00014 -0.00009 0.00099
Zn6 -0.00137 0.00158 0.00192
Ba1 -0.00025 0.00022 -0.00193
Ba2 0.01390 -0.00192 0.05040
Au1 -0.00755 0.00091 -0.00943
Au2 0.00089 -0.00124 0.00061
Au3 -0.00075 0.00006 -0.00088
Au4 0.00081 0.00019 -0.00145
Au5 0.00034 0.00337 -0.00352
Au6 -0.00076 -0.00411 -0.00315
Au7 0.00053 -0.00440 -0.00393
Au8 0.00007 0.00002 -0.00225
Au9 -0.00029 0.00361 -0.00436
Au10 -0.00391 0.00381 -0.00139

Au1 moved by 0.01500 0.00005 -0.00001
Zn1 -0.00284 0.00515 -0.00104
Zn2 0.01258 -0.00550 -0.01657
Zn3 -0.00002 0.00083 -0.00079
Zn4 0.00085 0.00089 0.00060
Zn5 0.00000 -0.00048 0.00000
Zn6 -0.00194 0.00114 0.00152
Ba1 0.00084 0.00008 -0.00013
Ba2 0.02438 -0.00081 0.00493
Au1 -0.06695 -0.04293 -0.00187
Au2 0.00302 0.00012 0.00045
Au3 0.00004 0.00061 -0.00021
Au4 -0.00016 -0.00180 0.00083
Au5 0.01436 0.02699 -0.00491
Au6 -0.00117 0.00054 0.00000
Au7 0.00102 -0.00036 0.00042
Au8 0.01585 0.01657 0.01390
Au9 0.00016 0.00095 0.00044
Au10 -0.00001 -0.00198 0.00244

Au1 moved by -0.01500 -0.00005 0.00001
Zn1 0.00055 -0.00598 0.00017
Zn2 -0.01167 0.00546 0.01597
Zn3 -0.00036 0.00002 0.00092
Zn4 0.00097 -0.00159 -0.00035
Zn5 0.00064 -0.00059 0.00074
Zn6 0.00187 -0.00160 -0.00217
Ba1 -0.00005 0.00036 0.00054
Ba2 -0.02396 0.00241 -0.00473
Au1 0.06647 0.04171 0.00192
Au2 -0.00162 0.00170 0.00221
Au3 -0.00186 0.00033 -0.00222
Au4 0.00136 0.00258 -0.00185
Au5 -0.01322 -0.02742 0.00662
Au6 -0.00094 -0.00001 0.00070
Au7 0.00008 -0.00080 -0.00066
Au8 -0.01651 -0.01586 -0.01718
Au9 -0.00072 0.00043 -0.00188
Au10 -0.00104 -0.00113 0.00123

Au1 moved by 0.00082 0.01498 0.00002
Zn1 -0.00014 0.04578 -0.01869
Zn2 0.00040 -0.00497 -0.00109
Zn3 -0.00063 0.00103 0.00169
Zn4 0.00131 0.00039 0.00014
Zn5 0.00029 -0.00012 0.00046
Zn6 -0.00766 0.05514 0.03142
Ba1 -0.00091 0.00168 -0.00189
Ba2 0.00109 -0.00243 -0.00091
Au1 -0.04503 -0.16102 -0.02774
Au2 0.00092 0.00505 0.00078
Au3 -0.00127 0.00114 -0.00219
Au4 -0.00281 0.00458 0.00289
Au5 0.02798 0.03178 -0.01145
Au6 -0.00059 0.00043 0.00189
Au7 0.00054 -0.00055 -0.00055
Au8 0.02705 0.02287 0.02574
Au9 -0.00028 0.00058 -0.00082
Au10 -0.00028 -0.00139 0.00031

Au1 moved by -0.00082 -0.01498 -0.00002
Zn1 -0.00236 -0.05051 0.01925
Zn2 -0.00030 0.00507 0.00152
Zn3 0.00027 -0.00019 -0.00160
Zn4 0.00049 -0.00110 0.00012
Zn5 0.00035 -0.00095 0.00029
Zn6 0.00726 -0.05171 -0.02979
Ba1 0.00166 -0.00118 0.00220
Ba2 -0.00077 0.00405 0.00031
Au1 0.04584 0.15924 0.02502
Au2 0.00043 -0.00327 0.00189
Au3 -0.00056 -0.00019 -0.00023
Au4 0.00413 -0.00383 -0.00406
Au5 -0.02579 -0.03182 0.01279
Au6 -0.00153 0.00009 -0.00118
Au7 0.00056 -0.00063 0.00030
Au8 -0.02864 -0.02217 -0.02957
Au9 -0.00027 0.00080 -0.00063
Au10 -0.00079 -0.00170 0.00338

Au1 moved by 0.00208 0.00254 0.01464
Zn1 -0.00099 -0.00346 -0.00184
Zn2 -0.01289 0.00100 0.01221
Zn3 -0.00090 0.00111 0.00162
Zn4 0.00194 -0.00014 0.00045
Zn5 0.00034 -0.00085 0.00087
Zn6 -0.00285 0.03762 0.01630
Ba1 0.00184 -0.00205 0.00246
Ba2 0.00692 -0.00050 0.00853
Au1 -0.01738 -0.05861 -0.06458
Au2 0.00141 0.00194 0.00134
Au3 -0.00041 -0.00003 -0.00046
Au4 -0.00289 0.00449 0.00088
Au5 0.00099 -0.00372 -0.00239
Au6 -0.00102 0.00115 0.00440
Au7 0.00034 -0.00040 0.00032
Au8 0.02562 0.02228 0.01825
Au9 0.00004 0.00112 -0.00088
Au10 -0.00010 -0.00096 0.00252

Au1 moved by -0.00208 -0.00254 -0.01464
Zn1 -0.00138 0.00240 0.00099
Zn2 0.01370 -0.00090 -0.01224
Zn3 0.00053 -0.00028 -0.00156
Zn4 -0.00013 -0.00059 -0.00020
Zn5 0.00031 -0.00021 -0.00011
Zn6 0.00266 -0.03625 -0.01655
Ba1 -0.00109 0.00259 -0.00213
Ba2 -0.00635 0.00208 -0.00894
Au1 0.01886 0.05761 0.06415
Au2 -0.00005 -0.00016 0.00130
Au3 -0.00140 0.00097 -0.00197
Au4 0.00418 -0.00379 -0.00191
Au5 -0.00061 0.00196 0.00460
Au6 -0.00109 -0.00062 -0.00366
Au7 0.00077 -0.00077 -0.00059
Au8 -0.02737 -0.02220 -0.02169
Au9 -0.00059 0.00026 -0.00060
Au10 -0.00095 -0.00209 0.00112

Au2 moved by 0.01500 0.00005 -0.00001
Zn1 0.03158 0.01197 0.00293
Zn2 0.00011 -0.00062 0.00022
Zn3 -0.00025 0.00114 -0.00005
Zn4 0.00160 -0.00038 0.00013
Zn5 0.00229 -0.00163 0.01750
Zn6 0.02748 -0.02232 0.00666
Ba1 0.00038 -0.00103 -0.00139
Ba2 -0.00051 0.00141 -0.00051
Au1 0.00269 -0.00042 -0.00034
Au2 -0.11678 -0.01503 -0.02986
Au3 0.01397 0.00228 -0.01683
Au4 0.01343 -0.00704 0.01548
Au5 0.02092 0.02601 0.01579
Au6 -0.00047 0.00015 0.00041
Au7 0.00084 -0.00001 -0.00032
Au8 0.00173 0.00745 -0.01086
Au9 0.00013 0.00039 -0.00080
Au10 0.00087 -0.00230 0.00183

Au2 moved by -0.01500 -0.00005 0.00001
Zn1 -0.03180 -0.01182 -0.00341
Zn2 0.00006 0.00070 0.00014
Zn3 -0.00010 -0.00032 0.00013
Zn4 0.00020 -0.00033 0.00016
Zn5 -0.00177 0.00051 -0.01639
Zn6 -0.02618 0.02061 -0.00657
Ba1 0.00042 0.00144 0.00176
Ba2 0.00080 0.00021 -0.00007
Au1 -0.00194 -0.00069 -0.00114
Au2 0.11642 0.01793 0.03220
Au3 -0.01625 -0.00145 0.01549
Au4 -0.01263 0.00820 -0.01751
Au5 -0.02108 -0.02877 -0.01457
Au6 -0.00162 0.00039 0.00034
Au7 0.00025 -0.00118 0.00007
Au8 -0.00214 -0.00565 0.00818
Au9 -0.00068 0.00099 -0.00067
Au10 -0.00195 -0.00077 0.00186

Au2 moved by 0.00082 0.01498 0.00002
Zn1 0.01376 0.00364 0.00285
Zn2 0.00067 0.00193 -0.00002
Zn3 -0.00134 0.00147 0.00083
Zn4 0.00145 0.00041 -0.00053
Zn5 -0.00109 -0.00123 -0.00077
Zn6 -0.01290 0.01223 -0.00353
Ba1 0.00011 0.00016 0.00187
Ba2 0.00012 0.00348 0.00143
Au1 -0.00028 0.00364 -0.00028
Au2 -0.02218 -0.05959 0.00946
Au3 0.00305 -0.00046 -0.00610
Au4 -0.00515 0.00018 -0.00582
Au5 0.01863 0.02218 0.01411
Au6 -0.00113 0.00150 -0.00071
Au7 0.00024 -0.00090 -0.00125
Au8 0.00658 0.01113 -0.01514
Au9 -0.00052 0.00112 0.00037
Au10 -0.00003 -0.00089 0.00322

Au2 moved by -0.00082 -0.01498 -0.00002
Zn1 -0.01563 -0.00473 -0.00351
Zn2 -0.00054 -0.00185 0.00037
Zn3 0.00097 -0.00064 -0.00075
Zn4 0.00035 -0.00112 0.00081
Zn5 0.00164 0.00016 0.00133
Zn6 0.01372 -0.01279 0.00331
Ba1 0.00071 0.00028 -0.00152
Ba2 0.00017 -0.00175 -0.00193
Au1 0.00107 -0.00478 -0.00124
Au2 0.02312 0.06211 -0.00515
Au3 -0.00476 0.00145 0.00356
Au4 0.00628 0.00054 0.00471
Au5 -0.01937 -0.02472 -0.01296
Au6 -0.00096 -0.00098 0.00144
Au7 0.00085 -0.00027 0.00100
Au8 -0.00655 -0.00899 0.01188
Au9 -0.00003 0.00026 -0.00183
Au10 -0.00104 -0.00218 0.00046

Au2 moved by 0.00208 0.00254 0.01464
Zn1 0.01022 0.00446 -0.00373
Zn2 0.00122 -0.00026 0.00113
Zn3 0.00021 -0.00028 -0.00020
Zn4 0.00074 -0.00105 0.00110
Zn5 0.01523 -0.00030 0.03851
Zn6 0.01182 -0.01020 0.00028
Ba1 -0.00168 0.00244 0.00413
Ba2 -0.00021 0.00226 0.00055
Au1 -0.00028 -0.00034 -0.00038
Au2 -0.04789 -0.00236 -0.10222
Au3 -0.01820 -0.00210 0.01287
Au4 0.01735 -0.00805 0.01760
Au5 0.01903 0.02501 0.01120
Au6 -0.00076 0.00099 0.00195
Au7 0.00074 -0.00112 0.00099
Au8 -0.00787 -0.00916 0.00982
Au9 0.00000 0.00055 0.00229
Au10 0.00032 -0.00048 0.00410

Au2 moved by -0.00208 -0.00254 -0.01464
Zn1 -0.01251 -0.00554 0.00279
Zn2 -0.00108 0.00032 -0.00077
Zn3 -0.00060 0.00113 0.00026
Zn4 0.00108 0.00034 -0.00083
Zn5 -0.01344 -0.00098 -0.03492
Zn6 -0.01181 0.01000 -0.00101
Ba1 0.00255 -0.00210 -0.00383
Ba2 0.00050 -0.00058 -0.00115
Au1 0.00107 -0.00080 -0.00109
Au2 0.05065 0.00460 0.10352
Au3 0.01548 0.00288 -0.01460
Au4 -0.01722 0.00943 -0.01969
Au5 -0.01960 -0.02774 -0.00952
Au6 -0.00135 -0.00045 -0.00120
Au7 0.00035 -0.00007 -0.00121
Au8 0.00787 0.01129 -0.01262
Au9 -0.00058 0.00087 -0.00373
Au10 -0.00137 -0.00259 -0.00040

Au3 moved by 0.01500 0.00005 -0.00001
Zn1 0.00695 -0.01156 0.01732
Zn2 -0.00033 0.00020 0.00002
Zn3 -0.00036 0.00062 -0.00013
Zn4 0.00105 -0.00098 0.00119
Zn5 0.04409 -0.00081 -0.00151
Zn6 0.01151 0.01060 0.01339
Ba1 0.00106 -0.00013 -0.00107
Ba2 0.00116 0.00065 -0.00059
Au1 0.00133 -0.00097 -0.00031
Au2 0.01601 0.00406 -0.01923
Au3 -0.10713 0.01125 -0.01939
Au4 0.00067 0.00023 -0.00101
Au5 -0.00052 -0.00072 0.00127
Au6 0.00615 0.01917 -0.00920
Au7 0.00770 -0.01639 0.01726
Au8 -0.00018 0.00005 -0.00111
Au9 0.00470 0.01217 0.01089
Au10 0.00615 -0.02742 -0.00779

Au3 moved by -0.01500 -0.00005 0.00001
Zn1 -0.00947 0.01093 -0.01871
Zn2 0.00049 -0.00013 0.00036
Zn3 0.00001 0.00020 0.00024
Zn4 0.00074 0.00026 -0.00087
Zn5 -0.04275 -0.00008 0.00267
Zn6 -0.01203 -0.01142 -0.01459
Ba1 -0.00025 0.00057 0.00156
Ba2 -0.00088 0.00096 -0.00002
Au1 -0.00057 -0.00016 -0.00120
Au2 -0.01420 -0.00217 0.02069
Au3 0.10489 -0.01041 0.01736
Au4 0.00058 0.00060 -0.00003
Au5 0.00105 -0.00083 0.00085
Au6 -0.00843 -0.01936 0.01023
Au7 -0.00657 0.01485 -0.01693
Au8 -0.00015 0.00157 -0.00140
Au9 -0.00520 -0.01048 -0.01191
Au10 -0.00725 0.02510 0.01170

Au3 moved by 0.00082 0.01498 0.00002
Zn1 -0.00922 0.00508 -0.01609
Zn2 0.00041 -0.00072 0.00046
Zn3 -0.00009 0.00234 -0.00005
Zn4 0.00060 -0.00127 0.00080
Zn5 0.00361 -0.00747 0.00046
Zn6 0.00723 0.00662 0.01106
Ba1 0.00058 0.00010 0.00048
Ba2 0.00017 0.00365 -0.00040
Au1 0.00058 0.00007 -0.00139
Au2 0.00328 -0.00002 -0.00229
Au3 0.00564 -0.08091 0.00623
Au4 0.00075 -0.00014 -0.00289
Au5 0.00009 0.00035 0.00269
Au6 0.01051 0.01932 -0.00949
Au7 -0.01111 0.01042 -0.01625
Au8 0.00086 0.00144 -0.00091
Au9 0.00609 0.00743 0.01086
Au10 -0.01996 0.03372 0.01674

Au3 moved by -0.00082 -0.01498 -0.00002
Zn1 0.00650 -0.00611 0.01487
Zn2 -0.00025 0.00079 -0.00007
Zn3 -0.00029 -0.00152 0.00019
Zn4 0.00122 0.00056 -0.00045
Zn5 -0.00304 0.00637 0.00019
Zn6 -0.00778 -0.00696 -0.01204
Ba1 0.00022 0.00034 -0.00002
Ba2 0.00021 -0.00208 -0.00026
Au1 0.00020 -0.00120 -0.00015
Au2 -0.00204 0.00176 0.00508
Au3 -0.00493 0.08122 -0.01047
Au4 0.00052 0.00096 0.00186
Au5 0.00043 -0.00189 -0.00059
Au6 -0.01360 -0.01985 0.01084
Au7 0.01264 -0.01176 0.01664
Au8 -0.00120 0.00018 -0.00159
Au9 -0.00630 -0.00587 -0.01181
Au10 0.01749 -0.03493 -0.01222

Au3 moved by 0.00208 0.00254 0.01464
Zn1 0.01187 -0.01545 0.02041
Zn2 0.00091 -0.00081 -0.00047
Zn3 -0.00099 0.00040 0.00112
Zn4 0.00070 -0.00022 0.00119
Zn5 0.00963 -0.00149 -0.00642
Zn6 0.01128 0.01225 0.01215
Ba1 -0.00093 0.00044 0.00291
Ba2 -0.00046 0.00153 -0.00064
Au1 0.00153 -0.00153 0.00000
Au2 -0.01225 -0.00266 0.01440
Au3 -0.03215 -0.00280 -0.08955
Au4 0.00105 -0.00073 0.00209
Au5 -0.00112 0.00232 0.00460
Au6 -0.00400 -0.00371 -0.00128
Au7 0.01472 -0.02143 0.02334
Au8 0.00024 0.00312 -0.00241
Au9 0.01000 0.01624 0.01563
Au10 -0.01004 0.01452 0.00293

Au3 moved by -0.00208 -0.00254 -0.01464
Zn1 -0.01514 0.01532 -0.02218
Zn2 -0.00076 0.00089 0.00087
Zn3 0.00062 0.00044 -0.00101
Zn4 0.00110 -0.00049 -0.00086
Zn5 -0.00871 0.00040 0.00709
Zn6 -0.01230 -0.01318 -0.01326
Ba1 0.00168 -0.00001 -0.00238
Ba2 0.00078 0.00007 0.00003
Au1 -0.00075 0.00038 -0.00149
Au2 0.01444 0.00461 -0.01247
Au3 0.02955 0.00325 0.08764
Au4 0.00022 0.00159 -0.00318
Au5 0.00167 -0.00395 -0.00253
Au6 0.00194 0.00437 0.00191
Au7 -0.01283 0.01915 -0.02256
Au8 -0.00057 -0.00149 -0.00011
Au9 -0.00974 -0.01393 -0.01610
Au10 0.00879 -0.01742 0.00060

Au4 moved by 0.01500 0.00005 -0.00001
Zn1 0.00369 0.00065 -0.01282
Zn2 -0.00532 0.01249 -0.00061
Zn3 0.00532 -0.00725 0.01449
Zn4 0.00383 0.00215 -0.00716
Zn5 0.00063 -0.00100 -0.00027
Zn6 0.00045 0.00071 0.00060
Ba1 0.00434 0.00099 0.00007
Ba2 0.00006 0.00108 -0.00054
Au1 -0.00034 -0.00397 -0.00365
Au2 0.01391 -0.00578 0.01873
Au3 -0.00087 0.00058 -0.00084
Au4 -0.06749 0.00309 -0.01289
Au5 -0.00374 -0.00304 0.00126
Au6 -0.00189 -0.00035 0.00040
Au7 0.00186 -0.00031 -0.00022
Au8 0.04802 0.00095 0.00304
Au9 -0.00223 0.00035 -0.00219
Au10 -0.00022 -0.00134 0.00262

Au4 moved by -0.01500 -0.00005 0.00001
Zn1 -0.00621 -0.00170 0.01267
Zn2 0.00534 -0.01232 0.00096
Zn3 -0.00567 0.00832 -0.01492
Zn4 -0.00200 -0.00277 0.00714
Zn5 0.00000 -0.00008 0.00100
Zn6 -0.00050 -0.00086 -0.00111
Ba1 -0.00356 -0.00074 0.00028
Ba2 0.00024 0.00053 -0.00007
Au1 0.00118 0.00287 0.00217
Au2 -0.01215 0.00713 -0.01514
Au3 -0.00096 0.00036 -0.00163
Au4 0.06905 -0.00406 0.01111
Au5 0.00426 0.00187 0.00073
Au6 -0.00022 0.00087 0.00034
Au7 -0.00078 -0.00087 -0.00002
Au8 -0.04879 0.00207 -0.00539
Au9 0.00163 0.00111 0.00084
Au10 -0.00085 -0.00173 0.00105

Au4 moved by 0.00082 0.01498 0.00002
Zn1 -0.00057 -0.00314 0.00232
Zn2 0.00880 0.04436 -0.00372
Zn3 -0.00724 0.00530 -0.01405
Zn4 0.00329 -0.00044 -0.00731
Zn5 0.00007 -0.00070 0.00092
Zn6 -0.00024 -0.00042 -0.00216
Ba1 0.00036 0.00284 0.00156
Ba2 0.00001 0.00149 -0.00017
Au1 -0.00185 0.00361 0.00298
Au2 -0.00616 0.00082 -0.00558
Au3 -0.00110 -0.00006 -0.00228
Au4 0.00032 -0.10708 0.03668
Au5 0.00531 0.05223 -0.01309
Au6 -0.00080 -0.00013 0.00158
Au7 0.00080 0.00162 -0.00165
Au8 -0.00105 -0.00079 -0.00011
Au9 -0.00018 0.00259 0.00246
Au10 0.00023 -0.00208 0.00161

Au4 moved by -0.00082 -0.01498 -0.00002
Zn1 -0.00183 0.00202 -0.00309
Zn2 -0.00776 -0.04118 0.00372
Zn3 0.00664 -0.00450 0.01377
Zn4 -0.00139 -0.00032 0.00746
Zn5 0.00056 -0.00037 -0.00018
Zn6 0.00016 0.00024 0.00162
Ba1 0.00040 -0.00250 -0.00122
Ba2 0.00030 0.00012 -0.00042
Au1 0.00262 -0.00467 -0.00430
Au2 0.00761 0.00105 0.00833
Au3 -0.00074 0.00101 -0.00019
Au4 -0.00004 0.10897 -0.03835
Au5 -0.00469 -0.05786 0.01668
Au6 -0.00131 0.00068 -0.00086
Au7 0.00031 -0.00274 0.00134
Au8 0.00085 0.00225 -0.00234
Au9 -0.00039 -0.00119 -0.00406
Au10 -0.00131 -0.00102 0.00209

Au4 moved by 0.00208 0.00254 0.01464
Zn1 -0.01181 -0.00003 0.01831
Zn2 -0.00078 0.00243 -0.00329
Zn3 0.01418 -0.01397 0.01911
Zn4 -0.00607 -0.00488 0.00452
Zn5 0.00155 -0.00102 -0.00052
Zn6 -0.00143 -0.00133 -0.00016
Ba1 0.00110 0.00236 0.00019
Ba2 -0.00005 0.00107 0.00063
Au1 0.00122 0.00304 0.00012
Au2 0.01786 -0.00630 0.02023
Au3 -0.00140 -0.00192 0.00179
Au4 -0.01997 0.02012 -0.06704
Au5 -0.00039 -0.01243 -0.00008
Au6 -0.00154 0.00008 -0.00096
Au7 0.00116 0.00010 0.00117
Au8 0.00654 0.00105 -0.00957
Au9 -0.00055 0.01362 0.01428
Au10 0.00039 -0.00199 0.00127

Au4 moved by -0.00208 -0.00254 -0.01464
Zn1 0.00858 -0.00102 -0.01793
Zn2 0.00091 -0.00250 0.00362
Zn3 -0.01538 0.01565 -0.02008
Zn4 0.00820 0.00436 -0.00445
Zn5 -0.00087 -0.00008 0.00123
Zn6 0.00135 0.00115 -0.00038
Ba1 -0.00033 -0.00200 0.00023
Ba2 0.00034 0.00054 -0.00125
Au1 -0.00042 -0.00412 -0.00163
Au2 -0.01545 0.00751 -0.01661
Au3 -0.00042 0.00283 -0.00416
Au4 0.02135 -0.01909 0.06697
Au5 0.00095 0.01111 0.00203
Au6 -0.00056 0.00044 0.00169
Au7 -0.00007 -0.00126 -0.00142
Au8 -0.00678 0.00057 0.00706
Au9 0.00006 -0.01301 -0.01729
Au10 -0.00147 -0.00109 0.00235

Au5 moved by 0.01500 0.00005 -0.00001
Zn1 -0.00080 -0.00091 0.00084
Zn2 -0.00081 -0.00030 0.00093
Zn3 0.00013 0.00076 0.00044
Zn4 0.00082 -0.00024 0.00048
Zn5 0.00022 0.00062 0.00086
Zn6 0.01713 -0.00726 -0.02098
Ba1 0.01999 -0.00086 0.00188
Ba2 0.00066 -0.00030 -0.00030
Au1 0.01388 0.02517 -0.00625
Au2 0.02204 0.01940 0.01550
Au3 -0.00170 0.00034 -0.00253
Au4 -0.00342 0.00564 -0.00154
Au5 -0.06916 -0.03977 0.01067
Au6 -0.00056 0.00032 0.00072
Au7 0.00012 -0.00109 -0.00072
Au8 0.00187 -0.00080 -0.00222
Au9 -0.00021 0.00044 -0.00017
Au10 -0.00021 -0.00116 0.00238

Au5 moved by -0.01500 -0.00005 0.00001
Zn1 -0.00154 -0.00018 -0.00160
Zn2 0.00091 0.00066 -0.00046
Zn3 -0.00050 0.00007 -0.00035
Zn4 0.00100 -0.00049 -0.00020
Zn5 0.00041 -0.00169 -0.00010
Zn6 -0.01810 0.00727 0.02173
Ba1 -0.01928 0.00132 -0.00212
Ba2 -0.00036 0.00188 -0.00028
Au1 -0.01370 -0.02739 0.00514
Au2 -0.02001 -0.01645 -0.01206
Au3 -0.00012 0.00059 0.00005
Au4 0.00463 -0.00518 0.00063
Au5 0.07071 0.03806 -0.01059
Au6 -0.00154 0.00020 -0.00001
Au7 0.00097 -0.00008 0.00049
Au8 -0.00223 0.00239 -0.00030
Au9 -0.00036 0.00094 -0.00128
Au10 -0.00087 -0.00193 0.00130

Au5 moved by 0.00082 0.01498 0.00002
Zn1 -0.00282 0.00122 0.00108
Zn2 -0.01080 0.05861 0.03189
Zn3 -0.00056 0.00123 -0.00026
Zn4 0.00130 0.00038 0.00038
Zn5 0.00096 0.00006 -0.00008
Zn6 0.00041 -0.00580 -0.00213
Ba1 0.00162 -0.00298 -0.00096
Ba2 -0.00212 0.00370 -0.00456
Au1 0.02737 0.03044 -0.01266
Au2 0.02987 0.02432 0.02192
Au3 -0.00091 0.00157 0.00172
Au4 -0.00232 0.05795 -0.02262
Au5 -0.04201 -0.17484 -0.01342
Au6 -0.00091 0.00050 0.00021
Au7 0.00130 -0.00018 0.00132
Au8 0.00008 0.00435 -0.00175
Au9 -0.00017 0.00098 -0.00209
Au10 -0.00031 -0.00150 0.00200

Au5 moved by -0.00082 -0.01498 -0.00002
Zn1 0.00039 -0.00233 -0.00179
Zn2 0.01153 -0.06230 -0.03391
Zn3 0.00017 -0.00039 0.00034
Zn4 0.00052 -0.00109 -0.00011
Zn5 -0.00031 -0.00114 0.00084
Zn6 -0.00034 0.00561 0.00147
Ba1 -0.00088 0.00337 0.00139
Ba2 0.00248 -0.00219 0.00413
Au1 -0.02825 -0.03307 0.01196
Au2 -0.02706 -0.02154 -0.01822
Au3 -0.00092 -0.00064 -0.00416
Au4 0.00339 -0.05301 0.01998
Au5 0.04227 0.17357 0.01760
Au6 -0.00121 0.00004 0.00052
Au7 -0.00020 -0.00098 -0.00155
Au8 -0.00043 -0.00274 -0.00078
Au9 -0.00038 0.00040 0.00060
Au10 -0.00077 -0.00158 0.00167

Au5 moved by 0.00208 0.00254 0.01464
Zn1 -0.00346 0.00107 0.00021
Zn2 -0.00431 0.03766 0.01660
Zn3 0.00017 0.00033 0.00061
Zn4 0.00087 -0.00075 0.00062
Zn5 0.00103 -0.00062 0.00037
Zn6 -0.01850 0.00218 0.01701
Ba1 0.00463 -0.00093 0.00785
Ba2 0.00233 -0.00412 0.00407
Au1 0.00134 -0.00324 -0.00431
Au2 0.02353 0.02003 0.01279
Au3 -0.00081 0.00223 0.00239
Au4 -0.00008 -0.00412 -0.00278
Au5 -0.00565 -0.05056 -0.06053
Au6 -0.00173 -0.00010 -0.00005
Au7 0.00038 0.00024 0.00394
Au8 0.00031 0.00194 -0.00054
Au9 -0.00024 0.00016 0.00006
Au10 0.00020 -0.00141 0.00171

Au5 moved by -0.00208 -0.00254 -0.01464
Zn1 0.00107 -0.00216 -0.00099
Zn2 0.00466 -0.03921 -0.01656
Zn3 -0.00054 0.00049 -0.00052
Zn4 0.00095 0.00002 -0.00035
Zn5 -0.00038 -0.00046 0.00040
Zn6 0.01750 -0.00234 -0.01696
Ba1 -0.00406 0.00139 -0.00760
Ba2 -0.00197 0.00554 -0.00451
Au1 -0.00043 0.00231 0.00273
Au2 -0.02108 -0.01717 -0.00977
Au3 -0.00102 -0.00128 -0.00480
Au4 0.00132 0.00485 0.00185
Au5 0.00591 0.04961 0.06191
Au6 -0.00040 0.00063 0.00081
Au7 0.00072 -0.00141 -0.00418
Au8 -0.00065 -0.00032 -0.00194
Au9 -0.00033 0.00120 -0.00150
Au10 -0.00126 -0.00169 0.00198

Au6 moved by 0.01500 0.00005 -0.00001
Zn1 -0.00023 -0.00052 -0.00011
Zn2 0.00216 0.00004 -0.00090
Zn3 0.01006 -0.01403 0.01599
Zn4 0.00976 0.01100 -0.01059
Zn5 0.00408 -0.01045 0.00436
Zn6 -0.00169 -0.00049 0.00018
Ba1 0.00019 0.00055 0.00021
Ba2 0.00865 -0.00035 -0.00173
Au1 0.00028 -0.00008 -0.00078
Au2 0.00126 0.00079 0.00156
Au3 0.00647 0.01255 -0.00752
Au4 -0.00022 0.00071 -0.00096
Au5 0.00075 -0.00065 0.00026
Au6 -0.06354 0.00280 0.00281
Au7 0.02312 -0.00298 -0.00397
Au8 0.00055 0.00015 -0.00114
Au9 0.00102 -0.00041 -0.00029
Au10 -0.00267 0.00138 0.00261

Au6 moved by -0.01500 -0.00005 0.00001
Zn1 -0.00217 -0.00058 -0.00064
Zn2 -0.00198 0.00004 0.00128
Zn3 -0.01028 0.01427 -0.01526
Zn4 -0.00814 -0.01229 0.01143
Zn5 -0.00348 0.00988 -0.00382
Zn6 0.00164 0.00029 -0.00056
Ba1 0.00060 -0.00009 0.00025
Ba2 -0.00835 0.00172 0.00085
Au1 0.00051 -0.00103 -0.00071
Au2 0.00011 0.00101 0.00108
Au3 -0.00817 -0.01094 0.00474
Au4 0.00146 0.00011 -0.00008
Au5 -0.00022 -0.00090 0.00181
Au6 0.06210 -0.00273 -0.00342
Au7 -0.02278 0.00233 0.00450
Au8 -0.00088 0.00145 -0.00139
Au9 -0.00158 0.00179 -0.00115
Au10 0.00162 -0.00430 0.00111

Au6 moved by 0.00082 0.01498 0.00002
Zn1 -0.00134 0.00078 -0.00053
Zn2 0.00021 -0.00069 -0.00006
Zn3 -0.01606 0.01103 -0.01755
Zn4 0.01599 0.00976 -0.01511
Zn5 -0.01551 0.02452 -0.00595
Zn6 -0.00134 0.00190 -0.01610
Ba1 0.00060 0.00388 0.00376
Ba2 0.00049 0.00199 0.00390
Au1 0.00066 -0.00037 0.00012
Au2 0.00059 0.00213 0.00188
Au3 0.01918 0.02018 -0.01194
Au4 -0.00003 0.00004 -0.00056
Au5 0.00036 -0.00054 0.00058
Au6 -0.00129 -0.10677 0.04743
Au7 -0.00141 -0.00424 0.00370
Au8 0.00048 0.00085 -0.00233
Au9 -0.00099 0.00244 -0.00163
Au10 -0.00058 0.03311 0.01041

Au6 moved by -0.00082 -0.01498 -0.00002
Zn1 -0.00106 -0.00187 -0.00026
Zn2 -0.00005 0.00075 0.00042
Zn3 0.01625 -0.01041 0.01834
Zn4 -0.01479 -0.01083 0.01613
Zn5 0.01512 -0.02412 0.00616
Zn6 0.00125 -0.00212 0.01530
Ba1 0.00020 -0.00332 -0.00315
Ba2 -0.00020 -0.00044 -0.00464
Au1 0.00013 -0.00074 -0.00157
Au2 0.00077 -0.00034 0.00077
Au3 -0.01994 -0.01817 0.00886
Au4 0.00129 0.00075 -0.00045
Au5 0.00019 -0.00101 0.00151
Au6 -0.00070 0.10832 -0.04651
Au7 0.00254 0.00292 -0.00395
Au8 -0.00081 0.00079 -0.00016
Au9 0.00040 -0.00107 0.00022
Au10 -0.00058 -0.03909 -0.00703

Au6 moved by 0.00208 0.00254 0.01464
Zn1 -0.00058 -0.00076 0.00041
Zn2 0.00014 -0.00055 0.00115
Zn3 0.01484 -0.01426 0.01878
Zn4 -0.00610 -0.00833 0.00677
Zn5 0.00352 -0.00576 0.00062
Zn6 0.00269 -0.00810 0.02887
Ba1 0.00026 0.00448 0.00452
Ba2 -0.00046 0.00390 0.00349
Au1 0.00009 0.00102 0.00321
Au2 0.00077 0.00004 0.00319
Au3 -0.00614 -0.00419 -0.00236
Au4 0.00043 0.00158 -0.00212
Au5 0.00071 -0.00089 0.00040
Au6 -0.00660 0.02837 -0.06996
Au7 -0.00112 0.00228 -0.00004
Au8 -0.00052 -0.00132 0.00211
Au9 -0.00091 0.00245 -0.00030
Au10 -0.00102 0.00004 0.00127

Au6 moved by -0.00208 -0.00254 -0.01464
Zn1 -0.00182 -0.00035 -0.00118
Zn2 0.00001 0.00060 -0.00072
Zn3 -0.01446 0.01417 -0.01798
Zn4 0.00765 0.00729 -0.00637
Zn5 -0.00286 0.00470 0.00020
Zn6 -0.00282 0.00893 -0.03166
Ba1 0.00054 -0.00383 -0.00388
Ba2 0.00072 -0.00240 -0.00417
Au1 0.00071 -0.00219 -0.00470
Au2 0.00058 0.00175 -0.00057
Au3 0.00427 0.00513 -0.00001
Au4 0.00082 -0.00077 0.00109
Au5 -0.00016 -0.00066 0.00166
Au6 0.00407 -0.02774 0.07188
Au7 0.00228 -0.00340 -0.00034
Au8 0.00019 0.00294 -0.00454
Au9 0.00034 -0.00105 -0.00116
Au10 -0.00006 -0.00314 0.00248

Au7 moved by 0.01500 0.00005 -0.00001
Zn1 -0.00162 -0.00020 0.00035
Zn2 0.00006 -0.00181 0.00593
Zn3 0.00516 0.00785 -0.00473
Zn4 0.00628 -0.01397 0.00458
Zn5 0.00597 0.00650 -0.00665
Zn6 0.00165 -0.00018 -0.00113
Ba1 0.00935 -0.00188 -0.00273
Ba2 0.00006 0.00126 -0.00037
Au1 0.00087 -0.00060 -0.00102
Au2 0.00097 0.00056 0.00154
Au3 0.00618 -0.01157 0.01365
Au4 0.00195 0.00059 -0.00011
Au5 -0.00016 -0.00001 0.00080
Au6 0.02227 -0.00323 -0.00444
Au7 -0.06028 0.01755 -0.00640
Au8 0.00069 -0.00002 -0.00136
Au9 -0.00009 0.00227 0.00001
Au10 0.00068 -0.00312 0.00209

Au7 moved by -0.01500 -0.00005 0.00001
Zn1 -0.00078 -0.00090 -0.00114
Zn2 -0.00001 0.00192 -0.00567
Zn3 -0.00574 -0.00761 0.00507
Zn4 -0.00438 0.01266 -0.00410
Zn5 -0.00521 -0.00721 0.00702
Zn6 -0.00173 0.00002 0.00059
Ba1 -0.00861 0.00258 0.00344
Ba2 0.00024 0.00033 -0.00028
Au1 -0.00007 -0.00054 -0.00046
Au2 0.00038 0.00121 0.00112
Au3 -0.00807 0.01294 -0.01664
Au4 -0.00069 0.00023 -0.00093
Au5 0.00069 -0.00155 0.00129
Au6 -0.02363 0.00325 0.00442
Au7 0.06084 -0.01806 0.00730
Au8 -0.00103 0.00162 -0.00114
Au9 -0.00048 -0.00092 -0.00149
Au10 -0.00173 0.00002 0.00158

Au7 moved by 0.00082 0.01498 0.00002
Zn1 -0.00189 -0.00086 -0.00113
Zn2 -0.00205 0.00301 -0.01605
Zn3 0.01197 0.01490 -0.00538
Zn4 -0.01396 0.02551 -0.00588
Zn5 0.01055 0.00561 -0.00938
Zn6 -0.00005 -0.00038 -0.00071
Ba1 -0.00217 0.00103 0.00411
Ba2 0.00028 0.00412 0.00300
Au1 0.00063 -0.00054 -0.00061
Au2 0.00128 0.00052 0.00078
Au3 -0.01639 0.01184 -0.02133
Au4 0.00098 0.00257 -0.00019
Au5 -0.00027 -0.00031 0.00186
Au6 -0.00249 -0.00328 0.00399
Au7 0.01523 -0.08707 0.04346
Au8 -0.00054 0.00188 -0.00120
Au9 0.00057 0.02163 0.00406
Au10 -0.00166 -0.00016 0.00060

Au7 moved by -0.00082 -0.01498 -0.00002
Zn1 -0.00053 -0.00023 0.00034
Zn2 0.00227 -0.00285 0.01670
Zn3 -0.01327 -0.01512 0.00588
Zn4 0.01693 -0.02787 0.00663
Zn5 -0.00950 -0.00648 0.00962
Zn6 -0.00002 0.00023 0.00019
Ba1 0.00293 -0.00053 -0.00356
Ba2 0.00002 -0.00261 -0.00378
Au1 0.00014 -0.00059 -0.00088
Au2 0.00008 0.00125 0.00187
Au3 0.01409 -0.01072 0.01816
Au4 0.00028 -0.00178 -0.00080
Au5 0.00079 -0.00125 0.00019
Au6 0.00030 0.00394 -0.00327
Au7 -0.01431 0.08635 -0.04359
Au8 0.00021 -0.00028 -0.00130
Au9 -0.00104 -0.01852 -0.00544
Au10 0.00062 -0.00294 0.00305

Au7 moved by 0.00208 0.00254 0.01464
Zn1 -0.00120 -0.00007 -0.00065
Zn2 0.00426 -0.01018 0.03415
Zn3 -0.00227 -0.00020 0.00017
Zn4 0.00453 -0.00654 0.00009
Zn5 -0.00528 -0.00629 0.00545
Zn6 0.00032 -0.00051 0.00060
Ba1 -0.00123 0.00306 0.00377
Ba2 0.00034 0.00523 0.00337
Au1 0.00102 -0.00101 -0.00028
Au2 0.00064 -0.00030 0.00255
Au3 0.01378 -0.01568 0.02039
Au4 0.00076 -0.00067 0.00115
Au5 -0.00049 0.00086 0.00503
Au6 -0.00250 0.00316 0.00052
Au7 -0.01148 0.03001 -0.07876
Au8 -0.00006 -0.00031 0.00032
Au9 -0.00020 -0.00075 0.00002
Au10 -0.00094 0.00020 0.00211

Au7 moved by -0.00208 -0.00254 -0.01464
Zn1 -0.00122 -0.00102 -0.00015
Zn2 -0.00376 0.00916 -0.03121
Zn3 0.00192 0.00105 -0.00010
Zn4 -0.00275 0.00587 0.00009
Zn5 0.00614 0.00545 -0.00484
Zn6 -0.00039 0.00037 -0.00118
Ba1 0.00203 -0.00251 -0.00327
Ba2 -0.00005 -0.00383 -0.00417
Au1 -0.00024 -0.00012 -0.00117
Au2 0.00073 0.00209 0.00006
Au3 -0.01643 0.01771 -0.02388
Au4 0.00048 0.00146 -0.00218
Au5 0.00098 -0.00235 -0.00297
Au6 0.00032 -0.00270 0.00033
Au7 0.01297 -0.03137 0.07740
Au8 -0.00025 0.00192 -0.00281
Au9 -0.00035 0.00214 -0.00151
Au10 -0.00013 -0.00332 0.00157

Au8 moved by 0.01500 0.00005 -0.00001
Zn1 0.00315 -0.00591 0.01163
Zn2 0.02443 -0.01858 0.00250
Zn3 0.00875 0.00301 -0.01735
Zn4 0.01000 -0.00166 0.02587
Zn5 0.00057 -0.00052 0.00014
Zn6 0.00009 -0.00022 -0.00011
Ba1 -0.00025 0.00082 -0.00010
Ba2 0.00000 0.00027 -0.00040
Au1 0.01671 0.02693 0.01992
Au2 0.00266 0.00732 -0.00810
Au3 -0.00094 0.00150 -0.00097
Au4 0.04928 -0.00395 0.00004
Au5 0.00233 -0.00063 0.00123
Au6 -0.00034 0.00088 -0.00021
Au7 0.00141 -0.00101 -0.00009
Au8 -0.11879 -0.00703 -0.03418
Au9 0.00090 0.00041 -0.00137
Au10 0.00004 -0.00164 0.00153

Au8 moved by -0.01500 -0.00005 0.00001
Zn1 -0.00546 0.00468 -0.01192
Zn2 -0.02564 0.02008 -0.00247
Zn3 -0.00882 -0.00210 0.01653
Zn4 -0.00824 0.00102 -0.02648
Zn5 0.00006 -0.00056 0.00060
Zn6 -0.00017 0.00006 -0.00041
Ba1 0.00104 -0.00044 0.00050
Ba2 0.00029 0.00135 -0.00018
Au1 -0.01559 -0.02712 -0.02052
Au2 -0.00121 -0.00572 0.01093
Au3 -0.00090 -0.00056 -0.00146
Au4 -0.04754 0.00324 -0.00115
Au5 -0.00177 -0.00094 0.00087
Au6 -0.00176 -0.00034 0.00095
Au7 -0.00032 -0.00017 -0.00018
Au8 0.11858 0.00798 0.03235
Au9 -0.00144 0.00097 -0.00012
Au10 -0.00111 -0.00144 0.00217

Au8 moved by 0.00082 0.01498 0.00002
Zn1 -0.00474 -0.00091 -0.00590
Zn2 -0.01000 0.01073 -0.00098
Zn3 0.00309 0.00137 -0.00250
Zn4 0.00049 -0.00199 0.00100
Zn5 0.00117 0.00015 -0.00013
Zn6 0.00037 0.00132 -0.00087
Ba1 0.00044 0.00550 0.00312
Ba2 0.00067 0.00081 0.00043
Au1 0.01799 0.02301 0.01768
Au2 0.00709 0.01068 -0.01185
Au3 -0.00166 0.00120 0.00114
Au4 0.00265 -0.00120 0.00006
Au5 -0.00122 0.00286 0.00182
Au6 -0.00166 0.00036 -0.00177
Au7 -0.00023 0.00052 -0.00135
Au8 -0.01405 -0.05489 -0.00459
Au9 0.00047 0.00164 0.00128
Au10 -0.00087 -0.00115 0.00340

Au8 moved by -0.00082 -0.01498 -0.00002
Zn1 0.00242 -0.00009 0.00519
Zn2 0.00941 -0.01036 0.00120
Zn3 -0.00352 -0.00061 0.00269
Zn4 0.00145 0.00129 -0.00051
Zn5 -0.00053 -0.00122 0.00089
Zn6 -0.00042 -0.00147 0.00037
Ba1 0.00036 -0.00531 -0.00284
Ba2 -0.00037 0.00079 -0.00098
Au1 -0.01609 -0.02324 -0.01799
Au2 -0.00610 -0.00944 0.01529
Au3 -0.00014 -0.00026 -0.00358
Au4 -0.00152 0.00217 -0.00114
Au5 0.00176 -0.00442 0.00029
Au6 -0.00044 0.00016 0.00249
Au7 0.00132 -0.00169 0.00108
Au8 0.01364 0.05587 0.00005
Au9 -0.00101 -0.00026 -0.00275
Au10 -0.00021 -0.00193 0.00027

Au8 moved by 0.00208 0.00254 0.01464
Zn1 0.00928 -0.00863 0.01628
Zn2 0.00798 -0.00543 -0.00041
Zn3 -0.01302 -0.00199 0.01808
Zn4 0.02253 -0.00020 0.04108
Zn5 0.00011 -0.00128 0.00129
Zn6 0.00157 -0.00134 0.00041
Ba1 0.00026 0.00295 0.00148
Ba2 -0.00032 0.00207 0.00064
Au1 0.02116 0.03388 0.01866
Au2 -0.00737 -0.00955 0.01269
Au3 -0.00090 0.00106 -0.00201
Au4 0.01132 0.00055 -0.00939
Au5 -0.00064 -0.00056 0.00211
Au6 -0.00094 -0.00070 0.00340
Au7 0.00042 -0.00041 0.00124
Au8 -0.05078 -0.01041 -0.11120
Au9 0.00005 0.00143 0.00079
Au10 -0.00071 -0.00147 0.00486

Au8 moved by -0.00208 -0.00254 -0.01464
Zn1 -0.01099 0.00708 -0.01609
Zn2 -0.00787 0.00549 0.00088
Zn3 0.01368 0.00298 -0.01900
Zn4 -0.02263 -0.00034 -0.04374
Zn5 0.00053 0.00019 -0.00055
Zn6 -0.00163 0.00117 -0.00092
Ba1 0.00054 -0.00259 -0.00105
Ba2 0.00057 -0.00043 -0.00120
Au1 -0.01897 -0.03329 -0.01918
Au2 0.00838 0.01081 -0.00974
Au3 -0.00093 -0.00010 -0.00043
Au4 -0.01008 0.00029 0.00834
Au5 0.00120 -0.00098 -0.00001
Au6 -0.00117 0.00126 -0.00272
Au7 0.00066 -0.00077 -0.00151
Au8 0.04967 0.01096 0.11040
Au9 -0.00061 -0.00007 -0.00226
Au10 -0.00034 -0.00166 -0.00123

Au9 moved by 0.01500 0.00005 -0.00001
Zn1 -0.00035 0.00042 -0.00012
Zn2 0.00095 0.00000 0.00035
Zn3 0.00477 -0.00990 -0.00294
Zn4 0.01182 0.01751 0.00640
Zn5 0.01040 -0.01582 -0.01670
Zn6 -0.00128 -0.00020 0.00015
Ba1 0.01352 0.00026 0.00066
Ba2 -0.00049 0.00066 -0.00021
Au1 0.00084 -0.00059 -0.00048
Au2 0.00109 0.00062 0.00162
Au3 0.00402 0.00625 0.00700
Au4 -0.00129 0.00061 -0.00062
Au5 0.00034 -0.00067 0.00107
Au6 0.00026 -0.00049 -0.00032
Au7 0.00076 0.00027 -0.00025
Au8 0.00099 0.00149 -0.00118
Au9 -0.06085 -0.00020 0.00614
Au10 0.01451 -0.00024 -0.00056

Au9 moved by -0.01500 -0.00005 0.00001
Zn1 -0.00205 -0.00152 -0.00065
Zn2 -0.00079 0.00006 0.00001
Zn3 -0.00523 0.01125 0.00324
Zn4 -0.00965 -0.01727 -0.00581
Zn5 -0.00957 0.01414 0.01675
Zn6 0.00121 0.00001 -0.00070
Ba1 -0.01270 -0.00014 0.00015
Ba2 0.00078 0.00096 -0.00043
Au1 -0.00005 -0.00053 -0.00101
Au2 0.00028 0.00115 0.00105
Au3 -0.00592 -0.00562 -0.00982
Au4 0.00257 0.00018 -0.00053
Au5 0.00020 -0.00088 0.00103
Au6 -0.00234 0.00103 0.00105
Au7 0.00037 -0.00142 -0.00005
Au8 -0.00134 0.00014 -0.00129
Au9 0.05981 0.00100 -0.00675
Au10 -0.01559 -0.00254 0.00377

Au9 moved by 0.00082 0.01498 0.00002
Zn1 -0.00083 -0.00019 -0.00057
Zn2 0.00002 0.00211 -0.00065
Zn3 -0.01633 0.02299 0.00565
Zn4 0.02335 0.02864 0.00800
Zn5 -0.01682 0.01159 0.01957
Zn6 -0.00006 -0.00048 -0.00008
Ba1 0.00184 0.00114 -0.00390
Ba2 0.00020 0.00355 -0.00392
Au1 0.00068 -0.00069 -0.00031
Au2 0.00040 0.00131 0.00115
Au3 0.01048 0.00672 0.01173
Au4 0.00014 0.00231 0.01299
Au5 0.00001 -0.00046 0.00049
Au6 -0.00208 0.00204 0.00195
Au7 0.00203 0.01861 -0.00523
Au8 -0.00038 0.00182 -0.00061
Au9 -0.00418 -0.09695 -0.04512
Au10 0.00155 -0.00407 -0.00112

Au9 moved by -0.00082 -0.01498 -0.00002
Zn1 -0.00158 -0.00091 -0.00019
Zn2 0.00014 -0.00203 0.00107
Zn3 0.01496 -0.02086 -0.00505
Zn4 -0.02003 -0.02765 -0.00715
Zn5 0.01808 -0.01290 -0.01963
Zn6 0.00000 0.00029 -0.00048
Ba1 -0.00110 -0.00074 0.00447
Ba2 0.00011 -0.00185 0.00312
Au1 0.00011 -0.00044 -0.00118
Au2 0.00095 0.00045 0.00151
Au3 -0.01269 -0.00599 -0.01478
Au4 0.00110 -0.00150 -0.01373
Au5 0.00051 -0.00108 0.00158
Au6 -0.00002 -0.00150 -0.00125
Au7 -0.00105 -0.02149 0.00509
Au8 0.00006 -0.00019 -0.00190
Au9 0.00305 0.09749 0.04372
Au10 -0.00261 0.00089 0.00478

Au9 moved by 0.00208 0.00254 0.01464
Zn1 0.00002 -0.00046 0.00029
Zn2 0.00065 0.00164 0.00073
Zn3 -0.00792 0.01115 0.00096
Zn4 0.01464 0.01604 0.00222
Zn5 -0.02119 0.01898 0.02462
Zn6 -0.00078 -0.00092 -0.00054
Ba1 0.00255 -0.00467 0.00387
Ba2 -0.00020 -0.00348 0.00359
Au1 0.00164 -0.00074 -0.00091
Au2 0.00063 0.00198 0.00414
Au3 0.01236 0.01231 0.01409
Au4 -0.00125 0.00434 0.01794
Au5 0.00078 -0.00207 0.00189
Au6 -0.00063 -0.00046 0.00108
Au7 0.00155 0.00747 -0.00113
Au8 -0.00067 0.00308 0.00014
Au9 -0.00249 -0.05918 -0.07318
Au10 0.00031 -0.00502 0.00019

Au9 moved by -0.00208 -0.00254 -0.01464
Zn1 -0.00243 -0.00064 -0.00106
Zn2 -0.00047 -0.00154 -0.00036
Zn3 0.00739 -0.01010 -0.00092
Zn4 -0.01248 -0.01632 -0.00208
Zn5 0.02296 -0.02109 -0.02481
Zn6 0.00072 0.00075 -0.00003
Ba1 -0.00167 0.00498 -0.00339
Ba2 0.00048 0.00527 -0.00438
Au1 -0.00084 -0.00039 -0.00058
Au2 0.00074 -0.00024 -0.00153
Au3 -0.01505 -0.01230 -0.01752
Au4 0.00237 -0.00287 -0.01742
Au5 -0.00024 0.00049 0.00020
Au6 -0.00147 0.00100 -0.00034
Au7 -0.00045 -0.00872 0.00090
Au8 0.00034 -0.00144 -0.00262
Au9 0.00159 0.06114 0.07235
Au10 -0.00149 0.00203 0.00358

Au10 moved by 0.01500 0.00005 -0.00001
Zn1 -0.00139 -0.00035 -0.00088
Zn2 -0.00050 0.00027 0.00042
Zn3 0.00321 0.00365 0.00459
Zn4 0.01167 -0.01432 -0.01733
Zn5 0.00622 0.00832 0.00451
Zn6 0.00063 -0.00034 -0.00035
Ba1 -0.00042 0.00002 0.00084
Ba2 0.01510 0.00002 0.00103
Au1 0.00090 -0.00034 -0.00042
Au2 0.00209 0.00131 0.00191
Au3 0.00578 -0.01889 -0.00861
Au4 0.00093 0.00116 0.00027
Au5 0.00060 -0.00057 0.00172
Au6 -0.00320 0.00040 0.00016
Au7 0.00174 -0.00179 -0.00050
Au8 0.00041 0.00044 -0.00148
Au9 0.01478 0.00180 -0.00193
Au10 -0.05854 0.01920 0.01605

Au10 moved by -0.01500 -0.00005 0.00001
Zn1 -0.00101 -0.00076 0.00009
Zn2 0.00065 -0.00018 -0.00004
Zn3 -0.00350 -0.00259 -0.00421
Zn4 -0.01005 0.01421 0.01838
Zn5 -0.00581 -0.01009 -0.00397
Zn6 -0.00069 0.00018 -0.00016
Ba1 0.00122 0.00039 -0.00036
Ba2 -0.01489 0.00195 -0.00206
Au1 -0.00012 -0.00080 -0.00107
Au2 -0.00072 0.00045 0.00073
Au3 -0.00758 0.01912 0.00590
Au4 0.00030 -0.00034 -0.00129
Au5 -0.00007 -0.00099 0.00039
Au6 0.00107 -0.00003 0.00060
Au7 -0.00067 0.00061 0.00025
Au8 -0.00074 0.00116 -0.00106
Au9 -0.01532 -0.00072 0.00095
Au10 0.05793 -0.02157 -0.01306

Au10 moved by 0.00082 0.01498 0.00002
Zn1 -0.00044 0.00019 0.00608
Zn2 -0.00002 -0.00002 0.00040
Zn3 0.00771 0.00402 0.00779
Zn4 -0.01658 0.00958 0.02103
Zn5 0.01525 0.01791 0.00444
Zn6 0.00057 0.00221 -0.00099
Ba1 0.00068 0.00274 -0.00278
Ba2 -0.00146 0.00316 -0.00589
Au1 0.00001 -0.00039 -0.00010
Au2 -0.00001 0.00158 0.00242
Au3 -0.02613 0.03424 0.01185
Au4 0.00083 -0.00009 -0.00086
Au5 0.00066 -0.00074 0.00118
Au6 0.00163 0.03770 -0.00458
Au7 -0.00096 0.00082 0.00164
Au8 -0.00024 0.00119 -0.00122
Au9 0.00167 -0.00173 -0.00413
Au10 0.01682 -0.11236 -0.03629

Au10 moved by -0.00082 -0.01498 -0.00002
Zn1 -0.00195 -0.00129 -0.00704
Zn2 0.00016 0.00011 -0.00001
Zn3 -0.00780 -0.00308 -0.00730
Zn4 0.01789 -0.01022 -0.02007
Zn5 -0.01570 -0.02025 -0.00405
Zn6 -0.00065 -0.00238 0.00041
Ba1 0.00010 -0.00238 0.00338
Ba2 0.00180 -0.00154 0.00513
Au1 0.00080 -0.00076 -0.00135
Au2 0.00137 0.00016 0.00021
Au3 0.02582 -0.03520 -0.01514
Au4 0.00041 0.00090 -0.00015
Au5 -0.00014 -0.00080 0.00093
Au6 -0.00359 -0.03425 0.00540
Au7 0.00204 -0.00198 -0.00186
Au8 -0.00009 0.00044 -0.00130
Au9 -0.00226 0.00322 0.00268
Au10 -0.01820 0.10931 0.04011

Au10 moved by 0.00208 0.00254 0.01464
Zn1 0.00003 -0.00114 0.00512
Zn2 0.00016 -0.00080 -0.00059
Zn3 0.00850 0.00546 0.00919
Zn4 -0.02027 0.01736 0.02628
Zn5 0.00870 0.00837 0.00222
Zn6 0.00056 0.00131 0.00041
Ba1 0.00017 -0.00282 0.00319
Ba2 0.00237 -0.00326 0.00286
Au1 0.00100 -0.00202 0.00029
Au2 0.00072 0.00239 0.00359
Au3 -0.01385 0.01834 0.00017
Au4 0.00146 0.00015 -0.00106
Au5 0.00090 -0.00061 0.00092
Au6 -0.00019 0.01490 -0.00272
Au7 0.00069 -0.00172 0.00056
Au8 -0.00042 0.00238 0.00159
Au9 -0.00004 -0.00237 -0.00246
Au10 0.00950 -0.05595 -0.04956

Au10 moved by -0.00208 -0.00254 -0.01464
Zn1 -0.00241 -0.00028 -0.00668
Zn2 -0.00003 0.00087 0.00098
Zn3 -0.00830 -0.00411 -0.00850
Zn4 0.02089 -0.01707 -0.02490
Zn5 -0.00826 -0.00972 -0.00139
Zn6 -0.00064 -0.00148 -0.00094
Ba1 0.00062 0.00309 -0.00260
Ba2 -0.00219 0.00497 -0.00351
Au1 -0.00020 0.00093 -0.00177
Au2 0.00062 -0.00065 -0.00098
Au3 0.01229 -0.01779 -0.00247
Au4 -0.00022 0.00067 0.00007
Au5 -0.00038 -0.00094 0.00118
Au6 -0.00194 -0.01425 0.00336
Au7 0.00038 0.00054 -0.00081
Au8 0.00009 -0.00074 -0.00402
Au9 -0.00038 0.00367 0.00089
Au10 -0.00995 0.05230 0.05210
```

### The modes' shifts

Each relaxed mode's eigenvector was applied to the two cells' dynamical matrices, which gives its frequency in each to first order and keeps the modes paired. The bulk modulus from the two cells is 2.2090/0.02400 = 92.0 GPa. For the highest mode the slope is (241.30 − 230.56)/2.2090 = 4.86 cm⁻¹ per GPa, and its Grüneisen parameter, the modulus times the slope over the frequency, is 92.0 × 4.86/235.9 = 1.90. An error bar is half the difference between the slopes from squeezing and from stretching, so it holds both the noise and the curvature.

| cm⁻¹ | Symmetry | Squeezed | Stretched | Slope (cm⁻¹ per GPa) | Grüneisen parameter | Kinetic energy and motion |
| --- | --- | --- | --- | --- | --- | --- |
| 32.08 | A | 33.25 | 31.09 | 0.98 ± 0.06 | 2.80 | Au 82%, Zn 16% |
| 34.57 | A | 34.90 | 34.30 | 0.27 ± 0.02 | 0.72 | Au 85% |
| 38.46 | A | 38.73 | 38.25 | 0.22 ± 0.02 | 0.52 | Au 88% |
| 42.32 | A | 42.57 | 42.07 | 0.22 ± 0.01 | 0.49 | Au 86% |
| 43.23 | A | 43.29 | 43.16 | 0.06 ± 0.01 | 0.12 | Au 81% |
| 45.77 | A | 46.56 | 45.09 | 0.67 ± 0.03 | 1.34 | Au 79% |
| 49.25 | A | 50.06 | 48.44 | 0.73 ± 0.03 | 1.37 | Au 83% |
| 51.09 | A | 52.24 | 49.97 | 1.03 ± 0.03 | 1.85 | Au 82% |
| 52.88 | A | 53.96 | 51.85 | 0.96 ± 0.01 | 1.66 | Au 90% |
| 54.62 | A | 55.87 | 53.41 | 1.11 ± 0.02 | 1.88 | Au 78% |
| 56.40 | A | 57.99 | 54.83 | 1.43 ± 0.04 | 2.34 | Au 90% |
| 60.58 | A | 61.60 | 59.57 | 0.92 ± 0.04 | 1.40 | Au 76% |
| 61.23 | A | 62.84 | 59.64 | 1.45 ± 0.04 | 2.18 | Au 68%, Ba 29% |
| 64.52 | A | 66.62 | 62.46 | 1.88 ± 0.05 | 2.69 | Au 74% |
| 66.43 | A | 68.65 | 64.27 | 1.98 ± 0.04 | 2.75 | Au 74%, Ba 23% |
| 69.61 | A | 71.95 | 67.33 | 2.09 ± 0.05 | 2.77 | Au 63%, Ba 25% |
| 72.49 | A | 74.77 | 70.26 | 2.04 ± 0.05 | 2.59 | Au 61%, Ba 28% |
| 73.05 | A | 75.17 | 70.95 | 1.91 ± 0.06 | 2.40 | Au 66%, Ba 28% |
| 75.34 | A | 77.15 | 73.56 | 1.62 ± 0.04 | 1.98 | Au 75%, Zn 17% |
| 77.01 | A | 79.45 | 74.61 | 2.19 ± 0.06 | 2.62 | Au 65%, Ba 21% |
| 82.48 | A | 84.95 | 80.07 | 2.21 ± 0.06 | 2.47 | Ba 65%, Au 27% |
| 84.05 | A | 86.77 | 81.38 | 2.44 ± 0.06 | 2.68 | Au 73%, Zn 17% |
| 87.23 | A | 90.05 | 84.46 | 2.53 ± 0.07 | 2.67 | Au 50%, Ba 35%, Zn 15% |
| 89.84 | A | 92.61 | 87.11 | 2.49 ± 0.07 | 2.55 | Au 55%, Ba 34% |
| 92.77 | A | 95.71 | 89.88 | 2.64 ± 0.08 | 2.62 | Au 55%, Ba 34% |
| 94.67 | A | 97.75 | 91.63 | 2.77 ± 0.08 | 2.69 | Au 66%, Zn 24% |
| 98.46 | A | 101.46 | 95.51 | 2.69 ± 0.07 | 2.52 | Au 60%, Ba 23%, Zn 18% |
| 101.76 | A | 104.74 | 98.83 | 2.68 ± 0.07 | 2.42 | Au 51%, Zn 26%, Ba 23% |
| 103.30 | A | 106.91 | 99.76 | 3.24 ± 0.08 | 2.88 | Au 58%, Ba 28% |
| 105.53 | A | 109.54 | 101.61 | 3.59 ± 0.09 | 3.13 | Au 56%, Zn 30% |
| 109.85 | A | 113.29 | 106.45 | 3.10 ± 0.09 | 2.60 | Au 69%, Zn 29% |
| 115.19 | A | 118.48 | 111.94 | 2.96 ± 0.09 | 2.37 | Au 47%, Zn 41% |
| 117.75 | A | 121.27 | 114.29 | 3.16 ± 0.09 | 2.47 | Zn 52%, Au 45% |
| 119.59 | A | 122.80 | 116.40 | 2.90 ± 0.09 | 2.23 | Zn 67%, Au 31% |
| 124.02 | A | 127.77 | 120.36 | 3.35 ± 0.08 | 2.49 | Zn 51%, Au 48% |
| 133.21 | A | 136.58 | 129.87 | 3.04 ± 0.10 | 2.10 | Zn 79%, Au 21% |
| 137.09 | A | 140.55 | 133.65 | 3.12 ± 0.10 | 2.10 | Au 59%, Zn 40% |
| 140.94 | A | 144.82 | 137.10 | 3.50 ± 0.11 | 2.28 | Zn 68%, Au 30% |
| 145.31 | A | 148.95 | 141.71 | 3.28 ± 0.10 | 2.08 | Zn 64%, Au 35% |
| 150.15 | A | 153.89 | 146.46 | 3.36 ± 0.09 | 2.06 | Zn 63%, Au 37% |
| 152.84 | A | 156.70 | 149.01 | 3.48 ± 0.11 | 2.10 | Zn 75%, Au 24% |
| 156.15 | A | 160.32 | 152.00 | 3.77 ± 0.12 | 2.22 | Zn 64%, Au 36% |
| 166.02 | A | 170.80 | 161.30 | 4.30 ± 0.13 | 2.38 | Zn 77%, Au 23% |
| 175.71 | A | 179.73 | 171.71 | 3.63 ± 0.12 | 1.90 | Zn 62%, Au 37% |
| 182.46 | A | 187.21 | 177.77 | 4.27 ± 0.13 | 2.16 | Zn 75%, Au 25% |
| 183.42 | A | 187.92 | 178.97 | 4.05 ± 0.12 | 2.03 | Zn 78%, Au 21% |
| 186.70 | A | 190.83 | 182.59 | 3.73 ± 0.12 | 1.84 | Zn 81%, Au 19% |
| 202.14 | A | 206.51 | 197.81 | 3.94 ± 0.12 | 1.79 | Zn 75%, Au 25% |
| 203.46 | A | 208.55 | 198.42 | 4.58 ± 0.14 | 2.07 | Zn 77%, Au 23% |
| 231.94 | A | 237.61 | 226.34 | 5.10 ± 0.15 | 2.02 | Zn 89% |
| 235.90 | A | 241.30 | 230.56 | 4.86 ± 0.14 | 1.90 | Zn 88% |

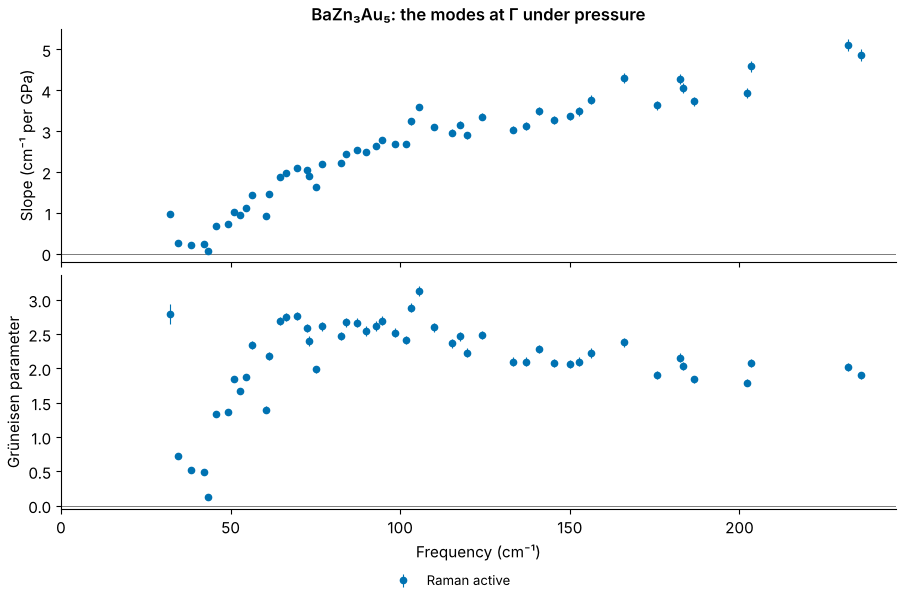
The slope with pressure (top) and the Grüneisen parameter (bottom) of each mode at Γ of polymorph S248 of BaZn3Au5. An error bar is half the difference between the slopes from squeezing and from stretching.

The error bars are numerical, and rounded up. They leave out the functional's own error, which is usually the larger, and all effects of temperature.

```
Our DFT code, r²SCAN+rVV10, the stress and forces of a strained cell: 18 atoms (P1 at rest), 7×6×5 k-points, 500 eV, 11 s (median of 12 runs) on one NVIDIA H100 GPU
Our DFT code, r²SCAN+rVV10, the forces in the squeezed cell: 18 atoms (P1 at rest), 7×5×4 k-points, 500 eV, 5 s (median of 109 runs) on one NVIDIA H100 GPU
Our DFT code, r²SCAN+rVV10, the forces in the stretched cell: 18 atoms (P1 at rest), 7×5×4 k-points, 500 eV, 5 s (median of 109 runs) on one NVIDIA H100 GPU
```

## Core-level photoemission of BaZn3Au5, polymorph S248

A core electron's binding energy is the cost of taking it out, and has two parts. The first is the depth of its level in the ground state, which follows the electrostatic potential at the atom. The second is the energy that the other electrons gain as they screen the hole. The second's change between crystals can outweigh the first's, so both are calculated. What the hole adds to the depth is E(hole) − E(ground) + the level in that supercell + the images' correction, or in a metal less the Fermi level in place of that correction. Softer PAW files move the zero of all levels, so a supercell's level differs from that in the crystal's own cell.

The depths come from the crystal's own cell, in r²SCAN at a cutoff of 500 eV, on the structure that r²SCAN+rVV10 relaxed. They are repeated in LAK, a meta-GGA of another design, for an error bar. A level includes exchange and correlation, and feels the potential over its own shell, so its shifts differ from shell to shell, and from those of the electrostatic potential at the core. The holes are made one at a time in supercells, in the same functional at 450 eV with the atoms held, and with softer PAW files for the atoms that only screen. They are made on sites that are picked to differ in depth and in neighbours, and each other site takes the screening of the one that is most like it in both.

Every energy with a hole holds a constant of that atom's PAW file, so the sums below aren't binding energies, and only their differences between crystals or sites have meaning. Each crystal's energies are counted from its own valence top, or from its Fermi level if it has no gap. A spectrometer counts from the Fermi level, whose place in a gap depends on the sample, so a measurement would shift all of one insulator's lines together, and their spacings are the safer test. Spin–orbit partners, multiplets and satellites aren't calculated.

Polymorph S248 has the space group P1 and 18 atoms in its cell. Taken as metals: BaZn3Au5, BaZn2Au5, BaZn2Au3, ZnAu.

For reference, BaZn2Au5, BaZn2Au3 and ZnAu are relaxed in the same way and put through the same calculation. They made up the lowest mixture of competing phases at 0 K in the learned potential of the structure search. DFT may favour another mixture, so a sample that split could hold other phases, with other spectra.

### BaZn3Au5, polymorph S248

Within 0.02 Å its space group is P1, and its cell of 18 atoms has these vectors in Å, which fix x, y and z: a₁ = (5.5351, -0.0433, 0.0119); a₂ = (0.4373, 7.3551, 0.0537); a₃ = (1.2801, 1.4750, 8.9309). Each atom's number in VASP's tables for this cell (a supercell has its own), its site and its fractional coordinates are:

```
  1 Zn1   0.63462 0.67799 0.39710
  2 Zn2   0.03957 0.04943 0.10699
  3 Zn3   0.75950 0.91028 0.90556
  4 Zn4   0.26113 0.89344 0.89287
  5 Zn5   0.32149 0.47015 0.63950
  6 Zn6   0.57678 0.31642 0.43348
  7 Ba1   0.50274 0.39526 0.01405
  8 Ba2   0.09237 0.98381 0.51855
  9 Au1   0.64814 0.02984 0.31619
 10 Au2   0.21582 0.54056 0.36545
 11 Au3   0.83682 0.46219 0.60792
 12 Au4   0.93320 0.70440 0.13865
 13 Au5   0.95464 0.33139 0.22497
 14 Au6   0.54579 0.14252 0.71206
 15 Au7   0.03131 0.21856 0.83242
 16 Au8   0.42988 0.83447 0.14506
 17 Au9   0.03097 0.62077 0.83172
 18 Au10  0.55649 0.76016 0.69201
```

| Site | Atoms in the cell | Neighbours (within 1.2 times either atom's nearest, as they are or scaled by covalent radii, with no atom but hydrogen between; a cation among anions lists only those) |
| --- | --- | --- |
| Zn1 | 1 | 6 Au at 2.57–2.84 Å; 2 Zn at 2.66–2.87 Å; 2 Ba at 3.82–3.87 Å |
| Zn2 | 1 | 5 Au at 2.50–2.67 Å; 2 Zn at 2.57–2.91 Å; 3 Ba at 3.62–3.90 Å |
| Zn3 | 1 | 6 Au at 2.60–2.79 Å; 3 Zn at 2.76–2.91 Å; 3 Ba at 3.71–4.03 Å |
| Zn4 | 1 | 6 Au at 2.57–2.88 Å; 3 Zn at 2.57–2.79 Å; 2 Ba at 3.61–3.87 Å |
| Zn5 | 1 | 7 Au at 2.57–2.82 Å; 2 Zn at 2.58–2.87 Å; 2 Ba at 3.64–3.95 Å |
| Zn6 | 1 | 5 Au at 2.52–2.68 Å; 2 Zn at 2.58–2.66 Å; 3 Ba at 3.64–3.85 Å |
| Ba1 | 1 | 15 Au at 3.33–4.12 Å; 7 Zn at 3.62–4.03 Å |
| Ba2 | 1 | 14 Au at 3.25–4.15 Å; 8 Zn at 3.61–3.95 Å |
| Au1 | 1 | 3 Zn at 2.52–2.67 Å; 2 Au at 2.74–2.80 Å; 3 Ba at 3.25–3.65 Å |
| Au2 | 1 | 3 Zn at 2.60–2.65 Å; 4 Au at 2.75–2.86 Å; 2 Ba at 3.69–3.77 Å; 1 Ba at 4.15 Å |
| Au3 | 1 | 4 Zn at 2.61–2.82 Å; 5 Au at 2.78–2.88 Å; 3 Ba at 3.87–4.07 Å |
| Au4 | 1 | 4 Zn at 2.60–2.88 Å; 5 Au at 2.72–2.97 Å; 2 Ba at 3.80–3.95 Å |
| Au5 | 1 | 2 Zn at 2.50–2.62 Å; 3 Au at 2.72–2.80 Å; 3 Ba at 3.33–3.51 Å |
| Au6 | 1 | 4 Zn at 2.60–2.68 Å; 4 Au at 2.85–3.15 Å; 3 Ba at 3.54–3.62 Å |
| Au7 | 1 | 4 Zn at 2.60–2.74 Å; 4 Au at 2.78–3.15 Å; 3 Ba at 3.47–3.69 Å |
| Au8 | 1 | 4 Zn at 2.57–2.75 Å; 4 Au at 2.74–2.97 Å; 3 Ba at 3.63–4.12 Å |
| Au9 | 1 | 3 Zn at 2.57–2.68 Å; 5 Au at 2.88–3.15 Å; 3 Ba at 3.49–3.55 Å |
| Au10 | 1 | 4 Zn at 2.58–2.84 Å; 4 Au at 2.78–3.15 Å; 3 Ba at 3.41–3.61 Å |

The ground state in r²SCAN, on a 6×5×4 mesh, where the Fermi level is at 6.7091 eV. Its core levels, by atom, are:

```
       N       E                     dE             d eps       ncg     rms          rms(c)
DAV:  15    -0.615785050040E+03    0.50050E-06   -0.38748E-06 12520   0.368E-02
   1 F= -.61578505E+03 E0= -.61577287E+03  d E =-.243586E-01

the core state eigenenergies are
   1-  1s  -9579.2318  2s  -1169.3836  2p  -1016.3019  3s   -128.0018  3p    -81.3845
   2-  1s  -9579.2634  2s  -1169.4379  2p  -1016.3547  3s   -128.0391  3p    -81.4222
   3-  1s  -9579.3036  2s  -1169.4576  2p  -1016.3758  3s   -128.0695  3p    -81.4515
   4-  1s  -9579.3278  2s  -1169.5010  2p  -1016.4174  3s   -128.1109  3p    -81.4925
   5-  1s  -9579.2775  2s  -1169.4371  2p  -1016.3544  3s   -128.0604  3p    -81.4429
   6-  1s  -9579.2994  2s  -1169.4778  2p  -1016.3946  3s   -128.0650  3p    -81.4469
   7-  1s -37374.4150  2s  -5926.8177  2p  -5320.2707  3s  -1254.0625  3p  -1058.4453
       3d   -774.7136  4s   -242.1682  4p   -178.4586  4d    -85.4273
   8-  1s -37374.3639  2s  -5926.7665  2p  -5320.2195  3s  -1254.0136  3p  -1058.3963
       3d   -774.6643  4s   -242.1237  4p   -178.4146  4d    -85.3841
   9-  1s -80954.2396  2s -14320.3204  2p -12387.1369  3s  -3394.2059  3p  -2831.9077
       3d  -2233.1606  4s   -742.6340  4p   -557.2036  4d   -334.3128  4f    -86.5524
  10-  1s -80954.1680  2s -14320.2437  2p -12387.0601  3s  -3394.1306  3p  -2831.8325
       3d  -2233.0850  4s   -742.5595  4p   -557.1290  4d   -334.2379  4f    -86.4777
  11-  1s -80954.2155  2s -14320.2928  2p -12387.1089  3s  -3394.1841  3p  -2831.8860
       3d  -2233.1380  4s   -742.6187  4p   -557.1887  4d   -334.2981  4f    -86.5389
  12-  1s -80954.2097  2s -14320.2860  2p -12387.1022  3s  -3394.1756  3p  -2831.8775
       3d  -2233.1297  4s   -742.6079  4p   -557.1776  4d   -334.2868  4f    -86.5271
  13-  1s -80954.1386  2s -14320.2173  2p -12387.0337  3s  -3394.1043  3p  -2831.8061
       3d  -2233.0586  4s   -742.5348  4p   -557.1047  4d   -334.2140  4f    -86.4540
  14-  1s -80954.2921  2s -14320.3687  2p -12387.1851  3s  -3394.2545  3p  -2831.9563
       3d  -2233.2090  4s   -742.6814  4p   -557.2507  4d   -334.3596  4f    -86.5990
  15-  1s -80954.2817  2s -14320.3578  2p -12387.1744  3s  -3394.2409  3p  -2831.9427
       3d  -2233.1958  4s   -742.6638  4p   -557.2327  4d   -334.3412  4f    -86.5799
  16-  1s -80954.2688  2s -14320.3460  2p -12387.1623  3s  -3394.2330  3p  -2831.9348
       3d  -2233.1875  4s   -742.6616  4p   -557.2310  4d   -334.3400  4f    -86.5797
  17-  1s -80954.2002  2s -14320.2713  2p -12387.0879  3s  -3394.1553  3p  -2831.8571
       3d  -2233.1097  4s   -742.5801  4p   -557.1490  4d   -334.2574  4f    -86.4964
  18-  1s -80954.1925  2s -14320.2634  2p -12387.0800  3s  -3394.1482  3p  -2831.8500
       3d  -2233.1025  4s   -742.5743  4p   -557.1434  4d   -334.2519  4f    -86.4911
```

The ground state in LAK, on a 6×5×4 mesh, where the Fermi level is at 7.1508 eV. Its core levels, by atom, are:

```
       N       E                     dE             d eps       ncg     rms          rms(c)
DAV:  17     0.716857142350E+03    0.21167E-05   -0.19930E-06 12400   0.176E-02
   1 F= 0.71685714E+03 E0= 0.71686911E+03  d E =-.239335E-01

the core state eigenenergies are
   1-  1s  -9590.7203  2s  -1174.6878  2p  -1022.3254  3s   -130.4377  3p    -83.4575
   2-  1s  -9590.7338  2s  -1174.7231  2p  -1022.3594  3s   -130.4737  3p    -83.4949
   3-  1s  -9590.7932  2s  -1174.7615  2p  -1022.3992  3s   -130.5061  3p    -83.5251
   4-  1s  -9590.7754  2s  -1174.7622  2p  -1022.3978  3s   -130.5301  3p    -83.5492
   5-  1s  -9590.7507  2s  -1174.7261  2p  -1022.3626  3s   -130.4938  3p    -83.5136
   6-  1s  -9590.7550  2s  -1174.7485  2p  -1022.3846  3s   -130.4921  3p    -83.5123
   7-  1s -37400.4807  2s  -5941.7599  2p  -5336.4195  3s  -1259.9972  3p  -1064.6093
       3d   -781.7888  4s   -245.3288  4p   -181.5105  4d    -88.0147
   8-  1s -37400.4108  2s  -5941.6905  2p  -5336.3499  3s  -1259.9307  3p  -1064.5427
       3d   -781.7219  4s   -245.2676  4p   -181.4497  4d    -87.9545
   9-  1s -80988.0223  2s -14341.5745  2p -12410.4733  3s  -3403.5650  3p  -2841.8138
       3d  -2244.3907  4s   -746.9378  4p   -561.4501  4d   -338.6036  4f    -90.1980
  10-  1s -80987.9380  2s -14341.4829  2p -12410.3817  3s  -3403.4768  3p  -2841.7257
       3d  -2244.3019  4s   -746.8536  4p   -561.3656  4d   -338.5187  4f    -90.1146
  11-  1s -80987.9561  2s -14341.5012  2p -12410.3995  3s  -3403.5015  3p  -2841.7504
       3d  -2244.3258  4s   -746.8873  4p   -561.3999  4d   -338.5536  4f    -90.1515
  12-  1s -80987.9466  2s -14341.4909  2p -12410.3894  3s  -3403.4896  3p  -2841.7385
       3d  -2244.3140  4s   -746.8730  4p   -561.3853  4d   -338.5388  4f    -90.1362
  13-  1s -80987.9193  2s -14341.4683  2p -12410.3671  3s  -3403.4610  3p  -2841.7098
       3d  -2244.2862  4s   -746.8372  4p   -561.3496  4d   -338.5031  4f    -90.0983
  14-  1s -80988.0592  2s -14341.6056  2p -12410.5044  3s  -3403.5980  3p  -2841.8468
       3d  -2244.4233  4s   -746.9725  4p   -561.4844  4d   -338.6374  4f    -90.2328
  15-  1s -80988.0601  2s -14341.6063  2p -12410.5053  3s  -3403.5957  3p  -2841.8445
       3d  -2244.4214  4s   -746.9655  4p   -561.4770  4d   -338.6297  4f    -90.2241
  16-  1s -80988.0277  2s -14341.5742  2p -12410.4728  3s  -3403.5685  3p  -2841.8173
       3d  -2244.3936  4s   -746.9456  4p   -561.4576  4d   -338.6108  4f    -90.2068
  17-  1s -80987.9776  2s -14341.5182  2p -12410.4173  3s  -3403.5086  3p  -2841.7574
       3d  -2244.3339  4s   -746.8803  4p   -561.3917  4d   -338.5441  4f    -90.1389
  18-  1s -80987.9597  2s -14341.4996  2p -12410.3986  3s  -3403.4912  3p  -2841.7401
       3d  -2244.3163  4s   -746.8648  4p   -561.3763  4d   -338.5289  4f    -90.1241
```

A level's depth is the Fermi level less its own energy:

| Site | Shell | Depth in r²SCAN (eV) | Depth in LAK (eV) |
| --- | --- | --- | --- |
| Zn1 | 2p | 1023.011 | 1029.476 |
| Zn2 | 2p | 1023.064 | 1029.510 |
| Zn3 | 2p | 1023.085 | 1029.550 |
| Zn4 | 2p | 1023.127 | 1029.549 |
| Zn5 | 2p | 1023.064 | 1029.513 |
| Zn6 | 2p | 1023.104 | 1029.535 |
| Ba1 | 3d | 781.423 | 788.940 |
| Ba2 | 3d | 781.373 | 788.873 |
| Au1 | 4f | 93.262 | 97.349 |
| Au2 | 4f | 93.187 | 97.265 |
| Au3 | 4f | 93.248 | 97.302 |
| Au4 | 4f | 93.236 | 97.287 |
| Au5 | 4f | 93.163 | 97.249 |
| Au6 | 4f | 93.308 | 97.384 |
| Au7 | 4f | 93.289 | 97.375 |
| Au8 | 4f | 93.289 | 97.358 |
| Au9 | 4f | 93.206 | 97.290 |
| Au10 | 4f | 93.200 | 97.275 |

Its holes are made in a supercell of 36 atoms, in which a hole's images lie at least 9.0 Å away. It has no gap, so the electron stays in the cell, at the Fermi level.

A hole in Zn2's 2p shell, on a 4×4×4 mesh. The settings with the hole are below, and then the last cycles without it and with it.

```
ENCUT = 450
LREAL = Auto
NBANDS = 219
ISMEAR = 0
SIGMA = 0.1
METAGGA = R2SCAN
ICORELEVEL = 2
CLNT = 1
CLN = 2
CLL = 1
CLZ = 1
NELECT = 405.0

       N       E                     dE             d eps       ncg     rms          rms(c)
DAV:   7    -0.124018200236E+04   -0.20873E-04   -0.85180E-04 24416   0.288E-01    0.468E-02
DAV:   8    -0.124018198772E+04    0.14648E-04   -0.10801E-04 11884   0.101E-01
   1 F= -.12401820E+04 E0= -.12401555E+04  d E =-.530518E-01
the core state eigenenergies are
   1-  1s  -9580.2894  2s  -1170.4555  2p  -1017.3745  3s   -129.0155  3p    -82.3976

       N       E                     dE             d eps       ncg     rms          rms(c)
DAV:  10    -0.155197601099E+04   -0.48060E-04   -0.45574E-04 19928   0.917E-02    0.710E-02
DAV:  11    -0.155197601569E+04   -0.47063E-05   -0.12067E-04 12232   0.387E-02
   1 F= -.15519760E+04 E0= -.15519509E+04  d E =-.502224E-01
```

VASP's list of core levels for the supercell without the hole has it at -1017.3745 eV, and that run has its Fermi level at 5.7258 eV. So the hole adds (-1551.951) − (-1240.155) + (-1017.375) − (5.726) = -1334.896 eV to the level's depth.

A hole in Zn4's 2p shell, on a 4×4×4 mesh. The settings with the hole are below, and then the last cycles without it and with it.

```
ENCUT = 450
LREAL = Auto
NBANDS = 219
ISMEAR = 0
SIGMA = 0.1
METAGGA = R2SCAN
ICORELEVEL = 2
CLNT = 1
CLN = 2
CLL = 1
CLZ = 1
NELECT = 405.0

       N       E                     dE             d eps       ncg     rms          rms(c)
DAV:   7    -0.124018196264E+04    0.10402E-04   -0.12706E-03 27044   0.369E-01    0.531E-02
DAV:   8    -0.124018193297E+04    0.29672E-04   -0.12809E-04 12444   0.130E-01
   1 F= -.12401819E+04 E0= -.12401554E+04  d E =-.530718E-01
the core state eigenenergies are
   1-  1s  -9580.3478  2s  -1170.5130  2p  -1017.4315  3s   -129.0830  3p    -82.4635

       N       E                     dE             d eps       ncg     rms          rms(c)
DAV:  10    -0.155195181566E+04   -0.40237E-04   -0.61729E-04 21400   0.110E-01    0.719E-02
DAV:  11    -0.155195181209E+04    0.35719E-05   -0.12115E-04 12400   0.726E-02
   1 F= -.15519518E+04 E0= -.15519270E+04  d E =-.497063E-01
```

VASP's list of core levels for the supercell without the hole has it at -1017.4315 eV, and that run has its Fermi level at 5.7259 eV. So the hole adds (-1551.927) − (-1240.155) + (-1017.432) − (5.726) = -1334.929 eV to the level's depth.

A hole in Ba1's 3d shell, on a 4×4×4 mesh. The settings with the hole are below, and then the last cycles without it and with it.

```
ENCUT = 450
LREAL = Auto
NBANDS = 219
ISMEAR = 0
SIGMA = 0.1
METAGGA = R2SCAN
ICORELEVEL = 2
CLNT = 2
CLN = 3
CLL = 2
CLZ = 1
NELECT = 405.0

       N       E                     dE             d eps       ncg     rms          rms(c)
DAV:   7    -0.124157632859E+04   -0.28042E-03   -0.33388E-03 22392   0.233E-01    0.644E-02
DAV:   8    -0.124157631871E+04    0.98713E-05   -0.31102E-04 17108   0.886E-02
   1 F= -.12415763E+04 E0= -.12415498E+04  d E =-.530582E-01
the core state eigenenergies are
  13-  1s -37375.3119  2s  -5927.7136  2p  -5321.1668  3s  -1254.9571  3p  -1059.3398
       3d   -775.6083  4s   -243.0605  4p   -179.3508  4d    -86.3189

       N       E                     dE             d eps       ncg     rms          rms(c)
DAV:  78    -0.126911684266E+04    0.11606E-03   -0.45987E-05  8344   0.215E-02    0.591E-01
DAV:  79    -0.126911687359E+04   -0.30936E-04   -0.92180E-06  8268   0.145E-02
   1 F= -.12691169E+04 E0= -.12690771E+04  d E =-.795985E-01
```

VASP's list of core levels for the supercell without the hole has it at -775.6083 eV, and that run has its Fermi level at 5.8063 eV. So the hole adds (-1269.077) − (-1241.550) + (-775.608) − (5.806) = -808.942 eV to the level's depth.

A hole in Ba2's 3d shell, on a 4×4×4 mesh. The settings with the hole are below, and then the last cycles without it and with it.

```
ENCUT = 450
LREAL = Auto
NBANDS = 219
ISMEAR = 0
SIGMA = 0.1
METAGGA = R2SCAN
ICORELEVEL = 2
CLNT = 2
CLN = 3
CLL = 2
CLZ = 1
NELECT = 405.0

       N       E                     dE             d eps       ncg     rms          rms(c)
DAV:   8    -0.124158168597E+04    0.97487E-05   -0.37014E-04 17120   0.923E-02    0.335E-02
DAV:   9    -0.124158167274E+04    0.13233E-04   -0.90087E-05 10608   0.596E-02
   1 F= -.12415817E+04 E0= -.12415551E+04  d E =-.530733E-01
the core state eigenenergies are
  13-  1s -37375.2535  2s  -5927.6560  2p  -5321.1090  3s  -1254.9029  3p  -1059.2856
       3d   -775.5536  4s   -243.0128  4p   -179.3037  4d    -86.2731

       N       E                     dE             d eps       ncg     rms          rms(c)
DAV:  69    -0.126916717738E+04    0.91827E-04   -0.22424E-04  9932   0.572E-02    0.225E-01
DAV:  70    -0.126916716544E+04    0.11936E-04   -0.10158E-04  9592   0.442E-02
   1 F= -.12691672E+04 E0= -.12691300E+04  d E =-.742648E-01
```

VASP's list of core levels for the supercell without the hole has it at -775.5536 eV, and that run has its Fermi level at 5.8059 eV. So the hole adds (-1269.130) − (-1241.555) + (-775.554) − (5.806) = -808.934 eV to the level's depth.

A hole in Au4's 4f shell, on a 4×4×4 mesh. The settings with the hole are below, and then the last cycles without it and with it.

```
ENCUT = 450
LREAL = Auto
NBANDS = 223
ISMEAR = 0
SIGMA = 0.1
NELECT = 413.0
METAGGA = R2SCAN
ICORELEVEL = 2
CLNT = 3
CLN = 4
CLL = 3
CLZ = 1

       N       E                     dE             d eps       ncg     rms          rms(c)
DAV:   9    -0.123945046303E+04   -0.44320E-04   -0.11436E-04 11864   0.118E-01    0.488E-02
DAV:  10    -0.123945043017E+04    0.32863E-04   -0.74760E-05 10144   0.928E-02
   1 F= -.12394504E+04 E0= -.12394239E+04  d E =-.530661E-01
the core state eigenenergies are
  17-  1s -80955.2872  2s -14321.3648  2p -12388.1811  3s  -3395.2522  3p  -2832.9540
       3d  -2234.2066  4s   -743.6805  4p   -558.2498  4d   -335.3586  4f    -87.5980

       N       E                     dE             d eps       ncg     rms          rms(c)
DAV:  12    -0.160393024267E+04   -0.31330E-04   -0.42414E-04 17024   0.109E-01    0.103E-01
DAV:  13    -0.160393022925E+04    0.13421E-04   -0.51528E-05  8856   0.802E-02
   1 F= -.16039302E+04 E0= -.16039073E+04  d E =-.458910E-01
```

VASP's list of core levels for the supercell without the hole has it at -87.5980 eV, and that run has its Fermi level at 5.6456 eV. So the hole adds (-1603.907) − (-1239.424) + (-87.598) − (5.646) = -457.727 eV to the level's depth.

A hole in Au5's 4f shell, on a 4×4×4 mesh. The settings with the hole are below, and then the last cycles without it and with it.

```
ENCUT = 450
LREAL = Auto
NBANDS = 223
ISMEAR = 0
SIGMA = 0.1
NELECT = 413.0
METAGGA = R2SCAN
ICORELEVEL = 2
CLNT = 3
CLN = 4
CLL = 3
CLZ = 1

       N       E                     dE             d eps       ncg     rms          rms(c)
DAV:  10    -0.123945377215E+04   -0.89164E-04   -0.16827E-04 13792   0.129E-01    0.161E-02
DAV:  11    -0.123945375633E+04    0.15829E-04   -0.12474E-04 11256   0.104E-01
   1 F= -.12394538E+04 E0= -.12394272E+04  d E =-.530705E-01
the core state eigenenergies are
  17-  1s -80955.2146  2s -14321.2942  2p -12388.1108  3s  -3395.1788  3p  -2832.8806
       3d  -2234.1335  4s   -743.6052  4p   -558.1746  4d   -335.2835  4f    -87.5225

       N       E                     dE             d eps       ncg     rms          rms(c)
DAV:  11    -0.160390266835E+04    0.51214E-04   -0.82093E-04 26320   0.256E-01    0.113E-01
DAV:  12    -0.160390269380E+04   -0.25448E-04   -0.34384E-04 14784   0.642E-02
   1 F= -.16039027E+04 E0= -.16038800E+04  d E =-.454471E-01
```

VASP's list of core levels for the supercell without the hole has it at -87.5225 eV, and that run has its Fermi level at 5.6456 eV. So the hole adds (-1603.880) − (-1239.427) + (-87.522) − (5.646) = -457.621 eV to the level's depth.

| Site | Depth (eV) | Hole taken from | What it adds (eV) | Sum (eV) |
| --- | --- | --- | --- | --- |
| Zn1 | 1023.011 | Zn4 | -1334.929 | -311.918 |
| Zn2 | 1023.064 | Zn2 | -1334.896 | -311.832 |
| Zn3 | 1023.085 | Zn4 | -1334.929 | -311.844 |
| Zn4 | 1023.127 | Zn4 | -1334.929 | -311.802 |
| Zn5 | 1023.064 | Zn4 | -1334.929 | -311.865 |
| Zn6 | 1023.104 | Zn2 | -1334.896 | -311.792 |
| Ba1 | 781.423 | Ba1 | -808.942 | -27.519 |
| Ba2 | 781.373 | Ba2 | -808.934 | -27.561 |
| Au1 | 93.262 | Au5 | -457.621 | -364.359 |
| Au2 | 93.187 | Au5 | -457.621 | -364.434 |
| Au3 | 93.248 | Au4 | -457.727 | -364.479 |
| Au4 | 93.236 | Au4 | -457.727 | -364.491 |
| Au5 | 93.163 | Au5 | -457.621 | -364.458 |
| Au6 | 93.308 | Au4 | -457.727 | -364.419 |
| Au7 | 93.289 | Au4 | -457.727 | -364.438 |
| Au8 | 93.289 | Au4 | -457.727 | -364.438 |
| Au9 | 93.206 | Au4 | -457.727 | -364.521 |
| Au10 | 93.200 | Au4 | -457.727 | -364.527 |

### BaZn2Au5, a competing phase

Within 0.02 Å its space group is Pnma, and its cell of 32 atoms has these vectors in Å, which fix x, y and z: a₁ = (0.0000, -7.1296, 0.0000); a₂ = (-9.0284, 0.0000, 0.0000); a₃ = (0.0000, 0.0000, -10.0341). Each atom's number in VASP's tables for this cell (a supercell has its own), its site and its fractional coordinates are:

```
  1 Zn1   0.25000 0.05874 0.62117
  2 Zn1   0.25000 0.55874 0.87883
  3 Zn1   0.75000 0.94126 0.37883
  4 Zn1   0.75000 0.44126 0.12117
  5 Zn2   0.25000 0.34759 0.48558
  6 Zn2   0.25000 0.84759 0.01442
  7 Zn2   0.75000 0.65242 0.51441
  8 Zn2   0.75000 0.15242 0.98558
  9 Ba1   0.25000 0.25513 0.12399
 10 Ba1   0.25000 0.75513 0.37601
 11 Ba1   0.75000 0.74487 0.87601
 12 Ba1   0.75000 0.24487 0.62399
 13 Au1   0.05508 0.10854 0.39921
 14 Au1   0.44491 0.60854 0.10079
 15 Au1   0.55509 0.89146 0.60079
 16 Au1   0.94492 0.39146 0.89921
 17 Au1   0.94492 0.89146 0.60079
 18 Au1   0.55509 0.39146 0.89921
 19 Au1   0.44491 0.10854 0.39921
 20 Au1   0.05508 0.60854 0.10079
 21 Au2   0.04250 0.05439 0.86338
 22 Au2   0.45750 0.55439 0.63662
 23 Au2   0.54250 0.94561 0.13662
 24 Au2   0.95750 0.44561 0.36338
 25 Au2   0.95750 0.94561 0.13662
 26 Au2   0.54250 0.44561 0.36338
 27 Au2   0.45750 0.05439 0.86338
 28 Au2   0.04250 0.55439 0.63662
 29 Au3   0.25000 0.30281 0.74409
 30 Au3   0.25000 0.80281 0.75591
 31 Au3   0.75000 0.69719 0.25591
 32 Au3   0.75000 0.19719 0.24409
```

| Site | Atoms in the cell | Neighbours (within 1.2 times either atom's nearest, as they are or scaled by covalent radii, with no atom but hydrogen between; a cation among anions lists only those) |
| --- | --- | --- |
| Zn1 | 4 | 8 Au at 2.53–2.85 Å; 1 Zn at 2.94 Å; 3 Ba at 3.68–3.94 Å |
| Zn2 | 4 | 7 Au at 2.58–2.82 Å; 1 Zn at 2.94 Å; 4 Ba at 3.72–3.94 Å |
| Ba1 | 4 | 15 Au at 3.36–3.84 Å; 7 Zn at 3.68–3.94 Å |
| Au1 | 8 | 3 Zn at 2.66–2.71 Å; 5 Au at 2.78–3.14 Å; 3 Ba at 3.36–3.49 Å |
| Au2 | 8 | 3 Zn at 2.58–2.85 Å; 6 Au at 2.92–3.14 Å; 3 Ba at 3.49–3.62 Å |
| Au3 | 4 | 3 Zn at 2.53–2.68 Å; 6 Au at 2.79–2.94 Å; 3 Ba at 3.80–3.84 Å |

The ground state in r²SCAN, on a 5×4×4 mesh, where the Fermi level is at 6.9909 eV. Its core levels, by atom, are:

```
       N       E                     dE             d eps       ncg     rms          rms(c)
DAV:  11    -0.119562250632E+04   -0.10366E-05   -0.18525E-05 11384   0.364E-02
   1 F= -.11956225E+04 E0= -.11956027E+04  d E =-.395167E-01

the core state eigenenergies are
   1-  1s  -9578.9012  2s  -1169.0612  2p  -1015.9783  3s   -127.6967  3p    -81.0801
   2-  1s  -9578.9012  2s  -1169.0612  2p  -1015.9783  3s   -127.6967  3p    -81.0801
   3-  1s  -9578.9012  2s  -1169.0612  2p  -1015.9783  3s   -127.6967  3p    -81.0801
   4-  1s  -9578.9012  2s  -1169.0612  2p  -1015.9783  3s   -127.6967  3p    -81.0801
   5-  1s  -9578.8220  2s  -1168.9693  2p  -1015.8877  3s   -127.5997  3p    -80.9830
   6-  1s  -9578.8220  2s  -1168.9693  2p  -1015.8877  3s   -127.5997  3p    -80.9830
   7-  1s  -9578.8220  2s  -1168.9693  2p  -1015.8877  3s   -127.5997  3p    -80.9830
   8-  1s  -9578.8220  2s  -1168.9693  2p  -1015.8877  3s   -127.5997  3p    -80.9830
   9-  1s -37373.7713  2s  -5926.1767  2p  -5319.6293  3s  -1253.4291  3p  -1057.8118
       3d   -774.0792  4s   -241.5495  4p   -177.8415  4d    -84.8134
  10-  1s -37373.7713  2s  -5926.1767  2p  -5319.6293  3s  -1253.4291  3p  -1057.8118
       3d   -774.0792  4s   -241.5495  4p   -177.8415  4d    -84.8134
  11-  1s -37373.7713  2s  -5926.1767  2p  -5319.6293  3s  -1253.4291  3p  -1057.8118
       3d   -774.0792  4s   -241.5495  4p   -177.8415  4d    -84.8134
  12-  1s -37373.7713  2s  -5926.1767  2p  -5319.6293  3s  -1253.4291  3p  -1057.8118
       3d   -774.0792  4s   -241.5495  4p   -177.8415  4d    -84.8134
  13-  1s -80953.8565  2s -14319.9298  2p -12386.7463  3s  -3393.8175  3p  -2831.5193
       3d  -2232.7715  4s   -742.2484  4p   -556.8181  4d   -333.9271  4f    -86.1672
  14-  1s -80953.8565  2s -14319.9298  2p -12386.7463  3s  -3393.8175  3p  -2831.5193
       3d  -2232.7715  4s   -742.2484  4p   -556.8181  4d   -333.9271  4f    -86.1672
  15-  1s -80953.8565  2s -14319.9298  2p -12386.7463  3s  -3393.8175  3p  -2831.5193
       3d  -2232.7715  4s   -742.2484  4p   -556.8181  4d   -333.9271  4f    -86.1672
  16-  1s -80953.8565  2s -14319.9298  2p -12386.7463  3s  -3393.8175  3p  -2831.5193
       3d  -2232.7715  4s   -742.2484  4p   -556.8181  4d   -333.9271  4f    -86.1672
  17-  1s -80953.8565  2s -14319.9298  2p -12386.7463  3s  -3393.8175  3p  -2831.5193
       3d  -2232.7715  4s   -742.2484  4p   -556.8181  4d   -333.9271  4f    -86.1672
  18-  1s -80953.8565  2s -14319.9298  2p -12386.7463  3s  -3393.8175  3p  -2831.5193
       3d  -2232.7715  4s   -742.2484  4p   -556.8181  4d   -333.9271  4f    -86.1672
  19-  1s -80953.8565  2s -14319.9298  2p -12386.7463  3s  -3393.8175  3p  -2831.5193
       3d  -2232.7715  4s   -742.2484  4p   -556.8181  4d   -333.9271  4f    -86.1672
  20-  1s -80953.8565  2s -14319.9298  2p -12386.7463  3s  -3393.8175  3p  -2831.5193
       3d  -2232.7715  4s   -742.2484  4p   -556.8181  4d   -333.9271  4f    -86.1672
  21-  1s -80953.6823  2s -14319.7449  2p -12386.5616  3s  -3393.6297  3p  -2831.3315
       3d  -2232.5835  4s   -742.0558  4p   -556.6247  4d   -333.7327  4f    -85.9719
  22-  1s -80953.6823  2s -14319.7449  2p -12386.5616  3s  -3393.6297  3p  -2831.3315
       3d  -2232.5835  4s   -742.0558  4p   -556.6247  4d   -333.7327  4f    -85.9719
  23-  1s -80953.6823  2s -14319.7449  2p -12386.5616  3s  -3393.6297  3p  -2831.3315
       3d  -2232.5835  4s   -742.0558  4p   -556.6247  4d   -333.7327  4f    -85.9719
  24-  1s -80953.6823  2s -14319.7449  2p -12386.5616  3s  -3393.6297  3p  -2831.3315
       3d  -2232.5835  4s   -742.0558  4p   -556.6247  4d   -333.7327  4f    -85.9719
  25-  1s -80953.6823  2s -14319.7449  2p -12386.5616  3s  -3393.6297  3p  -2831.3315
       3d  -2232.5835  4s   -742.0558  4p   -556.6247  4d   -333.7327  4f    -85.9719
  26-  1s -80953.6823  2s -14319.7449  2p -12386.5616  3s  -3393.6297  3p  -2831.3315
       3d  -2232.5835  4s   -742.0558  4p   -556.6247  4d   -333.7327  4f    -85.9719
  27-  1s -80953.6823  2s -14319.7449  2p -12386.5616  3s  -3393.6297  3p  -2831.3315
       3d  -2232.5835  4s   -742.0558  4p   -556.6247  4d   -333.7327  4f    -85.9719
  28-  1s -80953.6823  2s -14319.7449  2p -12386.5616  3s  -3393.6297  3p  -2831.3315
       3d  -2232.5835  4s   -742.0558  4p   -556.6247  4d   -333.7327  4f    -85.9719
  29-  1s -80953.8942  2s -14319.9740  2p -12386.7900  3s  -3393.8656  3p  -2831.5675
       3d  -2232.8196  4s   -742.3011  4p   -556.8712  4d   -333.9808  4f    -86.2218
  30-  1s -80953.8942  2s -14319.9740  2p -12386.7900  3s  -3393.8656  3p  -2831.5675
       3d  -2232.8196  4s   -742.3011  4p   -556.8712  4d   -333.9808  4f    -86.2218
  31-  1s -80953.8942  2s -14319.9740  2p -12386.7900  3s  -3393.8656  3p  -2831.5675
       3d  -2232.8196  4s   -742.3011  4p   -556.8712  4d   -333.9808  4f    -86.2218
  32-  1s -80953.8942  2s -14319.9740  2p -12386.7900  3s  -3393.8656  3p  -2831.5675
       3d  -2232.8196  4s   -742.3011  4p   -556.8712  4d   -333.9808  4f    -86.2218
```

The ground state in LAK, on a 5×4×4 mesh, where the Fermi level is at 7.4239 eV. Its core levels, by atom, are:

```
       N       E                     dE             d eps       ncg     rms          rms(c)
DAV:  13     0.137508235555E+04   -0.10335E-05   -0.85101E-06  9936   0.240E-02
   1 F= 0.13750824E+04 E0= 0.13751027E+04  d E =-.407080E-01

the core state eigenenergies are
   1-  1s  -9590.3833  2s  -1174.3594  2p  -1021.9955  3s   -130.1397  3p    -83.1603
   2-  1s  -9590.3833  2s  -1174.3594  2p  -1021.9955  3s   -130.1397  3p    -83.1603
   3-  1s  -9590.3833  2s  -1174.3594  2p  -1021.9955  3s   -130.1397  3p    -83.1603
   4-  1s  -9590.3833  2s  -1174.3594  2p  -1021.9955  3s   -130.1397  3p    -83.1603
   5-  1s  -9590.3127  2s  -1174.2750  2p  -1021.9126  3s   -130.0409  3p    -83.0617
   6-  1s  -9590.3127  2s  -1174.2750  2p  -1021.9126  3s   -130.0409  3p    -83.0617
   7-  1s  -9590.3127  2s  -1174.2750  2p  -1021.9126  3s   -130.0409  3p    -83.0617
   8-  1s  -9590.3127  2s  -1174.2750  2p  -1021.9126  3s   -130.0409  3p    -83.0617
   9-  1s -37399.8184  2s  -5941.1016  2p  -5335.7605  3s  -1259.3478  3p  -1063.9598
       3d   -781.1383  4s   -244.6962  4p   -180.8795  4d    -87.3868
  10-  1s -37399.8184  2s  -5941.1016  2p  -5335.7605  3s  -1259.3478  3p  -1063.9598
       3d   -781.1383  4s   -244.6962  4p   -180.8795  4d    -87.3868
  11-  1s -37399.8184  2s  -5941.1016  2p  -5335.7605  3s  -1259.3478  3p  -1063.9598
       3d   -781.1383  4s   -244.6962  4p   -180.8795  4d    -87.3868
  12-  1s -37399.8184  2s  -5941.1016  2p  -5335.7605  3s  -1259.3478  3p  -1063.9598
       3d   -781.1383  4s   -244.6962  4p   -180.8795  4d    -87.3868
  13-  1s -80987.6069  2s -14341.1487  2p -12410.0475  3s  -3403.1442  3p  -2841.3931
       3d  -2243.9687  4s   -746.5240  4p   -561.0363  4d   -338.1895  4f    -89.7857
  14-  1s -80987.6069  2s -14341.1487  2p -12410.0475  3s  -3403.1442  3p  -2841.3931
       3d  -2243.9687  4s   -746.5240  4p   -561.0363  4d   -338.1895  4f    -89.7857
  15-  1s -80987.6069  2s -14341.1487  2p -12410.0475  3s  -3403.1442  3p  -2841.3931
       3d  -2243.9687  4s   -746.5240  4p   -561.0363  4d   -338.1895  4f    -89.7857
  16-  1s -80987.6069  2s -14341.1487  2p -12410.0475  3s  -3403.1442  3p  -2841.3931
       3d  -2243.9687  4s   -746.5240  4p   -561.0363  4d   -338.1895  4f    -89.7857
  17-  1s -80987.6069  2s -14341.1487  2p -12410.0475  3s  -3403.1442  3p  -2841.3931
       3d  -2243.9687  4s   -746.5240  4p   -561.0363  4d   -338.1895  4f    -89.7857
  18-  1s -80987.6069  2s -14341.1487  2p -12410.0475  3s  -3403.1442  3p  -2841.3931
       3d  -2243.9687  4s   -746.5240  4p   -561.0363  4d   -338.1895  4f    -89.7857
  19-  1s -80987.6069  2s -14341.1487  2p -12410.0475  3s  -3403.1442  3p  -2841.3931
       3d  -2243.9687  4s   -746.5240  4p   -561.0363  4d   -338.1895  4f    -89.7857
  20-  1s -80987.6069  2s -14341.1487  2p -12410.0475  3s  -3403.1442  3p  -2841.3931
       3d  -2243.9687  4s   -746.5240  4p   -561.0363  4d   -338.1895  4f    -89.7857
  21-  1s -80987.4186  2s -14340.9492  2p -12409.8484  3s  -3402.9420  3p  -2841.1909
       3d  -2243.7664  4s   -746.3172  4p   -560.8284  4d   -337.9805  4f    -89.5761
  22-  1s -80987.4186  2s -14340.9492  2p -12409.8484  3s  -3402.9420  3p  -2841.1909
       3d  -2243.7664  4s   -746.3172  4p   -560.8284  4d   -337.9805  4f    -89.5761
  23-  1s -80987.4186  2s -14340.9492  2p -12409.8484  3s  -3402.9420  3p  -2841.1909
       3d  -2243.7664  4s   -746.3172  4p   -560.8284  4d   -337.9805  4f    -89.5761
  24-  1s -80987.4186  2s -14340.9492  2p -12409.8484  3s  -3402.9420  3p  -2841.1909
       3d  -2243.7664  4s   -746.3172  4p   -560.8284  4d   -337.9805  4f    -89.5761
  25-  1s -80987.4186  2s -14340.9492  2p -12409.8484  3s  -3402.9420  3p  -2841.1909
       3d  -2243.7664  4s   -746.3172  4p   -560.8284  4d   -337.9805  4f    -89.5761
  26-  1s -80987.4186  2s -14340.9492  2p -12409.8484  3s  -3402.9420  3p  -2841.1909
       3d  -2243.7664  4s   -746.3172  4p   -560.8284  4d   -337.9805  4f    -89.5761
  27-  1s -80987.4186  2s -14340.9492  2p -12409.8484  3s  -3402.9420  3p  -2841.1909
       3d  -2243.7664  4s   -746.3172  4p   -560.8284  4d   -337.9805  4f    -89.5761
  28-  1s -80987.4186  2s -14340.9492  2p -12409.8484  3s  -3402.9420  3p  -2841.1909
       3d  -2243.7664  4s   -746.3172  4p   -560.8284  4d   -337.9805  4f    -89.5761
  29-  1s -80987.6336  2s -14341.1821  2p -12410.0804  3s  -3403.1824  3p  -2841.4313
       3d  -2244.0068  4s   -746.5685  4p   -561.0814  4d   -338.2354  4f    -89.8331
  30-  1s -80987.6336  2s -14341.1821  2p -12410.0804  3s  -3403.1824  3p  -2841.4313
       3d  -2244.0068  4s   -746.5685  4p   -561.0814  4d   -338.2354  4f    -89.8331
  31-  1s -80987.6336  2s -14341.1821  2p -12410.0804  3s  -3403.1824  3p  -2841.4313
       3d  -2244.0068  4s   -746.5685  4p   -561.0814  4d   -338.2354  4f    -89.8331
  32-  1s -80987.6336  2s -14341.1821  2p -12410.0804  3s  -3403.1824  3p  -2841.4313
       3d  -2244.0068  4s   -746.5685  4p   -561.0814  4d   -338.2354  4f    -89.8331
```

A level's depth is the Fermi level less its own energy:

| Site | Shell | Depth in r²SCAN (eV) | Depth in LAK (eV) |
| --- | --- | --- | --- |
| Zn1 | 2p | 1022.969 | 1029.419 |
| Zn2 | 2p | 1022.879 | 1029.337 |
| Ba1 | 3d | 781.070 | 788.562 |
| Au1 | 4f | 93.158 | 97.210 |
| Au2 | 4f | 92.963 | 97.000 |
| Au3 | 4f | 93.213 | 97.257 |

Its holes are made in a supercell of 64 atoms, in which a hole's images lie at least 11.5 Å away. It has no gap, so the electron stays in the cell, at the Fermi level.

A hole in Zn1's 2p shell, on a 3×3×3 mesh. The settings with the hole are below, and then the last cycles without it and with it.

```
ENCUT = 450
LREAL = Auto
NBANDS = 385
ISMEAR = 0
SIGMA = 0.1
METAGGA = R2SCAN
ICORELEVEL = 2
CLNT = 1
CLN = 2
CLL = 1
CLZ = 1
NELECT = 713.0

       N       E                     dE             d eps       ncg     rms          rms(c)
DAV:   7    -0.240841060678E+04   -0.16677E-04   -0.10600E-03 11656   0.230E-01    0.496E-02
DAV:   8    -0.240841057968E+04    0.27101E-04   -0.10512E-04  5008   0.793E-02
   1 F= -.24084106E+04 E0= -.24083700E+04  d E =-.812217E-01
the core state eigenenergies are
   1-  1s  -9579.7927  2s  -1169.9450  2p  -1016.8642  3s   -128.5393  3p    -81.9214

       N       E                     dE             d eps       ncg     rms          rms(c)
DAV:   9    -0.272030713038E+04   -0.14767E-03   -0.19903E-03 10768   0.140E-01    0.138E-01
DAV:  10    -0.272030714774E+04   -0.17359E-04   -0.48893E-04  8152   0.910E-02
   1 F= -.27203071E+04 E0= -.27202662E+04  d E =-.819124E-01
```

VASP's list of core levels for the supercell without the hole has it at -1016.8642 eV, and that run has its Fermi level at 6.1264 eV. So the hole adds (-2720.266) − (-2408.370) + (-1016.864) − (6.126) = -1334.887 eV to the level's depth.

A hole in Zn2's 2p shell, on a 3×3×3 mesh. The settings with the hole are below, and then the last cycles without it and with it.

```
ENCUT = 450
LREAL = Auto
NBANDS = 385
ISMEAR = 0
SIGMA = 0.1
METAGGA = R2SCAN
ICORELEVEL = 2
CLNT = 1
CLN = 2
CLL = 1
CLZ = 1
NELECT = 713.0

       N       E                     dE             d eps       ncg     rms          rms(c)
DAV:   7    -0.240840889954E+04   -0.88336E-04   -0.21717E-03 13080   0.210E-01    0.585E-02
DAV:   8    -0.240840885816E+04    0.41376E-04   -0.17522E-04  5768   0.756E-02
   1 F= -.24084089E+04 E0= -.24083682E+04  d E =-.812276E-01
the core state eigenenergies are
   1-  1s  -9579.7097  2s  -1169.8493  2p  -1016.7697  3s   -128.4417  3p    -81.8240

       N       E                     dE             d eps       ncg     rms          rms(c)
DAV:   9    -0.272035489247E+04   -0.15868E-03   -0.19992E-03 10936   0.139E-01    0.138E-01
DAV:  10    -0.272035493292E+04   -0.40455E-04   -0.52487E-04  8296   0.752E-02
   1 F= -.27203549E+04 E0= -.27203146E+04  d E =-.806550E-01
```

VASP's list of core levels for the supercell without the hole has it at -1016.7697 eV, and that run has its Fermi level at 6.1265 eV. So the hole adds (-2720.315) − (-2408.368) + (-1016.770) − (6.127) = -1334.843 eV to the level's depth.

The hole in Ba1 gave nothing, since the electrons didn't settle.

A hole in Au1's 4f shell, on a 3×3×3 mesh. The settings with the hole are below, and then the last cycles without it and with it.

```
ENCUT = 450
LREAL = Auto
NBANDS = 389
ISMEAR = 0
SIGMA = 0.1
NELECT = 721.0
METAGGA = R2SCAN
ICORELEVEL = 2
CLNT = 3
CLN = 4
CLL = 3
CLZ = 1

       N       E                     dE             d eps       ncg     rms          rms(c)
DAV:   8    -0.240768114758E+04   -0.31646E-03   -0.41155E-03 14552   0.165E-01    0.823E-02
DAV:   9    -0.240768111774E+04    0.29834E-04   -0.17948E-04  7368   0.131E-01
   1 F= -.24076811E+04 E0= -.24076405E+04  d E =-.811988E-01
the core state eigenenergies are
  25-  1s -80954.7703  2s -14320.8445  2p -12387.6610  3s  -3394.7302  3p  -2832.4320
       3d  -2233.6846  4s   -743.1577  4p   -557.7270  4d   -334.8357  4f    -87.0750

       N       E                     dE             d eps       ncg     rms          rms(c)
DAV:  11    -0.277215194166E+04    0.32757E-04   -0.91564E-04 14912   0.123E-01    0.171E-01
DAV:  12    -0.277215193534E+04    0.63205E-05   -0.31476E-04  8624   0.122E-01
   1 F= -.27721519E+04 E0= -.27721105E+04  d E =-.827804E-01
```

VASP's list of core levels for the supercell without the hole has it at -87.0750 eV, and that run has its Fermi level at 6.0814 eV. So the hole adds (-2772.111) − (-2407.641) + (-87.075) − (6.081) = -457.626 eV to the level's depth.

A hole in Au2's 4f shell, on a 3×3×3 mesh. The settings with the hole are below, and then the last cycles without it and with it.

```
ENCUT = 450
LREAL = Auto
NBANDS = 389
ISMEAR = 0
SIGMA = 0.1
NELECT = 721.0
METAGGA = R2SCAN
ICORELEVEL = 2
CLNT = 3
CLN = 4
CLL = 3
CLZ = 1

       N       E                     dE             d eps       ncg     rms          rms(c)
DAV:   8    -0.240767946387E+04   -0.23599E-03   -0.35968E-03 14968   0.165E-01    0.704E-02
DAV:   9    -0.240767944195E+04    0.21922E-04   -0.16741E-04  7088   0.106E-01
   1 F= -.24076794E+04 E0= -.24076388E+04  d E =-.812876E-01
the core state eigenenergies are
  25-  1s -80954.5952  2s -14320.6588  2p -12387.4756  3s  -3394.5412  3p  -2832.2430
       3d  -2233.4955  4s   -742.9633  4p   -557.5317  4d   -334.6393  4f    -86.8776

       N       E                     dE             d eps       ncg     rms          rms(c)
DAV:  11    -0.277237155850E+04    0.14030E-04   -0.10045E-03 15704   0.149E-01    0.320E-01
DAV:  12    -0.277237155280E+04    0.56972E-05   -0.29112E-04  8184   0.106E-01
   1 F= -.27723716E+04 E0= -.27723311E+04  d E =-.808256E-01
```

VASP's list of core levels for the supercell without the hole has it at -86.8776 eV, and that run has its Fermi level at 6.0814 eV. So the hole adds (-2772.331) − (-2407.639) + (-86.878) − (6.081) = -457.651 eV to the level's depth.

| Site | Depth (eV) | Hole taken from | What it adds (eV) | Sum (eV) |
| --- | --- | --- | --- | --- |
| Zn1 | 1022.969 | Zn1 | -1334.887 | -311.918 |
| Zn2 | 1022.879 | Zn2 | -1334.843 | -311.964 |
| Au1 | 93.158 | Au1 | -457.626 | -364.468 |
| Au2 | 92.963 | Au2 | -457.651 | -364.689 |
| Au3 | 93.213 | Au2 | -457.651 | -364.439 |

### BaZn2Au3, a competing phase

Within 0.02 Å its space group is Cmcm, and its cell of 12 atoms has these vectors in Å, which fix x, y and z: a₁ = (0.0000, 0.0000, 5.4864); a₂ = (5.4653, -4.2637, 0.0000); a₃ = (5.4653, 4.2637, 0.0000). Each atom's number in VASP's tables for this cell (a supercell has its own), its site and its fractional coordinates are:

```
  1 Zn1   0.50000 0.70260 0.70260
  2 Zn1   0.50000 0.29740 0.29740
  3 Zn1   0.00000 0.70260 0.70260
  4 Zn1   0.00000 0.29740 0.29740
  5 Ba1   0.75000 0.17607 0.82393
  6 Ba1   0.25000 0.82393 0.17607
  7 Au1   0.75000 0.59127 0.02510
  8 Au1   0.75000 0.97490 0.40873
  9 Au2   0.75000 0.56966 0.43034
 10 Au2   0.25000 0.43034 0.56966
 11 Au1   0.25000 0.02509 0.59127
 12 Au1   0.25000 0.40873 0.97491
```

| Site | Atoms in the cell | Neighbours (within 1.2 times either atom's nearest, as they are or scaled by covalent radii, with no atom but hydrogen between; a cation among anions lists only those) |
| --- | --- | --- |
| Zn1 | 4 | 6 Au at 2.58–2.78 Å; 2 Zn at 2.74 Å; 4 Ba at 3.80–3.83 Å |
| Ba1 | 2 | 9 Au at 3.36–3.50 Å; 8 Zn at 3.80–3.83 Å; 2 Au at 3.95 Å; 2 Ba at 4.07 Å |
| Au1 | 4 | 4 Zn at 2.58–2.78 Å; 3 Au at 2.78–3.08 Å; 3 Ba at 3.47–3.49 Å; 1 Ba at 3.95 Å |
| Au2 | 2 | 4 Zn at 2.67 Å; 4 Au at 2.78–2.99 Å; 3 Ba at 3.36–3.50 Å |

The ground state in r²SCAN, on a 6×5×5 mesh, where the Fermi level is at 6.7604 eV. Its core levels, by atom, are:

```
       N       E                     dE             d eps       ncg     rms          rms(c)
DAV:  11    -0.397336479927E+03   -0.11011E-05   -0.28745E-06  4976   0.243E-02
   1 F= -.39733648E+03 E0= -.39732415E+03  d E =-.246531E-01

the core state eigenenergies are
   1-  1s  -9579.1810  2s  -1169.3447  2p  -1016.2623  3s   -127.9443  3p    -81.3257
   2-  1s  -9579.1810  2s  -1169.3447  2p  -1016.2623  3s   -127.9443  3p    -81.3257
   3-  1s  -9579.1810  2s  -1169.3447  2p  -1016.2623  3s   -127.9443  3p    -81.3257
   4-  1s  -9579.1810  2s  -1169.3447  2p  -1016.2623  3s   -127.9443  3p    -81.3257
   5-  1s -37374.6088  2s  -5927.0096  2p  -5320.4627  3s  -1254.2571  3p  -1058.6398
       3d   -774.9076  4s   -242.3687  4p   -178.6598  4d    -85.6294
   6-  1s -37374.6088  2s  -5927.0096  2p  -5320.4627  3s  -1254.2571  3p  -1058.6398
       3d   -774.9076  4s   -242.3687  4p   -178.6598  4d    -85.6294
   7-  1s -80954.3022  2s -14320.3827  2p -12387.1994  3s  -3394.2637  3p  -2831.9655
       3d  -2233.2191  4s   -742.6839  4p   -557.2527  4d   -334.3612  4f    -86.5994
   8-  1s -80954.3022  2s -14320.3827  2p -12387.1994  3s  -3394.2637  3p  -2831.9655
       3d  -2233.2191  4s   -742.6839  4p   -557.2527  4d   -334.3612  4f    -86.5994
   9-  1s -80954.3679  2s -14320.4533  2p -12387.2695  3s  -3394.3404  3p  -2832.0422
       3d  -2233.2952  4s   -742.7692  4p   -557.3389  4d   -334.4484  4f    -86.6882
  10-  1s -80954.3679  2s -14320.4533  2p -12387.2695  3s  -3394.3404  3p  -2832.0422
       3d  -2233.2952  4s   -742.7692  4p   -557.3389  4d   -334.4484  4f    -86.6882
  11-  1s -80954.3022  2s -14320.3827  2p -12387.1994  3s  -3394.2637  3p  -2831.9655
       3d  -2233.2191  4s   -742.6839  4p   -557.2527  4d   -334.3612  4f    -86.5994
  12-  1s -80954.3022  2s -14320.3827  2p -12387.1994  3s  -3394.2637  3p  -2831.9655
       3d  -2233.2191  4s   -742.6839  4p   -557.2527  4d   -334.3612  4f    -86.5994
```

The ground state in LAK, on a 6×5×5 mesh, where the Fermi level is at 7.1747 eV. Its core levels, by atom, are:

```
       N       E                     dE             d eps       ncg     rms          rms(c)
DAV:  11     0.462579604110E+03   -0.23529E-05   -0.88504E-06  6728   0.356E-02
   1 F= 0.46257960E+03 E0= 0.46259099E+03  d E =-.227685E-01

the core state eigenenergies are
   1-  1s  -9590.6593  2s  -1174.6371  2p  -1022.2741  3s   -130.3826  3p    -83.4014
   2-  1s  -9590.6593  2s  -1174.6371  2p  -1022.2741  3s   -130.3826  3p    -83.4014
   3-  1s  -9590.6593  2s  -1174.6371  2p  -1022.2741  3s   -130.3826  3p    -83.4014
   4-  1s  -9590.6593  2s  -1174.6371  2p  -1022.2741  3s   -130.3826  3p    -83.4014
   5-  1s -37400.6427  2s  -5941.9212  2p  -5336.5806  3s  -1260.1622  3p  -1064.7742
       3d   -781.9531  4s   -245.5013  4p   -181.6837  4d    -88.1880
   6-  1s -37400.6427  2s  -5941.9212  2p  -5336.5806  3s  -1260.1622  3p  -1064.7742
       3d   -781.9531  4s   -245.5013  4p   -181.6837  4d    -88.1880
   7-  1s -80988.1045  2s -14341.6556  2p -12410.5547  3s  -3403.6418  3p  -2841.8905
       3d  -2244.4681  4s   -747.0071  4p   -561.5185  4d   -338.6713  4f    -90.2645
   8-  1s -80988.1045  2s -14341.6556  2p -12410.5547  3s  -3403.6418  3p  -2841.8905
       3d  -2244.4681  4s   -747.0071  4p   -561.5185  4d   -338.6713  4f    -90.2645
   9-  1s -80988.1576  2s -14341.7129  2p -12410.6114  3s  -3403.7067  3p  -2841.9555
       3d  -2244.5323  4s   -747.0834  4p   -561.5959  4d   -338.7497  4f    -90.3454
  10-  1s -80988.1576  2s -14341.7129  2p -12410.6114  3s  -3403.7067  3p  -2841.9555
       3d  -2244.5323  4s   -747.0834  4p   -561.5959  4d   -338.7497  4f    -90.3454
  11-  1s -80988.1045  2s -14341.6556  2p -12410.5547  3s  -3403.6418  3p  -2841.8905
       3d  -2244.4681  4s   -747.0071  4p   -561.5185  4d   -338.6713  4f    -90.2645
  12-  1s -80988.1045  2s -14341.6556  2p -12410.5547  3s  -3403.6418  3p  -2841.8905
       3d  -2244.4681  4s   -747.0071  4p   -561.5185  4d   -338.6713  4f    -90.2645
```

A level's depth is the Fermi level less its own energy:

| Site | Shell | Depth in r²SCAN (eV) | Depth in LAK (eV) |
| --- | --- | --- | --- |
| Zn1 | 2p | 1023.023 | 1029.449 |
| Ba1 | 3d | 781.668 | 789.128 |
| Au1 | 4f | 93.360 | 97.439 |
| Au2 | 4f | 93.449 | 97.520 |

Its holes are made in a supercell of 36 atoms, in which a hole's images lie at least 8.8 Å away. It has no gap, so the electron stays in the cell, at the Fermi level.

A hole in Zn1's 2p shell, on a 4×4×3 mesh. The settings with the hole are below, and then the last cycles without it and with it.

```
ENCUT = 450
LREAL = Auto
NBANDS = 218
ISMEAR = 0
SIGMA = 0.1
METAGGA = R2SCAN
ICORELEVEL = 2
CLNT = 1
CLN = 2
CLL = 1
CLZ = 1
NELECT = 403.0

       N       E                     dE             d eps       ncg     rms          rms(c)
DAV:   8    -0.119645174431E+04    0.53192E-04   -0.17932E-04  6960   0.105E-01    0.240E-02
DAV:   9    -0.119645176483E+04   -0.20521E-04   -0.12922E-04  6176   0.124E-01
   1 F= -.11964518E+04 E0= -.11964234E+04  d E =-.566566E-01
the core state eigenenergies are
   1-  1s  -9580.4537  2s  -1170.6103  2p  -1017.5298  3s   -129.1729  3p    -82.5533

       N       E                     dE             d eps       ncg     rms          rms(c)
DAV:  10    -0.150826373872E+04   -0.31393E-05   -0.70792E-04 10048   0.147E-01    0.666E-02
DAV:  11    -0.150826374734E+04   -0.86182E-05   -0.16580E-04  6328   0.632E-02
   1 F= -.15082637E+04 E0= -.15082252E+04  d E =-.770924E-01
```

VASP's list of core levels for the supercell without the hole has it at -1017.5298 eV, and that run has its Fermi level at 5.5732 eV. So the hole adds (-1508.225) − (-1196.423) + (-1017.530) − (5.573) = -1334.905 eV to the level's depth.

A hole in Ba1's 3d shell, on a 4×4×3 mesh. The settings with the hole are below, and then the last cycles without it and with it.

```
ENCUT = 450
LREAL = Auto
NBANDS = 218
ISMEAR = 0
SIGMA = 0.1
METAGGA = R2SCAN
ICORELEVEL = 2
CLNT = 2
CLN = 3
CLL = 2
CLZ = 1
NELECT = 403.0

       N       E                     dE             d eps       ncg     rms          rms(c)
DAV:   8    -0.119785046412E+04    0.60139E-04   -0.29285E-04  7740   0.965E-02    0.255E-02
DAV:   9    -0.119785047799E+04   -0.13865E-04   -0.13721E-04  6120   0.637E-02
   1 F= -.11978505E+04 E0= -.11978222E+04  d E =-.566535E-01
the core state eigenenergies are
  13-  1s -37375.7557  2s  -5928.1564  2p  -5321.6094  3s  -1255.4038  3p  -1059.7865
       3d   -776.0543  4s   -243.5156  4p   -179.8067  4d    -86.7762

       N       E                     dE             d eps       ncg     rms          rms(c)
DAV: 149    -0.122531161396E+04   -0.23737E-03   -0.79990E-05  5176   0.341E-02    0.125E+00
DAV: 150    -0.122531159119E+04    0.22769E-04   -0.85592E-06  4482   0.128E-02
   1 F= -.12253116E+04 E0= -.12252657E+04  d E =-.918042E-01
```

VASP's list of core levels for the supercell without the hole has it at -776.0543 eV, and that run has its Fermi level at 5.6498 eV. So the hole adds (-1225.266) − (-1197.822) + (-776.054) − (5.650) = -809.148 eV to the level's depth.

A hole in Au1's 4f shell, on a 4×4×3 mesh. The settings with the hole are below, and then the last cycles without it and with it.

```
ENCUT = 450
LREAL = Auto
NBANDS = 222
ISMEAR = 0
SIGMA = 0.1
NELECT = 411.0
METAGGA = R2SCAN
ICORELEVEL = 2
CLNT = 3
CLN = 4
CLL = 3
CLZ = 1

       N       E                     dE             d eps       ncg     rms          rms(c)
DAV:   8    -0.119571923450E+04   -0.11289E-03   -0.42654E-03 20948   0.282E-01    0.746E-02
DAV:   9    -0.119571922072E+04    0.13774E-04   -0.10205E-04  7106   0.147E-01
   1 F= -.11957192E+04 E0= -.11956909E+04  d E =-.566287E-01
the core state eigenenergies are
  19-  1s -80955.6319  2s -14321.7131  2p -12388.5299  3s  -3395.5916  3p  -2833.2933
       3d  -2234.5474  4s   -744.0075  4p   -558.5759  4d   -335.6840  4f    -87.9212

       N       E                     dE             d eps       ncg     rms          rms(c)
DAV:  11    -0.155997588467E+04   -0.22177E-04   -0.12758E-03 17936   0.149E-01    0.169E-01
DAV:  12    -0.155997588168E+04    0.29908E-05   -0.24886E-04 10400   0.161E-01
   1 F= -.15599759E+04 E0= -.15599393E+04  d E =-.732563E-01
```

VASP's list of core levels for the supercell without the hole has it at -87.9212 eV, and that run has its Fermi level at 5.4977 eV. So the hole adds (-1559.939) − (-1195.691) + (-87.921) − (5.498) = -457.667 eV to the level's depth.

A hole in Au2's 4f shell, on a 4×4×3 mesh. The settings with the hole are below, and then the last cycles without it and with it.

```
ENCUT = 450
LREAL = Auto
NBANDS = 222
ISMEAR = 0
SIGMA = 0.1
NELECT = 411.0
METAGGA = R2SCAN
ICORELEVEL = 2
CLNT = 3
CLN = 4
CLL = 3
CLZ = 1

       N       E                     dE             d eps       ncg     rms          rms(c)
DAV:   8    -0.119571987833E+04    0.18016E-04   -0.50964E-03 14164   0.412E-01    0.750E-02
DAV:   9    -0.119571988924E+04   -0.10916E-04   -0.16822E-04  6230   0.159E-01
   1 F= -.11957199E+04 E0= -.11956915E+04  d E =-.567339E-01
the core state eigenenergies are
  19-  1s -80955.6927  2s -14321.7792  2p -12388.5955  3s  -3395.6635  3p  -2833.3652
       3d  -2234.6188  4s   -744.0877  4p   -558.6570  4d   -335.7660  4f    -88.0047

       N       E                     dE             d eps       ncg     rms          rms(c)
DAV:  12    -0.155992373479E+04   -0.30067E-04   -0.54062E-04  6996   0.160E-01    0.142E-01
DAV:  13    -0.155992374360E+04   -0.88143E-05   -0.12150E-04  5492   0.483E-02
   1 F= -.15599237E+04 E0= -.15598844E+04  d E =-.786270E-01
```

VASP's list of core levels for the supercell without the hole has it at -88.0047 eV, and that run has its Fermi level at 5.4974 eV. So the hole adds (-1559.884) − (-1195.692) + (-88.005) − (5.497) = -457.695 eV to the level's depth.

| Site | Depth (eV) | Hole taken from | What it adds (eV) | Sum (eV) |
| --- | --- | --- | --- | --- |
| Zn1 | 1023.023 | Zn1 | -1334.905 | -311.882 |
| Ba1 | 781.668 | Ba1 | -809.148 | -27.480 |
| Au1 | 93.360 | Au1 | -457.667 | -364.307 |
| Au2 | 93.449 | Au2 | -457.695 | -364.246 |

### ZnAu, a competing phase

Within 0.02 Å its space group is P213, and its cell of 8 atoms has these vectors in Å, which fix x, y and z: a₁ = (5.0044, 0.0000, 0.0000); a₂ = (0.0000, 5.0044, 0.0000); a₃ = (0.0000, 0.0000, 5.0044). Each atom's number in VASP's tables for this cell (a supercell has its own), its site and its fractional coordinates are:

```
  1 Zn1   0.65381 0.84619 0.15381
  2 Zn1   0.84619 0.15381 0.65381
  3 Zn1   0.15381 0.65381 0.84619
  4 Zn1   0.34619 0.34619 0.34619
  5 Au1   0.34753 0.15247 0.84753
  6 Au1   0.15247 0.84753 0.34753
  7 Au1   0.84753 0.34753 0.15247
  8 Au1   0.65247 0.65247 0.65247
```

| Site | Atoms in the cell | Neighbours (within 1.2 times either atom's nearest, as they are or scaled by covalent radii, with no atom but hydrogen between; a cation among anions lists only those) |
| --- | --- | --- |
| Zn1 | 4 | 7 Au at 2.65–2.69 Å; 6 Zn at 3.09 Å |
| Au1 | 4 | 7 Zn at 2.65–2.69 Å; 6 Au at 3.09 Å |

The ground state in r²SCAN, on a 7×7×7 mesh, where the Fermi level is at 7.9298 eV. Its core levels, by atom, are:

```
       N       E                     dE             d eps       ncg     rms          rms(c)
DAV:  12    -0.236974682258E+03    0.14779E-05   -0.41339E-06  2552   0.361E-02
   1 F= -.23697468E+03 E0= -.23696848E+03  d E =-.124016E-01

the core state eigenenergies are
   1-  1s  -9578.0688  2s  -1168.2131  2p  -1015.1309  3s   -126.8761  3p    -80.2612
   2-  1s  -9578.0688  2s  -1168.2131  2p  -1015.1309  3s   -126.8761  3p    -80.2612
   3-  1s  -9578.0688  2s  -1168.2131  2p  -1015.1309  3s   -126.8761  3p    -80.2612
   4-  1s  -9578.0688  2s  -1168.2131  2p  -1015.1309  3s   -126.8761  3p    -80.2612
   5-  1s -80953.3761  2s -14319.4605  2p -12386.2763  3s  -3393.3519  3p  -2831.0538
       3d  -2232.3063  4s   -741.7852  4p   -556.3551  4d   -333.4648  4f    -85.7054
   6-  1s -80953.3761  2s -14319.4605  2p -12386.2763  3s  -3393.3519  3p  -2831.0538
       3d  -2232.3063  4s   -741.7852  4p   -556.3551  4d   -333.4648  4f    -85.7054
   7-  1s -80953.3761  2s -14319.4605  2p -12386.2763  3s  -3393.3519  3p  -2831.0538
       3d  -2232.3063  4s   -741.7852  4p   -556.3551  4d   -333.4648  4f    -85.7054
   8-  1s -80953.3761  2s -14319.4605  2p -12386.2763  3s  -3393.3519  3p  -2831.0538
       3d  -2232.3063  4s   -741.7852  4p   -556.3551  4d   -333.4648  4f    -85.7054
```

The ground state in LAK, on a 7×7×7 mesh, where the Fermi level is at 8.3423 eV. Its core levels, by atom, are:

```
       N       E                     dE             d eps       ncg     rms          rms(c)
DAV:  10     0.283437231731E+03    0.69484E-06   -0.25756E-06  2264   0.272E-02
   1 F= 0.28343723E+03 E0= 0.28344303E+03  d E =-.116061E-01

the core state eigenenergies are
   1-  1s  -9589.5850  2s  -1173.5444  2p  -1021.1812  3s   -129.3422  3p    -82.3639
   2-  1s  -9589.5850  2s  -1173.5444  2p  -1021.1812  3s   -129.3422  3p    -82.3639
   3-  1s  -9589.5850  2s  -1173.5444  2p  -1021.1812  3s   -129.3422  3p    -82.3639
   4-  1s  -9589.5850  2s  -1173.5444  2p  -1021.1812  3s   -129.3422  3p    -82.3639
   5-  1s -80987.1656  2s -14340.7189  2p -12409.6170  3s  -3402.7184  3p  -2840.9673
       3d  -2243.5433  4s   -746.1018  4p   -560.6144  4d   -337.7683  4f    -89.3659
   6-  1s -80987.1656  2s -14340.7189  2p -12409.6170  3s  -3402.7184  3p  -2840.9673
       3d  -2243.5433  4s   -746.1018  4p   -560.6144  4d   -337.7683  4f    -89.3659
   7-  1s -80987.1656  2s -14340.7189  2p -12409.6170  3s  -3402.7184  3p  -2840.9673
       3d  -2243.5433  4s   -746.1018  4p   -560.6144  4d   -337.7683  4f    -89.3659
   8-  1s -80987.1656  2s -14340.7189  2p -12409.6170  3s  -3402.7184  3p  -2840.9673
       3d  -2243.5433  4s   -746.1018  4p   -560.6144  4d   -337.7683  4f    -89.3659
```

A level's depth is the Fermi level less its own energy:

| Site | Shell | Depth in r²SCAN (eV) | Depth in LAK (eV) |
| --- | --- | --- | --- |
| Zn1 | 2p | 1023.061 | 1029.523 |
| Au1 | 4f | 93.635 | 97.708 |

Its holes are made in a supercell of 32 atoms, in which a hole's images lie at least 8.7 Å away. It has no gap, so the electron stays in the cell, at the Fermi level.

A hole in Zn1's 2p shell, on a 5×5×5 mesh. The settings with the hole are below, and then the last cycles without it and with it.

```
ENCUT = 450
LREAL = Auto
NBANDS = 199
ISMEAR = 0
SIGMA = 0.1
METAGGA = R2SCAN
ICORELEVEL = 2
CLNT = 1
CLN = 2
CLL = 1
CLZ = 1
NELECT = 369.0

       N       E                     dE             d eps       ncg     rms          rms(c)
DAV:   8    -0.959320101289E+03    0.42696E-04   -0.47542E-05  5039   0.446E-02    0.116E-02
DAV:   9    -0.959320076873E+03    0.24417E-04   -0.20268E-05  5035   0.489E-02
   1 F= -.95932008E+03 E0= -.95930454E+03  d E =-.310817E-01
the core state eigenenergies are
   1-  1s  -9579.1386  2s  -1169.2758  2p  -1016.1954  3s   -127.9079  3p    -81.2923

       N       E                     dE             d eps       ncg     rms          rms(c)
DAV:  10    -0.127105883927E+04   -0.62060E-04   -0.45626E-04 10342   0.996E-02    0.679E-02
DAV:  11    -0.127105880846E+04    0.30807E-04   -0.10293E-04  6144   0.883E-02
   1 F= -.12710588E+04 E0= -.12710366E+04  d E =-.444594E-01
```

VASP's list of core levels for the supercell without the hole has it at -1016.1954 eV, and that run has its Fermi level at 6.8308 eV. So the hole adds (-1271.037) − (-959.305) + (-1016.195) − (6.831) = -1334.758 eV to the level's depth.

A hole in Au1's 4f shell, on a 5×5×5 mesh. The settings with the hole are below, and then the last cycles without it and with it.

```
ENCUT = 450
LREAL = Auto
NBANDS = 203
ISMEAR = 0
SIGMA = 0.1
NELECT = 377.0
METAGGA = R2SCAN
ICORELEVEL = 2
CLNT = 2
CLN = 4
CLL = 3
CLZ = 1

       N       E                     dE             d eps       ncg     rms          rms(c)
DAV:   8    -0.958587346988E+03   -0.24385E-03   -0.41165E-03 12936   0.228E-01    0.811E-02
DAV:   9    -0.958587328859E+03    0.18129E-04   -0.14935E-04  7238   0.239E-01
   1 F= -.95858733E+03 E0= -.95857183E+03  d E =-.310009E-01
the core state eigenenergies are
  17-  1s -80954.5528  2s -14320.6378  2p -12387.4537  3s  -3394.5266  3p  -2832.2284
       3d  -2233.4814  4s   -742.9554  4p   -557.5249  4d   -334.6341  4f    -86.8737

       N       E                     dE             d eps       ncg     rms          rms(c)
DAV:  12    -0.132270982121E+04   -0.46803E-04   -0.59141E-05  5644   0.876E-02    0.409E-02
DAV:  13    -0.132270982857E+04   -0.73569E-05   -0.29903E-05  5171   0.510E-02
   1 F= -.13227098E+04 E0= -.13226870E+04  d E =-.457446E-01
```

VASP's list of core levels for the supercell without the hole has it at -86.8737 eV, and that run has its Fermi level at 6.7146 eV. So the hole adds (-1322.687) − (-958.572) + (-86.874) − (6.715) = -457.703 eV to the level's depth.

| Site | Depth (eV) | Hole taken from | What it adds (eV) | Sum (eV) |
| --- | --- | --- | --- | --- |
| Zn1 | 1023.061 | Zn1 | -1334.758 | -311.698 |
| Au1 | 93.635 | Au1 | -457.703 | -364.068 |

### Shifts

The mean of Zn's sums in BaZn2Au5, weighted by atoms, is -311.941 eV. So Zn1's line lies at -311.918 − (-311.941) = +0.02 eV from it. The column without the hole is the same difference of the depths alone, and the error bar is how much that changes in LAK.

| Element | Reference | Mean of its sums (eV) |
| --- | --- | --- |
| Zn | BaZn2Au5 | -311.941 |
| Ba | BaZn2Au3 | -27.480 |
| Au | BaZn2Au5 | -364.551 |

| Line | Phase | Site | Atoms | Reference | Shift (eV) | That shell's level, without the hole (eV) | Own hole |
| --- | --- | --- | --- | --- | --- | --- | --- |
| Zn 2p | S248 | Zn1 | 1 | BaZn2Au5 | +0.02 ± 0.01 | +0.09 | no |
| Zn 2p | S248 | Zn2 | 1 | BaZn2Au5 | +0.11 ± 0.01 | +0.14 | yes |
| Zn 2p | S248 | Zn3 | 1 | BaZn2Au5 | +0.10 ± 0.01 | +0.16 | no |
| Zn 2p | S248 | Zn4 | 1 | BaZn2Au5 | +0.14 ± 0.03 | +0.20 | yes |
| Zn 2p | S248 | Zn5 | 1 | BaZn2Au5 | +0.08 ± <0.01 | +0.14 | no |
| Zn 2p | S248 | Zn6 | 1 | BaZn2Au5 | +0.15 ± 0.02 | +0.18 | no |
| Zn 2p | BaZn2Au5 | Zn1 | 4 | BaZn2Au5 | +0.02 ± <0.01 | +0.05 | yes |
| Zn 2p | BaZn2Au5 | Zn2 | 4 | BaZn2Au5 | -0.02 ± <0.01 | -0.05 | yes |
| Zn 2p | BaZn2Au3 | Zn1 | 4 | BaZn2Au5 | +0.06 ± 0.03 | +0.10 | yes |
| Zn 2p | ZnAu | Zn1 | 4 | BaZn2Au5 | +0.24 ± 0.01 | +0.14 | yes |
| Ba 3d | S248 | Ba1 | 1 | BaZn2Au3 | -0.04 ± 0.06 | -0.25 | yes |
| Ba 3d | S248 | Ba2 | 1 | BaZn2Au3 | -0.08 ± 0.04 | -0.29 | yes |
| Au 4f | S248 | Au1 | 1 | BaZn2Au5 | +0.19 ± 0.04 | +0.17 | no |
| Au 4f | S248 | Au2 | 1 | BaZn2Au5 | +0.12 ± 0.03 | +0.10 | no |
| Au 4f | S248 | Au3 | 1 | BaZn2Au5 | +0.07 ± 0.01 | +0.16 | no |
| Au 4f | S248 | Au4 | 1 | BaZn2Au5 | +0.06 ± 0.01 | +0.15 | yes |
| Au 4f | S248 | Au5 | 1 | BaZn2Au5 | +0.09 ± 0.04 | +0.07 | yes |
| Au 4f | S248 | Au6 | 1 | BaZn2Au5 | +0.13 ± 0.03 | +0.22 | no |
| Au 4f | S248 | Au7 | 1 | BaZn2Au5 | +0.11 ± 0.04 | +0.20 | no |
| Au 4f | S248 | Au8 | 1 | BaZn2Au5 | +0.11 ± 0.02 | +0.20 | no |
| Au 4f | S248 | Au9 | 1 | BaZn2Au5 | +0.03 ± 0.04 | +0.11 | no |
| Au 4f | S248 | Au10 | 1 | BaZn2Au5 | +0.02 ± 0.03 | +0.11 | no |
| Au 4f | BaZn2Au5 | Au1 | 8 | BaZn2Au5 | +0.08 ± 0.01 | +0.07 | yes |
| Au 4f | BaZn2Au5 | Au2 | 8 | BaZn2Au5 | -0.14 ± 0.01 | -0.13 | yes |
| Au 4f | BaZn2Au5 | Au3 | 4 | BaZn2Au5 | +0.11 ± <0.01 | +0.12 | no |
| Au 4f | BaZn2Au3 | Au1 | 4 | BaZn2Au5 | +0.24 ± 0.03 | +0.27 | yes |
| Au 4f | BaZn2Au3 | Au2 | 2 | BaZn2Au5 | +0.30 ± 0.03 | +0.36 | yes |
| Au 4f | ZnAu | Au1 | 4 | BaZn2Au5 | +0.48 ± 0.03 | +0.54 | yes |

The spacing of two elements' lines needs no valence top, and no correction for images while both holes stay compact, so its change from a competing phase is the surer mark. Its error bar is how much the same change, taken from the depths alone, differs in LAK.

| Lines | Phase | Competing phase | Difference of the mean sums (eV) | The same in the competing phase (eV) | Change (eV) |
| --- | --- | --- | --- | --- | --- |
| Ba 3d − Zn 2p | S248 | BaZn2Au3 | 284.302 | 284.403 | -0.10 ± 0.03 |
| Au 4f − Zn 2p | S248 | BaZn2Au5 | -52.614 | -52.610 | +0.00 ± 0.04 |
| Au 4f − Zn 2p | S248 | BaZn2Au3 | -52.614 | -52.405 | -0.21 ± 0.02 |
| Au 4f − Zn 2p | S248 | ZnAu | -52.614 | -52.371 | -0.24 ± 0.02 |
| Au 4f − Ba 3d | S248 | BaZn2Au3 | -336.916 | -336.808 | -0.11 ± 0.05 |

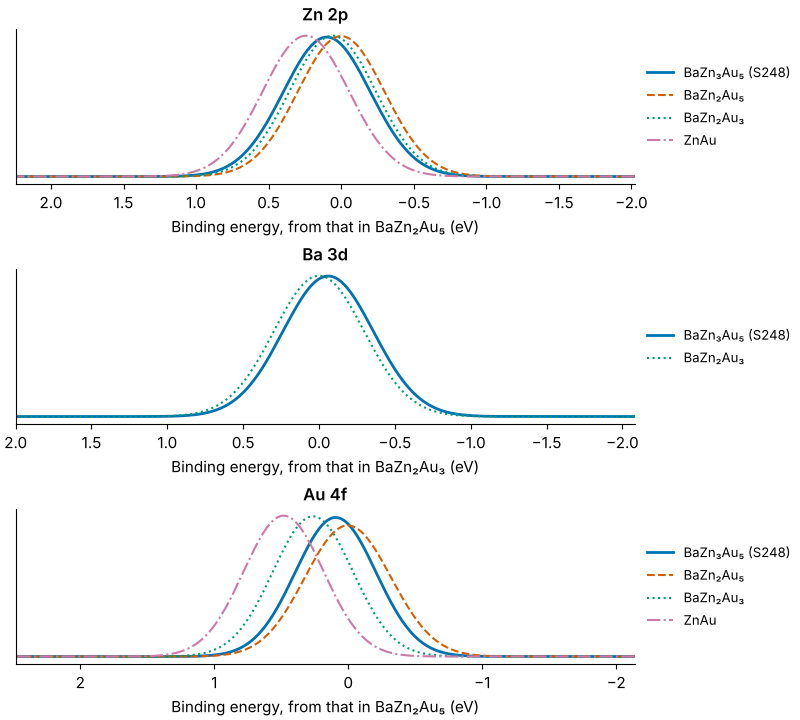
The core-level photoemission lines of BaZn3Au5 (S248) and of its competing phases, with a core hole, in r²SCAN. Each crystal's energies are counted from its own valence top, or Fermi level if it has no gap, so unless both are metals, an offset between two crystals' lines includes the difference between those zeros. Each panel's zero is the mean line of the phase that its axis names. Lines are drawn 0.7 eV wide, without spin–orbit partners or satellites.

Each is the whole time from the start to the converged result. Like runs can differ several times over from one machine to another.

```
```

## Surface energies, cleavage and equilibrium shape of BaZn₃Au₅, polymorph S248

### Set-up

The slabs are cut from polymorph S248, as DFT relaxed it. Miller indices refer to the conventional P1 cell with a = 5.535, b = 7.368 and c = 9.142 Å, α = 79.8°, β = 81.9° and γ = 87.0°.

A face's energy γ is what it costs to make a unit of its area, found from a slab with two faces: γ = (E_slab − N e_crystal)/2A, where the slab has N atoms and A is the area of one side. It sets which faces a crystal shows, where it cleaves, and how much small particles or thin films pay for their surface.

The many faces and cuts are ranked first in PET-MAD, an open machine-learned potential trained on r²SCAN, with the D3 dispersion correction added. The faces tried are the lattice's densest planes and those whose planes of atoms lie furthest apart. Each is cut between every two planes of atoms, through a plane whose atoms can be shared between the two sides, and along the path that breaks the weakest bonds, which needn't be flat. Every slab has the crystal's own composition. The lowest cuts are relaxed with their middle held, first in their own symmetry and then after a random shake of 0.1 Å.

### The ranking in PET-MAD

| Face | Spacing of lattice planes (Å) | Widest empty space between planes of atoms (Å) | Faces of its kind, with their opposites |
| --- | --- | --- | --- |
| (001) | 8.92 | 1.07 | 2 |
| (010) | 7.25 | 0.71 | 2 |
| (011) | 6.17 | 1.19 | 2 |
| (100) | 5.48 | 0.68 | 2 |
| (0 1 −1) | 5.21 | 0.64 | 2 |
| (101) | 4.97 | 0.98 | 2 |
| (110) | 4.43 | 1.42 | 2 |
| (1 0 −1) | 4.41 | 0.93 | 2 |
| (111) | 4.35 | 0.57 | 2 |
| (1 −1 0) | 4.31 | 0.80 | 2 |

For the cuts that were relaxed the program returned the following, with energies in J/m². Each relaxation has at most 90 steps, and a shake is kept only if it gains over 0.02 J/m² and 4%. A result is rejected if an atom moves over 3 Å, atoms come too close, the slab swells by 2.4 Å or its surface energy falls below −0.03 J/m², which may also drop a real reconstruction. Broken bonds are counted for one surface cell, whose area is given. A bond's cutoff is put in the widest gap among that pair's distances in the crystal, between 1.15 and 1.4 times the shortest, which gives 3.49 Å for Au–Au, 4.35 Å for Au–Ba, 3.10 Å for Au–Zn, 4.80 Å for Ba–Zn and 3.28 Å for Zn–Zn.

| Face | Atoms | Area (Å²) | Like sides | Broken bonds | Largest move (Å) | As cut | Relaxed | Shaken |
| --- | --- | --- | --- | --- | --- | --- | --- | --- |
| (100) | 54 | 66.3 | no | 6 Au–Au, 10 Au–Ba, 7 Au–Zn, 2 Zn–Zn, 6 Ba–Zn | 1.30 | 1.164 | 1.046 | 1.041 |
| (111) | 144 | 166.9 | no | 18 Au–Zn, 17 Ba–Zn, 6 Zn–Zn, 16 Au–Au, 24 Au–Ba | 1.84 | 1.204 | 1.053 | 1.053 |
| (101) | 54 | 73.0 | no | 7 Au–Zn, 7 Au–Au, 10 Au–Ba, 7 Ba–Zn, 1 Zn–Zn | 0.78 | 1.144 | 1.057 | 1.057 |
| (111) | 72 | 83.4 | no | 8 Au–Zn, 9 Ba–Zn, 4 Zn–Zn, 8 Au–Au, 12 Au–Ba | 0.77 | 1.159 | 1.059 | 1.059 |
| (110) | 54 | 82.0 | no | 13 Au–Ba, 8 Ba–Zn, 4 Zn–Zn, 10 Au–Zn, 6 Au–Au | 0.67 | 1.133 | 1.063 | 1.063 |
| (1 0 −1) | 72 | 82.3 | no | 14 Au–Ba, 8 Ba–Zn, 9 Au–Zn, 1 Zn–Zn, 6 Au–Au | 0.35 | 1.116 | 1.067 | 1.067 |
| (1 −1 0) | 144 | 168.4 | no | 28 Au–Ba, 18 Ba–Zn, 10 Au–Au, 20 Au–Zn, 8 Zn–Zn | 1.00 | 1.203 | 1.068 | 1.068 |
| (1 −1 0) | 72 | 84.2 | no | 14 Au–Ba, 9 Ba–Zn, 5 Au–Au, 10 Au–Zn, 4 Zn–Zn | 1.00 | 1.203 | 1.068 | 1.068 |
| (001) | 36 | 40.7 | no | 4 Au–Ba, 4 Au–Zn, 6 Au–Au, 3 Ba–Zn | 0.25 | 1.113 | 1.070 | 1.070 |
| (1 0 −1) | 144 | 164.7 | no | 29 Au–Ba, 17 Ba–Zn, 18 Au–Zn, 2 Zn–Zn, 12 Au–Au | 0.51 | 1.132 | 1.071 | 1.071 |
| (011) | 108 | 117.8 | no | 2 Zn–Zn, 15 Ba–Zn, 13 Au–Zn, 16 Au–Ba, 10 Au–Au | 0.88 | 1.186 | 1.073 | 1.073 |
| (110) | 54 | 82.0 | no | 10 Au–Au, 10 Au–Ba, 7 Au–Zn, 1 Zn–Zn, 6 Ba–Zn | 0.77 | 1.162 | 1.073 | 1.073 |
| (001) | 36 | 40.7 | no | 6 Au–Ba, 5 Ba–Zn, 5 Au–Zn, 1 Au–Au, 2 Zn–Zn | 0.89 | 1.171 | 1.073 | 1.073 |
| (111) | 144 | 166.9 | no | 26 Au–Ba, 19 Ba–Zn, 16 Au–Zn, 8 Zn–Zn, 16 Au–Au | 0.74 | 1.192 | 1.074 | 1.074 |
| (1 0 −1) | 72 | 82.3 | no | 15 Au–Ba, 9 Ba–Zn, 9 Au–Zn, 1 Zn–Zn, 6 Au–Au | 0.74 | 1.154 | 1.074 | 1.074 |
| (1 0 −1) | 144 | 164.7 | no | 28 Au–Ba, 17 Ba–Zn, 18 Au–Zn, 2 Zn–Zn, 12 Au–Au | 1.36 | 1.137 | 1.075 | 1.075 |
| (101) | 108 | 146.0 | no | 12 Au–Zn, 15 Au–Au, 23 Au–Ba, 14 Ba–Zn, 2 Zn–Zn | 0.79 | 1.155 | 1.075 | 1.075 |
| (011) | 108 | 117.8 | no | 2 Zn–Zn, 15 Ba–Zn, 13 Au–Zn, 16 Au–Ba, 10 Au–Au | 1.01 | 1.186 | 1.079 | 1.079 |
| (100) | 54 | 66.3 | no | 8 Au–Au, 9 Au–Ba, 7 Au–Zn, 2 Zn–Zn, 4 Ba–Zn | 0.38 | 1.153 | 1.083 | 1.083 |
| (011) | 54 | 58.9 | no | 8 Au–Ba, 6 Au–Zn, 5 Au–Au, 9 Ba–Zn | 0.41 | 1.155 | 1.088 | 1.088 |
| (1 0 −1) | 72 | 82.3 | no | 9 Ba–Zn, 9 Au–Zn, 1 Zn–Zn, 14 Au–Ba, 6 Au–Au | 0.87 | 1.159 | 1.089 | 1.089 |
| (111) | 72 | 83.4 | no | 10 Au–Zn, 8 Au–Au, 12 Au–Ba, 8 Ba–Zn, 2 Zn–Zn | 0.73 | 1.185 | 1.090 | 1.090 |
| (100) | 108 | 132.6 | no | 16 Au–Zn, 15 Au–Au, 17 Au–Ba, 4 Zn–Zn, 8 Ba–Zn | 0.39 | 1.162 | 1.091 | 1.091 |
| (101) | 54 | 73.0 | no | 13 Au–Ba, 7 Ba–Zn, 8 Au–Au, 5 Au–Zn, 1 Zn–Zn | 0.48 | 1.167 | 1.095 | 1.095 |
| (1 −1 0) | 72 | 84.2 | no | 8 Ba–Zn, 8 Au–Zn, 4 Zn–Zn, 7 Au–Au, 15 Au–Ba | 1.02 | 1.226 | 1.095 | 1.095 |
| (100) | 54 | 66.3 | no | 7 Au–Zn, 1 Zn–Zn, 5 Ba–Zn, 8 Au–Au, 9 Au–Ba | 0.29 | 1.150 | 1.096 | 1.096 |
| (0 1 −1) | 108 | 139.5 | no | 14 Au–Au, 24 Au–Ba, 14 Au–Zn, 14 Ba–Zn | 2.14 | 1.198 | 1.100 | 1.100 |
| (1 0 −1) | 72 | 82.3 | no | 15 Au–Ba, 10 Ba–Zn, 9 Au–Zn, 1 Zn–Zn, 6 Au–Au | 0.53 | 1.166 | 1.102 | 1.102 |
| (100) | 54 | 66.3 | no | 9 Au–Zn, 7 Au–Au, 8 Au–Ba, 2 Zn–Zn, 4 Ba–Zn | 0.35 | 1.172 | 1.103 | 1.103 |
| (101) | 108 | 146.0 | no | 27 Au–Ba, 15 Ba–Zn, 16 Au–Au, 10 Au–Zn, 2 Zn–Zn | 0.86 | 1.184 | 1.105 | 1.105 |
| (001) | 72 | 81.5 | no | 8 Au–Zn, 9 Au–Ba, 11 Au–Au, 6 Ba–Zn | 0.68 | 1.161 | 1.106 | 1.106 |
| (110) | 108 | 164.0 | no | 16 Ba–Zn, 21 Au–Zn, 8 Zn–Zn, 27 Au–Ba, 12 Au–Au | 0.84 | 1.200 | 1.110 | 1.110 |
| (001) | 72 | 81.5 | no | 8 Au–Zn, 9 Au–Ba, 11 Au–Au, 6 Ba–Zn | 0.69 | 1.163 | 1.111 | 1.111 |
| (110) | 108 | 164.0 | no | 16 Ba–Zn, 21 Au–Zn, 8 Zn–Zn, 27 Au–Ba, 12 Au–Au | 0.85 | 1.201 | 1.113 | 1.113 |
| (111) | 72 | 83.4 | no | 13 Au–Ba, 8 Ba–Zn, 8 Au–Zn, 11 Au–Au, 2 Zn–Zn | 0.73 | 1.238 | 1.122 | 1.122 |
| (0 1 −1) | 108 | 139.5 | no | 14 Au–Au, 24 Au–Ba, 14 Au–Zn, 14 Ba–Zn | 0.67 | 1.199 | 1.124 | 1.124 |
| (010) | 72 | 100.2 | no | 13 Ba–Zn, 11 Au–Zn, 2 Zn–Zn, 16 Au–Ba, 8 Au–Au | 2.04 | 1.261 | 1.125 | 1.125 |
| (010) | 36 | 50.1 | no | 6 Au–Au, 4 Au–Zn, 8 Au–Ba, 4 Ba–Zn, 2 Zn–Zn | 0.59 | 1.259 | 1.133 | 1.133 |
| (011) | 54 | 58.9 | no | 9 Ba–Zn, 6 Au–Zn, 4 Au–Au, 9 Au–Ba | 0.51 | 1.182 | 1.134 | 1.134 |
| (0 1 −1) | 54 | 69.8 | no | 6 Au–Au, 13 Au–Ba, 6 Au–Zn, 7 Ba–Zn | 0.35 | 1.193 | 1.134 | 1.134 |
| (100) | 54 | 66.3 | no | 6 Au–Au, 10 Au–Ba, 7 Au–Zn, 7 Ba–Zn, 1 Zn–Zn | 1.08 | 1.203 | 1.134 | 1.134 |
| (011) | 54 | 58.9 | no | 11 Au–Ba, 9 Ba–Zn, 4 Au–Au, 5 Au–Zn | 0.45 | 1.225 | 1.134 | 1.134 |
| (0 1 −1) | 54 | 69.8 | no | 10 Au–Ba, 11 Ba–Zn, 8 Au–Zn, 4 Au–Au | 0.40 | 1.203 | 1.152 | 1.152 |
| (001) | 36 | 40.7 | no | 4 Au–Zn, 5 Au–Ba, 5 Au–Au, 3 Ba–Zn | 0.26 | 1.208 | 1.162 | 1.162 |
| (010) | 72 | 100.2 | no | 13 Ba–Zn, 11 Au–Zn, 2 Zn–Zn, 16 Au–Ba, 8 Au–Au | 1.76 | 1.260 | 1.162 | 1.162 |
| (1 −1 0) | 72 | 84.2 | no | 12 Au–Ba, 9 Au–Au, 8 Au–Zn, 1 Zn–Zn, 6 Ba–Zn | 0.70 | 1.253 | 1.179 | 1.179 |
| (010) | 36 | 50.1 | no | 7 Ba–Zn, 5 Au–Zn, 8 Au–Ba, 4 Au–Au | 0.36 | 1.240 | 1.185 | 1.185 |

A face's best cut is its lowest, though a tie within 5% goes to one with like sides, and then to the one with fewest atoms.

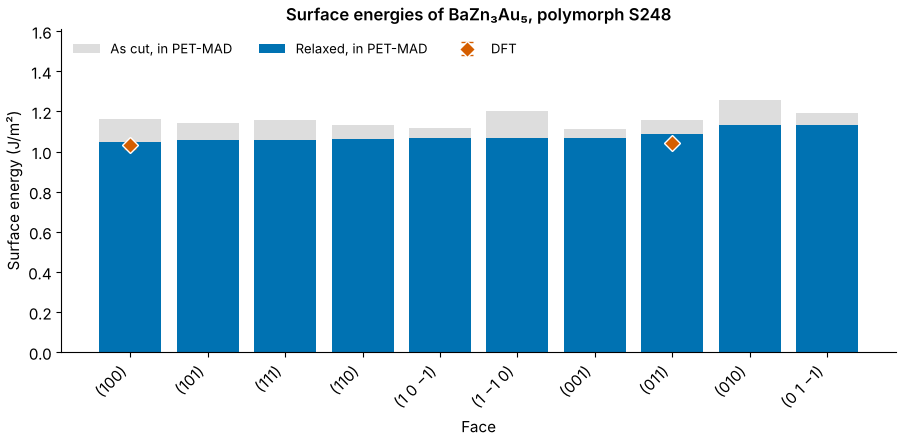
The energy of each face's best cut, before and after relaxing in PET-MAD, and in DFT for the faces that were run there, with their numerical errors where those are larger than the markers.

### The equilibrium shape

By Wulff's construction, the shape of least surface energy for its volume has each face at a distance from the centre in proportion to its γ. A face whose plane lies outside the others' doesn't appear. Where a slab's sides differ, both get their mean energy.

| Face | γ (J/m²) | Share of the area |
| --- | --- | --- |
| (100) | 1.046 | 6% |
| (101) | 1.057 | 10% |
| (111) | 1.059 | 9% |
| (110) | 1.063 | 8% |
| (1 0 −1) | 1.067 | 10% |
| (1 −1 0) | 1.068 | 11% |
| (001) | 1.070 | 15% |
| (011) | 1.088 | 13% |
| (010) | 1.133 | 8% |
| (0 1 −1) | 1.134 | 10% |

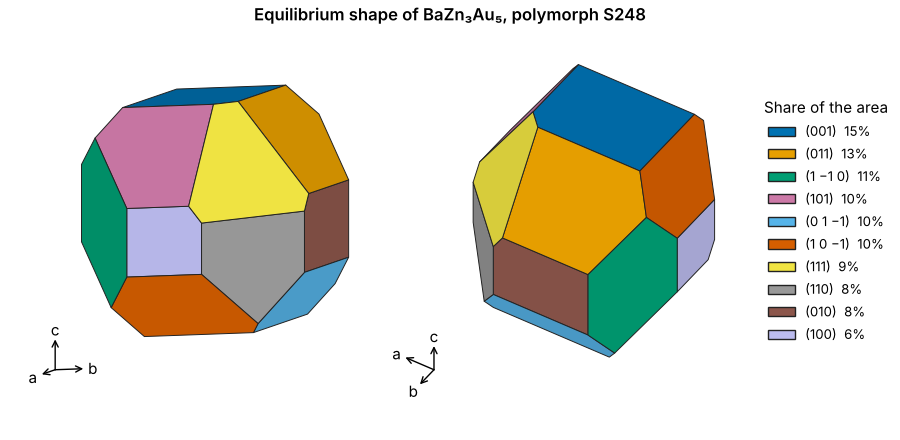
The equilibrium shape by Wulff's construction from PET-MAD's surface energies, seen from two directions. Faces that symmetry makes equal share a colour with their opposites, and the arrows are the cell's edges.

The mean over the area is Σ share × γ = 1.079 J/m², and the faces' spread about it is 3% of that. With the distances in units of γ, the shape has an area of 17.9 and a volume of 6.438, so its shape factor A/V^(2/3) is 5.17, against (36π)^(1/3) = 4.84 for a sphere. The crystal has 20.18 Å³ an atom, so a particle whose volume is that of a cube of side L has a surface energy per atom of 67.34 meV/Å² × 5.17 × 20.18 Å³/L, which is 141 meV for 5 nm, 35 meV for 20 nm and 7 meV for 100 nm.

### Slabs in DFT

The faces (100) and (011) are calculated in r²SCAN+rVV10, in VASP with a 600 eV cutoff. As it is calculated here, without spin or U, the crystal is a metal, so its levels are smeared by a Gaussian of 0.1 eV, and the energies used are energy(sigma->0). Each run starts from PET-MAD's slab. After each DFT point, the next geometry is the least of PET-MAD's energy with its slope corrected to DFT's forces, within 0.2 Å.

#### The (100) face

The slab has 54 atoms in 3 repeats of the crystal, and as cut is 15.8 Å thick between its outermost atoms, with 15.8 Å of vacuum. Its surface cell is 7.368 by 9.142 Å at 79.8°, with an area of 66.30 Å², and its k-mesh is 5×4×1. The cut breaks 6 Au–Au bonds, 10 Au–Ba bonds, 7 Au–Zn bonds, 2 Zn–Zn bonds and 6 Ba–Zn bonds in each surface cell. For speed the projectors are applied in real space, here and in the crystal's run. Its two sides differ, so a dipole correction is applied, and the energy is the mean of the two. The 18 atoms nearest the middle are held.

The crystal itself is calculated first, in a cell with the same surface vectors and a 5×4×6 mesh, so that errors of the mesh cancel. VASP printed:

```
  FREE ENERGIE OF THE ION-ELECTRON SYSTEM (eV)
  ---------------------------------------------------
  free  energy   TOTEN  =      -607.59011190 eV

  energy  without entropy=     -607.56570170  energy(sigma->0) =     -607.57790680

 POSITION                                       TOTAL-FORCE (eV/Angst)
 -----------------------------------------------------------------------------------
      5.81746      4.04343      2.63234         0.022101      0.002803     -0.025603
      0.83352      1.73295      4.85069         0.051418      0.009829      0.020767
      8.38500      8.71133      3.31642         0.001321     -0.033236      0.002974
      8.09823      8.22786      0.58635        -0.007413     -0.005362     -0.020204
      4.58773      5.99267      0.91701         0.012674      0.022556      0.017002
      3.19549      4.32798      2.31548        -0.038084     -0.025884      0.000190
      3.07851      0.49893      1.90987         0.015590      0.006071      0.014540
      8.39742      5.47549      5.13995        -0.011379     -0.016493      0.009665
      0.91504      3.32539      2.70639         0.041043      0.010163      0.005682
      4.63422      3.44839      0.33812         0.004300     -0.051936      0.018009
      4.62522      6.09030      3.74003        -0.014707      0.025517     -0.001386
      5.68028      1.93907      4.26801        -0.020365     -0.023331     -0.005028
      3.07721      2.73167      4.38542        -0.045191      0.012187     -0.020537
      2.35478      6.81182      2.14575        -0.005759      0.000734     -0.005730
      3.24780      8.25452      4.80542        -0.015290      0.019704      0.008789
      6.50530      1.62382      1.51077        -0.006937      0.033147     -0.018498
      6.21018      8.24803      4.80355         0.006285      0.041726      0.004631
      6.87643      6.63931      2.20435         0.010393     -0.028194     -0.005263
 -----------------------------------------------------------------------------------
    total drift:                                0.006436      0.001812     -0.011653
```

Its 18 atoms have −607.5779 eV, or −33.75433 eV each, and its largest force is 0.056 eV/Å. Those leftover forces are taken off the slab's, and the work that they do is added back to its energy, so that only the face moves the atoms.

The slab's point 1:

```
       N       E                     dE             d eps       ncg     rms          rms(c)
DAV:   1    -0.181695532364E+04   -0.18170E+04   -0.27622E+01 16065   0.677E+01    0.225E+01
DAV:   2    -0.182066801547E+04   -0.37127E+01   -0.62051E+01 17505   0.732E+01    0.229E+01
DAV:   3    -0.181403567342E+04    0.66323E+01   -0.33085E+01 20700   0.462E+01    0.193E+01
DAV:   4    -0.181444881533E+04   -0.41314E+00   -0.60725E+00 19200   0.242E+01    0.153E+01
DAV:   5    -0.181411442596E+04    0.33439E+00   -0.42170E+00 17235   0.235E+01    0.337E+00
DAV:   6    -0.181419898477E+04   -0.84559E-01   -0.10128E+00 19245   0.736E+00    0.263E+00
DAV:   7    -0.181412269630E+04    0.76288E-01   -0.23468E-01 17610   0.786E+00    0.116E+00
DAV:   8    -0.181413105176E+04   -0.83555E-02   -0.13886E-01 20340   0.239E+00    0.588E-01
DAV:   9    -0.181413343637E+04   -0.23846E-02   -0.30917E-02 15675   0.235E+00    0.571E-01
DAV:  10    -0.181413452228E+04   -0.10859E-02   -0.13897E-02 15585   0.204E+00    0.232E-01
DAV:  11    -0.181413564158E+04   -0.11193E-02   -0.44473E-03 18495   0.823E-01    0.178E-01
DAV:  12    -0.181413612159E+04   -0.48001E-03   -0.98520E-04 17820   0.175E-01    0.148E-01
DAV:  13    -0.181413712697E+04   -0.10054E-02   -0.30371E-04 13590   0.219E-01    0.747E-02
DAV:  14    -0.181413810553E+04   -0.97856E-03   -0.29247E-04 12750   0.843E-02    0.455E-02
DAV:  15    -0.181413888294E+04   -0.77741E-03   -0.21384E-04 12450   0.676E-02    0.298E-02
DAV:  16    -0.181413926042E+04   -0.37747E-03   -0.46263E-05  8745   0.515E-02    0.250E-02
DAV:  17    -0.181414010702E+04   -0.84661E-03   -0.18457E-04  8970   0.907E-02    0.158E-02
DAV:  18    -0.181414069566E+04   -0.58864E-03   -0.26384E-04 12540   0.502E-02    0.158E-02
DAV:  19    -0.181414077966E+04   -0.83999E-04   -0.31968E-05  8625   0.444E-02    0.146E-02
DAV:  20    -0.181414099517E+04   -0.21551E-03   -0.41879E-05  8355   0.342E-02    0.136E-02
DAV:  21    -0.181414140000E+04   -0.40482E-03   -0.24991E-04  8835   0.476E-02    0.108E-02
DAV:  22    -0.181414147319E+04   -0.73192E-04   -0.96769E-05  9945   0.243E-02    0.986E-03
DAV:  23    -0.181414148336E+04   -0.10169E-04   -0.13285E-05  8160   0.191E-02
   1 F= -.18141415E+04 E0= -.18140987E+04  d E =-.855908E-01

  FREE ENERGIE OF THE ION-ELECTRON SYSTEM (eV)
  ---------------------------------------------------
  free  energy   TOTEN  =     -1814.14148336 eV

  energy  without entropy=    -1814.05589254  energy(sigma->0) =    -1814.09868795

 dipolmoment           0.000000      0.000000     -0.347162 electrons x Angstroem

 POSITION                                       TOTAL-FORCE (eV/Angst)
 -----------------------------------------------------------------------------------
      7.48138      7.83610      8.73002        -0.021767     -0.011692      0.036368
      4.51746      5.84406      8.69988         0.009004     -0.003023      0.071161
      2.16424      4.42023      9.08499        -0.003045     -0.026230     -0.011357
      5.31082      3.75158     10.40125         0.005284     -0.014674      0.072431
      8.49481      8.86827     10.94708        -0.040837     -0.067054      0.021324
      0.91102      1.75190     12.49072         0.023119     -0.001052     -0.037184
      8.38363      8.96876     13.62630         0.113519     -0.128639      0.119335
      4.87314      6.73357     13.95696         0.036988     -0.009153      0.103308
      3.48090      5.06888     15.35543        -0.107866      0.033787     -0.090459
      6.10287      4.78433     15.67229         0.021052      0.037009     -0.016023
      7.05694      0.45381     16.35637        -0.034864     -0.022882      0.046955
      1.11892      2.47385     17.89064         0.038899      0.018150     -0.245361
      7.08150      0.75745     19.11263         0.030809      0.001469      0.098305
      5.05996      7.42791     19.41624         0.039476      0.021883      0.074007
      3.96583      5.71907     21.25751        -0.034616      0.008508      0.056060
      6.51064      5.68605     21.07069        -0.024786      0.050430      0.030357
      7.12582      1.19496     21.85466         0.055696      0.063769     -0.026441
      1.14849      3.04127     23.21507        -0.073833      0.035881     -0.025058
      2.75141      0.53997      9.43875         0.002019     -0.020626      0.041974
      8.28504      5.45440     12.63385         0.004654      0.040923     -0.069062
      3.36392      1.23983     14.94982         0.005393      0.022285     -0.143164
      1.31457      6.21639     18.17990         0.094466     -0.034035      0.147812
      3.51807      1.97039     20.31100         0.090197     -0.045244      0.175152
      1.29719      7.20145     23.59702         0.007170     -0.003112     -0.123195
      4.22047      3.31138      8.10342         0.035920      0.011094      0.101541
      5.91327      1.31231      9.01316         0.089720      0.123892      0.044321
      2.32550      6.89414      9.75660         0.091151     -0.092830      0.014643
      7.03610      5.45151      9.26422        -0.062184      0.079505      0.034745
      7.82897      2.95270     10.27799         0.002656     -0.025162     -0.051772
      4.75412      6.12956     11.27601        -0.011813      0.007881     -0.048344
      5.49007      1.81086     12.05848        -0.032499      0.025364     -0.030994
      2.97823      3.04012     11.63683         0.026474     -0.057933      0.011840
      6.22445      8.20925     12.33737        -0.032684      0.020248     -0.088953
      3.28089      8.23895     12.39134         0.012955      0.059537      0.002099
      4.91963      4.18929     13.37807        -0.276626     -0.060698     -0.142999
      6.79071      2.36472     14.55072         0.135626      0.107884      0.168943
      2.64018      7.55272     15.18570        -0.019773     -0.010515     -0.053882
      7.16183      7.38021     15.24430         0.009856     -0.044962     -0.011424
      1.20045      4.06629     15.74634         0.042271     -0.020215     -0.088649
      4.91062      6.83120     16.77998        -0.027358     -0.064866      0.051188
      5.96569      2.67997     17.30796        -0.096063      0.043679      0.065996
      3.36261      3.47258     17.42537         0.054816      0.166709     -0.073270
      6.49559      8.98893     17.84350         0.003798     -0.036771     -0.005445
      3.53321      8.99542     17.84537        -0.089785     -0.072324      0.003905
      5.15770      4.89304     18.95354         0.056360     -0.058821     -0.009822
      7.23592      3.17131     20.03473        -0.080959      0.022621     -0.049563
      2.85392      8.12094     20.67263        -0.023915      0.005487     -0.002229
      7.36182      8.19331     20.61885         0.038034     -0.030799      0.015690
      1.56533      4.94929     21.36786        -0.004089     -0.055927      0.053227
      5.31350      7.63692     22.41663        -0.036000      0.056918     -0.045786
      6.15284      3.63807     22.65283         0.030619     -0.093382     -0.039522
      3.53170      3.79307     23.06018         0.005989      0.108931     -0.081185
      4.84822      1.11955     23.14448        -0.005881     -0.033829     -0.077514
      2.02703      0.68330     23.08856        -0.072748     -0.027392      0.025971
 -----------------------------------------------------------------------------------
    total drift:                               -0.005760      0.005285     -0.023255
```

The slab's point 2, which is its lowest:

```
       N       E                     dE             d eps       ncg     rms          rms(c)
DAV:   1    -0.174646760890E+04   -0.17465E+04   -0.38665E+03 19560   0.313E+02    0.332E+01
DAV:   2    -0.181109887381E+04   -0.64631E+02   -0.63286E+02 18510   0.891E+01    0.123E+01
DAV:   3    -0.181393628819E+04   -0.28374E+01   -0.28822E+01 19290   0.350E+01    0.690E+00
DAV:   4    -0.181415882664E+04   -0.22254E+00   -0.24460E+00 20190   0.119E+01    0.579E+00
DAV:   5    -0.181417382665E+04   -0.15000E-01   -0.43463E-01 19935   0.660E+00    0.547E+00
DAV:   6    -0.181417806293E+04   -0.42363E-02   -0.15168E-01 19530   0.419E+00    0.447E+00
DAV:   7    -0.181419256454E+04   -0.14502E-01   -0.11761E-01 18270   0.390E+00    0.205E+00
DAV:   8    -0.181421045566E+04   -0.17891E-01   -0.67328E-02 20505   0.170E+00    0.769E-01
DAV:   9    -0.181420954623E+04    0.90943E-03   -0.16572E-02 19830   0.154E+00    0.627E-01
DAV:  10    -0.181421099169E+04   -0.14455E-02   -0.78546E-03 20295   0.663E-01    0.715E-01
DAV:  11    -0.181421146906E+04   -0.47737E-03   -0.16683E-03 19590   0.462E-01    0.504E-01
DAV:  12    -0.181421159285E+04   -0.12379E-03   -0.14023E-03 18270   0.468E-01    0.125E-01
DAV:  13    -0.181421176976E+04   -0.17691E-03   -0.67872E-04 20835   0.130E-01    0.789E-02
DAV:  14    -0.181421172851E+04    0.41253E-04   -0.17093E-04 14685   0.164E-01    0.663E-02
DAV:  15    -0.181421179412E+04   -0.65610E-04   -0.10842E-04 10620   0.632E-02    0.273E-02
DAV:  16    -0.181421183393E+04   -0.39811E-04   -0.21880E-05  9285   0.496E-02    0.154E-02
DAV:  17    -0.181421185867E+04   -0.24740E-04   -0.14794E-05  7725   0.488E-02    0.144E-02
DAV:  18    -0.181421188006E+04   -0.21392E-04   -0.10988E-05  8025   0.253E-02    0.980E-03
DAV:  19    -0.181421189664E+04   -0.16583E-04   -0.91721E-06  7635   0.189E-02    0.752E-03
DAV:  20    -0.181421191375E+04   -0.17107E-04   -0.73439E-06  7755   0.200E-02    0.107E-02
DAV:  21    -0.181421196371E+04   -0.49960E-04   -0.16716E-05  7455   0.260E-02    0.660E-03
DAV:  22    -0.181421198414E+04   -0.20426E-04   -0.68808E-06  7680   0.152E-02    0.106E-02
DAV:  23    -0.181421199929E+04   -0.15156E-04   -0.62934E-06  7650   0.104E-02
   1 F= -.18142120E+04 E0= -.18141724E+04  d E =-.791090E-01

  FREE ENERGIE OF THE ION-ELECTRON SYSTEM (eV)
  ---------------------------------------------------
  free  energy   TOTEN  =     -1814.21199929 eV

  energy  without entropy=    -1814.13289031  energy(sigma->0) =    -1814.17244480

 dipolmoment           0.000000      0.000000     -0.320025 electrons x Angstroem

 POSITION                                       TOTAL-FORCE (eV/Angst)
 -----------------------------------------------------------------------------------
      7.51834      7.89285      8.72988         0.009516     -0.003315      0.007605
      4.51091      5.83279      8.72147         0.023055      0.025926      0.017598
      2.10196      4.47850      8.88499         0.043337     -0.009403     -0.012248
      5.37302      3.77699     10.49178        -0.019579     -0.012936     -0.009755
      8.48205      8.80456     10.97747         0.004653     -0.005894     -0.006313
      0.86543      1.76143     12.44740         0.043641      0.007501      0.001824
      8.38363      8.96876     13.62630         0.118929     -0.145165      0.167786
      4.87314      6.73357     13.95696         0.048036     -0.008081      0.127504
      3.48090      5.06888     15.35543        -0.091270      0.022758     -0.076856
      6.10287      4.78433     15.67229         0.022892      0.033564     -0.032530
      7.05694      0.45381     16.35637        -0.028925     -0.020442      0.059626
      1.11892      2.47385     17.89064         0.077155     -0.002766     -0.242741
      7.07648      0.76338     19.12424        -0.007852     -0.007646     -0.019418
      5.07711      7.45122     19.43055         0.007699      0.016532      0.013362
      3.85479      5.78809     21.15824        -0.035768     -0.016653     -0.022269
      6.43345      5.66405     21.12024         0.024858     -0.008879     -0.018732
      7.18282      1.24756     21.84235        -0.005024     -0.042932      0.007290
      1.26741      3.06198     23.30930         0.046571      0.017004      0.010188
      2.76737      0.53279      9.44910         0.015857     -0.011181      0.014838
      0.99949      5.48473     12.61797        -0.049045     -0.042138      0.017027
      3.36392      1.23983     14.94982        -0.022243      0.033075     -0.163458
      1.31457      6.21639     18.17990         0.066849     -0.035337      0.203008
      3.54418      1.99003     20.35266         0.039384     -0.003194      0.009385
      1.32453      7.20964     23.54210        -0.001679     -0.012986      0.010778
      4.23848      3.31041      8.21568         0.002853     -0.054005      0.014348
      5.99650      1.36701      9.08723        -0.023174      0.025210      0.000532
      2.35088      6.88370      9.74101        -0.013594      0.008119      0.021530
      7.01151      5.52470      9.27817         0.005120      0.026289     -0.019922
      7.90707      3.03684     10.25579         0.008244      0.004072      0.019750
      4.73304      6.13633     11.28616        -0.010498      0.017223     -0.017656
      5.49457      1.79230     12.07258         0.012964     -0.002427     -0.004777
      2.99497      2.97440     11.68173        -0.019322     -0.007510     -0.003341
      6.22493      8.19161     12.31629        -0.003152      0.058881      0.018539
      3.30194      8.27389     12.40271         0.000406      0.007835      0.007203
      4.91963      4.18929     13.37807        -0.224026     -0.040041     -0.137162
      6.79071      2.36472     14.55072         0.133330      0.119683      0.199459
      2.64018      7.55272     15.18570        -0.014851      0.004435     -0.039330
      7.16183      7.38021     15.24430         0.018501     -0.056460     -0.025856
      1.20045      4.06629     15.74634         0.032523     -0.010560     -0.108313
      4.91062      6.83120     16.77998        -0.036065     -0.024838      0.045605
      5.96569      2.67997     17.30796        -0.106964      0.041139      0.044230
      3.36261      3.47258     17.42537         0.039199      0.123753     -0.046573
      6.49559      8.98893     17.84350         0.018172     -0.005045      0.005635
      3.53321      8.99542     17.84537        -0.088456     -0.040401     -0.008809
      5.15232      4.92033     18.93405         0.006432     -0.052250      0.013739
      7.17009      3.18647     19.99325        -0.057225      0.034420     -0.014362
      2.85246      8.19243     20.65436        -0.002369      0.018103     -0.014330
      7.37227      8.18684     20.63112         0.002540     -0.034431     -0.005996
      1.49149      4.88559     21.39590         0.057190      0.010859      0.020817
      5.27449      7.64678     22.37031        -0.015151      0.037232     -0.003619
      6.25197      3.57451     22.70901        -0.070848     -0.010225     -0.027201
      3.62953      3.94741     22.99753        -0.013722      0.016322     -0.020879
      4.86683      1.09853     23.11039         0.030905     -0.004058      0.004630
      2.03059      0.67955     23.12311        -0.000012      0.021265      0.018612
 -----------------------------------------------------------------------------------
    total drift:                                0.001787      0.005935      0.029529
```

For each point the relaxation's driver returned the following. Its force is the largest on a free atom, after the crystal's are taken off.

| Point | Energy (eV) | Work added back (eV) | Largest force (eV/Å) | Surface energy (J/m²) | Expected further fall (J/m²) | Electronic cycles |
| --- | --- | --- | --- | --- | --- | --- |
| 1 | −1814.0987 | −0.0158 | 0.188 | 1.0414 | 0.0088 | 23 |
| 2 | −1814.1724 | −0.0222 | 0.057 | 1.0317 | 0.0010 | 23 |

At the lowest point, γ = (E_slab + W − N e_crystal)/2A = (−1814.1724 + (−0.0222) − 54 × (−33.75433))/(2 × 66.30) = 0.06439 eV/Å², or 1.032 J/m². PET-MAD gave 1.046. The largest force on a held atom is 0.27 eV/Å. The relaxation ends here, since a further step is expected to gain under 0.004 J/m².

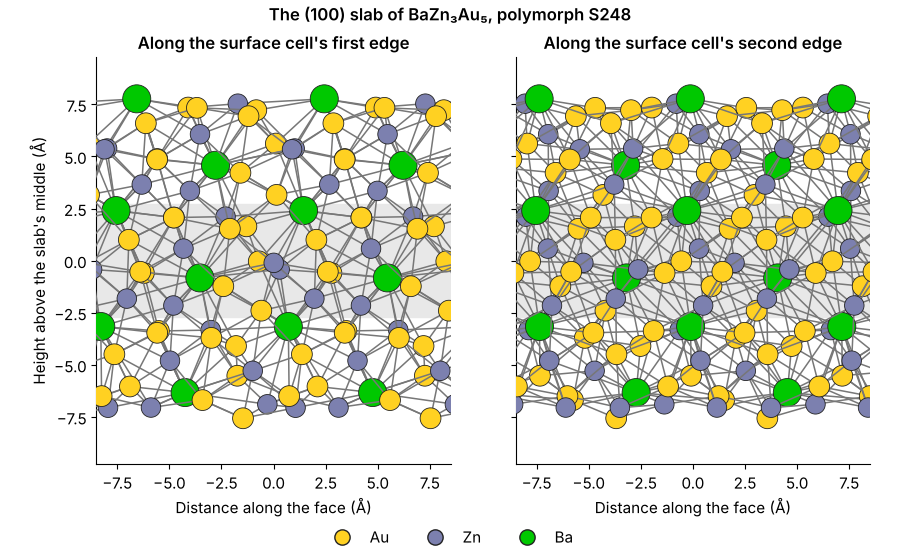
The (100) slab at its lowest point in DFT, seen edge on from two directions, with vacuum above and below. The grey band spans the atoms that were held where the crystal has them.

To test the thickness, the same cut is relaxed in PET-MAD with more repeats and a deeper skin of free atoms, in the cut's own symmetry. It returned:

| Atoms | Thickness (Å) | Energy (eV) | Crystal's energy per atom (eV) | γ (J/m²) |
| --- | --- | --- | --- | --- |
| 54 | 15.76 | −177.2804 | −3.443301 | 1.0461 |
| 72 | 21.24 | −239.3219 | −3.443301 | 1.0386 |
| 90 | 26.71 | −301.3767 | −3.443301 | 1.0295 |

The last repeat changes γ about as much as the one before, or more, so this test hasn't settled. The freed atoms may be relaxing as they would in the crystal, and not because of the face.

To test the mesh, the first point is run again on 6×5×1, with the crystal on 6×5×8. The crystal's energy and then the slab's:

```
  FREE ENERGIE OF THE ION-ELECTRON SYSTEM (eV)
  ---------------------------------------------------
  free  energy   TOTEN  =      -607.58135418 eV

  energy  without entropy=     -607.55956696  energy(sigma->0) =     -607.57046057

  FREE ENERGIE OF THE ION-ELECTRON SYSTEM (eV)
  ---------------------------------------------------
  free  energy   TOTEN  =     -1814.16872219 eV

  energy  without entropy=    -1814.09358428  energy(sigma->0) =    -1814.13115324
```

With −0.0196 eV of work added back, they give 1.0343 J/m² against 1.0414, a change of −0.0071.

Once relaxed it has Ba, Zn and Au outermost on top and Au and Zn below. The atom that moved most is Zn 3, by 1.48 Å. The atoms are numbered in the order of VASP's output. In the table x and y lie in the face and z is the height above the slab's middle, all in Å. The move is from the atom's place in the crystal, and a positive outward move is away from the middle. Neighbours are counted out to the bonds' cutoffs.

| Atom | x | y | z | Move | Outward | Neighbours in the crystal, as cut and relaxed |
| --- | --- | --- | --- | --- | --- | --- |
| Zn 1 | 7.518 | 7.893 | −7.049 | 0.887 | −0.582 | 12, 6, 7 |
| Zn 2 | 4.511 | 5.833 | −7.058 | 0.301 | −0.243 | 12, 7, 7 |
| Zn 3 | 2.102 | 4.479 | −6.894 | 1.484 | +0.992 | 10, 9, 7 |
| Zn 4 | 5.373 | 3.777 | −5.287 | 0.598 | −0.298 | 11, 10, 11 |
| Zn 5 | 8.482 | 8.805 | −4.802 | 0.167 | −0.099 | 12, 12, 11 |
| Zn 6 | 0.865 | 1.761 | −3.332 | 0.055 | −0.035 | 10, 10, 10 |
| Zn 7 | 8.384 | 8.969 | −2.153 | held |  | 12, 12, 12 |
| Zn 8 | 4.873 | 6.734 | −1.822 | held |  | 12, 12, 12 |
| Zn 9 | 3.481 | 5.069 | −0.424 | held |  | 10, 10, 10 |
| Zn 10 | 6.103 | 4.784 | −0.107 | held |  | 11, 11, 11 |
| Zn 11 | 7.057 | 0.454 | 0.577 | held |  | 12, 12, 12 |
| Zn 12 | 1.119 | 2.474 | 2.112 | held |  | 10, 10, 10 |
| Zn 13 | 7.076 | 0.763 | 3.345 | 0.060 | +0.020 | 12, 12, 12 |
| Zn 14 | 5.077 | 7.451 | 3.652 | 0.085 | −0.004 | 12, 12, 12 |
| Zn 15 | 3.855 | 5.788 | 5.379 | 0.337 | +0.325 | 10, 10, 10 |
| Zn 16 | 6.433 | 5.664 | 5.341 | 0.149 | −0.030 | 11, 11, 11 |
| Zn 17 | 7.183 | 1.248 | 6.063 | 0.168 | +0.008 | 12, 11, 11 |
| Zn 18 | 1.267 | 3.062 | 7.530 | 0.214 | −0.059 | 10, 7, 7 |
| Ba 19 | 2.767 | 0.533 | −6.330 | 0.314 | +0.023 | 24, 19, 18 |
| Ba 20 | 0.999 | 5.485 | −3.161 | 0.089 | +0.084 | 23, 23, 24 |
| Ba 21 | 3.364 | 1.240 | −0.829 | held |  | 24, 24, 24 |
| Ba 22 | 1.315 | 6.216 | 2.401 | held |  | 23, 23, 23 |
| Ba 23 | 3.544 | 1.990 | 4.574 | 0.130 | −0.075 | 24, 24, 24 |
| Ba 24 | 1.325 | 7.210 | 7.763 | 0.391 | −0.116 | 23, 12, 12 |
| Au 25 | 4.238 | 3.310 | −7.563 | 0.525 | −0.316 | 10, 5, 5 |
| Au 26 | 5.997 | 1.367 | −6.692 | 0.570 | −0.015 | 11, 8, 8 |
| Au 27 | 2.351 | 6.884 | −6.038 | 0.079 | −0.033 | 11, 9, 9 |
| Au 28 | 7.012 | 5.525 | −6.501 | 1.224 | +0.488 | 11, 9, 8 |
| Au 29 | 0.539 | 3.037 | −5.523 | 0.474 | +0.012 | 9, 8, 9 |
| Au 30 | 4.733 | 6.136 | −4.493 | 0.118 | +0.016 | 12, 12, 11 |
| Au 31 | 5.495 | 1.792 | −3.706 | 0.339 | −0.243 | 12, 12, 12 |
| Au 32 | 2.995 | 2.974 | −4.097 | 0.369 | +0.266 | 8, 8, 8 |
| Au 33 | 6.225 | 8.192 | −3.463 | 0.076 | +0.049 | 11, 11, 10 |
| Au 34 | 3.302 | 8.274 | −3.376 | 0.068 | −0.035 | 11, 11, 11 |
| Au 35 | 4.920 | 4.189 | −2.401 | held |  | 10, 10, 11 |
| Au 36 | 6.791 | 2.365 | −1.228 | held |  | 11, 11, 11 |
| Au 37 | 2.640 | 7.553 | −0.593 | held |  | 11, 11, 11 |
| Au 38 | 7.162 | 7.380 | −0.535 | held |  | 11, 11, 11 |
| Au 39 | 1.200 | 4.066 | −0.033 | held |  | 9, 9, 9 |
| Au 40 | 4.911 | 6.831 | 1.001 | held |  | 12, 12, 12 |
| Au 41 | 5.966 | 2.680 | 1.529 | held |  | 12, 12, 12 |
| Au 42 | 3.363 | 3.473 | 1.646 | held |  | 8, 8, 8 |
| Au 43 | 6.496 | 8.989 | 2.065 | held |  | 11, 11, 11 |
| Au 44 | 3.533 | 8.995 | 2.066 | held |  | 11, 11, 11 |
| Au 45 | 5.152 | 4.920 | 3.155 | 0.095 | +0.078 | 10, 10, 10 |
| Au 46 | 7.170 | 3.186 | 4.214 | 0.129 | −0.036 | 11, 11, 11 |
| Au 47 | 2.852 | 8.192 | 4.875 | 0.125 | −0.009 | 11, 11, 11 |
| Au 48 | 7.372 | 8.187 | 4.852 | 0.135 | −0.091 | 11, 11, 11 |
| Au 49 | 1.491 | 4.886 | 5.617 | 0.189 | +0.171 | 9, 9, 9 |
| Au 50 | 5.274 | 7.647 | 6.591 | 0.156 | +0.112 | 12, 10, 10 |
| Au 51 | 6.252 | 3.575 | 6.930 | 0.172 | −0.077 | 12, 8, 8 |
| Au 52 | 3.630 | 3.947 | 7.219 | 0.283 | +0.094 | 8, 6, 7 |
| Au 53 | 4.867 | 1.099 | 7.331 | 0.519 | −0.211 | 11, 7, 8 |
| Au 54 | 2.031 | 0.680 | 7.344 | 0.272 | −0.200 | 11, 7, 7 |

These are the cut slab's bonds that have an atom within 2 Å of the outermost ones, with the same pairs of atoms after relaxing.

| Bond | Count | Mean and range as cut (Å) | Relaxed (Å) |
| --- | --- | --- | --- |
| Au–Au | 20 | 2.927 (2.72 to 3.34) | 2.994 (2.66 to 4.12) |
| Au–Ba | 26 | 3.620 (3.25 to 4.12) | 3.631 (3.17 to 4.80) |
| Au–Zn | 33 | 2.661 (2.50 to 2.84) | 2.725 (2.48 to 3.98) |
| Ba–Zn | 16 | 3.936 (3.64 to 4.54) | 3.951 (3.48 to 4.59) |
| Zn–Zn | 6 | 2.766 (2.58 to 2.91) | 2.908 (2.61 to 3.71) |

The surface stress f is the face's pull on the crystal along it. VASP printed these stresses for the slab's lowest point and then for the crystal, where a negative one is tension. x and y are those of the coordinates above, in which the surface cell's edges are (7.368, 0.000) and (1.613, 8.998) Å.

```
  Direction    XX          YY          ZZ          XY          YZ          ZX
  in kB      -8.75788    -3.84841    -1.15270    -0.23702     0.24165    -0.11196

  Direction    XX          YY          ZZ          XY          YZ          ZX
  in kB      -1.46378     1.68380    -2.73195     0.39119    -0.28104     0.15993
```

With the slab's cell of 2092.4 Å³, and the 1089.6 Å³ that its atoms fill in the crystal, f = −0.01 (σ_slab V_slab − σ_crystal V_crystal)/2A in N/m. So f_xx = −0.01 × (−8.758 × 2092.4 − (−1.464) × 1089.6)/(2 × 66.30) = 1.26 N/m, and likewise f_yy = 0.75 and f_xy = 0.07. Its principal values are 0.74 and 1.27 N/m. A positive value means that the face would shrink, and each is the mean of the slab's two sides.

At point 1, one step from the lowest, the slab's stress was:

```
  Direction    XX          YY          ZZ          XY          YZ          ZX
  in kB      -9.17579    -6.06039    -2.73138     0.19209     0.35622    -0.77780
```

That step changes a principal value by at most 0.36 N/m.

At the starting geometry the slab's stress and the crystal's on the finer mesh were:

```
  Direction    XX          YY          ZZ          XY          YZ          ZX
  in kB      -9.19785    -6.05149    -2.46560     0.21120     0.28916    -0.61585

  Direction    XX          YY          ZZ          XY          YZ          ZX
  in kB      -2.41020     0.75547    -3.24010     0.46804    -0.26113     0.49575
```

There f_xx, f_yy and f_xy are 1.33, 1.09 and 0.00 N/m on the usual mesh, and 1.25, 1.02 and 0.01 on the finer. The largest change of a principal value is 0.08 N/m.

The error bar of this face's principal stresses, in N/m, is 0.358 for the last step and 0.078 for the mesh, which combine as √(0.358² + 0.078²) = 0.366. It leaves out the thickness and the held atoms.

By Tersoff and Hamann's rule, an STM's current follows the density of the states between the Fermi level and the bias, at the tip. The tip is set to follow the density that those states have on average 2.5 Å above the outermost atom, or 8 times their largest near 5 Å if that is more. From VASP's partial densities the program returned:

| States | Window on the slab's zero (eV) | Levels in it | Density followed (e/Å³) | Lowest and highest tip (Å) | Corrugation (Å) |
| --- | --- | --- | --- | --- | --- |
| filled | 1.21 to 1.71 | 43 | 2.09e−04 | 2.16 and 2.77 | 0.61 |
| empty | 1.71 to 2.21 | 47 | 3.22e−04 | 2.13 and 2.91 | 0.78 |

The tip is kept between −2.0 and 5 Å. An image that rests on few levels depends on the k-mesh.

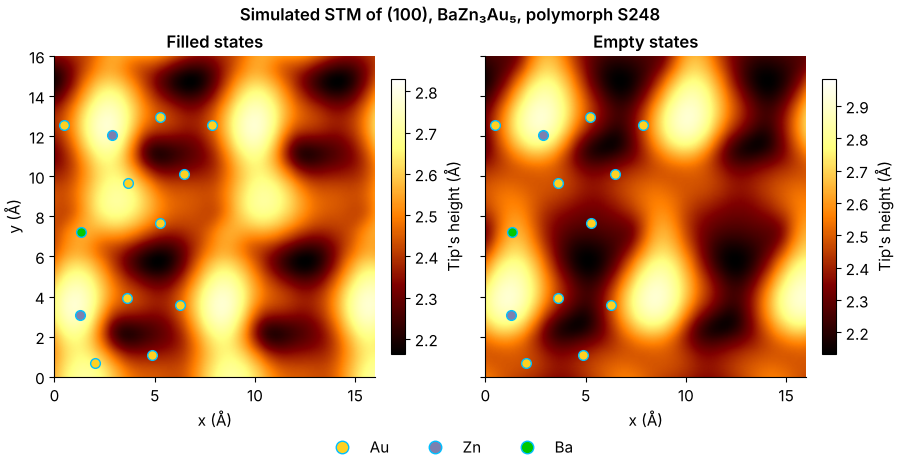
The (100) slab's upper side in a simulated constant-current STM, from its filled and empty states within 0.5 eV of the Fermi level. Heights are from the outermost atom, and the atoms within 1.2 Å of that are marked in the left half.

#### The (011) face

The slab has 54 atoms in 3 repeats of the crystal, and as cut is 17.3 Å thick between its outermost atoms, with 15.8 Å of vacuum. Its surface cell is 5.535 by 10.681 Å at 94.9°, with an area of 58.91 Å², and its k-mesh is 6×3×1. The cut breaks 8 Au–Ba bonds, 6 Au–Zn bonds, 5 Au–Au bonds and 9 Ba–Zn bonds in each surface cell. For speed the projectors are applied in real space, here and in the crystal's run. Its two sides differ, so a dipole correction is applied, and the energy is the mean of the two. The 18 atoms nearest the middle are held.

The crystal itself is calculated first, in a cell with the same surface vectors and a 6×3×6 mesh, so that errors of the mesh cancel. VASP printed:

```
  FREE ENERGIE OF THE ION-ELECTRON SYSTEM (eV)
  ---------------------------------------------------
  free  energy   TOTEN  =      -607.58793088 eV

  energy  without entropy=     -607.56364222  energy(sigma->0) =     -607.57578655

 POSITION                                       TOTAL-FORCE (eV/Angst)
 -----------------------------------------------------------------------------------
      3.37399     10.73474      2.60159        -0.021868      0.007783      0.019744
      0.75549      3.50628      3.10301         0.000576      0.019025      0.034732
      4.42826      4.28201      1.00316         0.006556      0.035935      0.000025
      1.64693      4.29850      0.82109        -0.012996      0.011541     -0.012568
      1.87390      8.29375      2.81464         0.011456     -0.021333      0.019980
      2.96331      9.04134      0.59664         0.006009     -0.003412     -0.035240
      3.33097      5.51115      4.66222         0.011756      0.014696      0.001747
      0.64507     11.15834      5.23595         0.004669     -0.002350     -0.012441
      3.47831     12.68410      4.27208         0.016604      0.028544      0.020241
      0.96284     10.39239      1.55914         0.009407      0.037126     -0.016552
      4.68273      8.47104      2.57086         0.004883     -0.028350     -0.014101
      0.07642      1.91064      1.17099        -0.006045      0.016579     -0.018924
      0.54439      3.85708      5.56886        -0.013175     -0.051540     -0.013035
      3.08444      6.49696      1.24204        -0.007071     -0.002596     -0.021659
      0.42045      6.00493      2.45290         0.002843     -0.027583      0.004509
      2.88334      2.39059      2.01239        -0.008121     -0.027020      0.014181
      0.57048      7.62507      4.92845         0.004189     -0.032306      0.026945
      3.35249      9.11068      4.92649        -0.009669      0.025262      0.002416
 -----------------------------------------------------------------------------------
    total drift:                               -0.003079      0.001204      0.010036
```

Its 18 atoms have −607.5758 eV, or −33.75421 eV each, and its largest force is 0.055 eV/Å. Those leftover forces are taken off the slab's, and the work that they do is added back to its energy, so that only the face moves the atoms.

The slab's point 1:

```
       N       E                     dE             d eps       ncg     rms          rms(c)
DAV:   1    -0.181502471254E+04   -0.18150E+04   -0.11311E-04  6660   0.145E-01    0.221E-01
DAV:   2    -0.181502453577E+04    0.17678E-03   -0.43913E-04 12315   0.482E-01    0.155E-01
DAV:   3    -0.181502466011E+04   -0.12435E-03   -0.17084E-03 14355   0.457E-01    0.988E-02
DAV:   4    -0.181502460580E+04    0.54319E-04   -0.17397E-03 12300   0.458E-01    0.440E-02
DAV:   5    -0.181502460925E+04   -0.34554E-05   -0.26465E-04  8985   0.302E-01    0.317E-02
DAV:   6    -0.181502465449E+04   -0.45242E-04   -0.76637E-05  9285   0.156E-01    0.122E-02
DAV:   7    -0.181502466453E+04   -0.10041E-04   -0.59512E-05  8325   0.740E-02
   1 F= -.18150247E+04 E0= -.18149879E+04  d E =-.735878E-01

  FREE ENERGIE OF THE ION-ELECTRON SYSTEM (eV)
  ---------------------------------------------------
  free  energy   TOTEN  =     -1815.02466453 eV

  energy  without entropy=    -1814.95107670  energy(sigma->0) =    -1814.98787062

 dipolmoment           0.000000      0.000000      0.273317 electrons x Angstroem

 POSITION                                       TOTAL-FORCE (eV/Angst)
 -----------------------------------------------------------------------------------
      4.43994      2.46564     10.36590         0.056624     -0.020893     -0.045218
      2.14465      8.35601     10.69578        -0.012661      0.018045     -0.002122
     -0.62779      8.25733     10.87639        -0.013263      0.028025     -0.003619
      4.62495      4.08548     12.45799        -0.031878     -0.010995     -0.036359
      3.19709      1.66534     12.59576        -0.003078     -0.029401     -0.008393
      1.16551      7.46634     12.90188         0.073162      0.026600     -0.025521
      4.63085      6.43203     16.55556         0.007294      0.004154     -0.012893
      3.31447      1.68919     16.78001        -0.039289      0.015186     -0.021708
      0.56050      1.67270     16.96208         0.031899      0.037608     -0.046956
     -0.49377      8.12543     18.56052        -0.040743      0.061938     -0.022834
      3.54144      5.68443     18.77356         0.065698     -0.018340     -0.050616
      2.42303      0.89697     19.06193         0.010596      0.088865      0.289947
     -0.70050     10.36628     22.67413         0.054923     -0.027951      0.003485
      3.69981      5.68281     22.87508         0.002791      0.040779     -0.020711
      0.88464      5.65101     23.05136         0.033055      0.084264      0.019470
      0.92360      1.54327     24.40977         0.012727     -0.036724     -0.027290
      3.67640      9.52877     24.84933         0.068138     -0.014786      0.060942
      2.98025      5.01008     25.24470        -0.058279     -0.002672     -0.113607
      3.43333      5.59921      8.45239         0.028379      0.085308      0.002726
      1.66403      0.63953      8.98201        -0.024344     -0.079688      0.006741
      3.71088      9.52780     14.45564         0.057212      0.010006      0.080801
      1.93270      4.53238     15.02937        -0.001961     -0.022576     -0.005753
      5.00615      2.84778     20.60239         0.023825      0.051686      0.088379
      2.27805      8.50806     21.07567        -0.031332     -0.033884      0.089491
      4.36107      2.12940      7.84106         0.066645      0.075547      0.112381
      3.54976      8.89211      8.59362         0.010185     -0.053489      0.019458
      0.72397      8.00053      8.55688        -0.039043      0.044336      0.088347
      0.66093      3.91641      8.93957        -0.049736     -0.082308     -0.014179
      0.50932      5.83891     10.97366        -0.002174      0.018655     -0.060404
      3.56894     10.52483     11.06919         0.000251      0.112813      0.058527
      2.32493      3.69376     11.18223        -0.012131      0.042582      0.019787
      3.29858      6.36033     11.78670        -0.033375     -0.006577     -0.014886
      0.85552     10.01515     12.28337        -0.018826     -0.047216     -0.065514
      0.50837      1.89830     12.38346        -0.017432     -0.041028     -0.088844
      4.76594      6.05814     14.06550        -0.076712      0.085553      0.151624
      4.64012      2.48472     14.71991        -0.031795      0.003573     -0.014722
      1.85811      0.99910     14.72187         0.065118     -0.030450      0.027094
      0.92431      7.87373     15.36229        -0.019204     -0.057836     -0.036911
      0.83624      9.94394     17.12991        -0.006137     -0.045036     -0.093999
      4.75198      3.88765     17.20097        -0.022832      0.016810     -0.104306
      2.63038      7.78307     17.51806         0.022618      0.031643     -0.137465
      3.64317     10.42389     17.97132        -0.077150      0.021435     -0.029175
      2.08799      3.39561     18.41182         0.008426     -0.049097     -0.016124
      0.81496      5.86172     18.52979         0.012876     -0.086633     -0.037676
     -0.39222     10.10290     20.21188         0.053310      0.048932      0.060176
     -0.51776      6.55237     20.85585        -0.031989     -0.026763      0.047712
      2.22835      4.98501     20.85075         0.041318     -0.100041      0.021796
      2.24303      1.18060     21.59969         0.056485     -0.020882      0.006416
      2.24367      3.41693     23.28468         0.053162     -0.034322      0.017372
     -0.46164      7.83155     23.44867        -0.018138     -0.001027     -0.093839
      3.90044      1.14785     23.89133        -0.097429      0.083638     -0.043879
      5.03539      3.72383     24.01515        -0.128377     -0.104311      0.043772
      2.30301      7.38104     24.39765         0.029202     -0.097919      0.037426
      1.04869      9.86044     24.60704        -0.006612      0.044862     -0.058347
 -----------------------------------------------------------------------------------
    total drift:                                0.010711     -0.002054     -0.235697
```

The slab's point 2, which is its lowest:

```
       N       E                     dE             d eps       ncg     rms          rms(c)
DAV:   1    -0.180213553153E+04   -0.18021E+04   -0.93111E+02 17865   0.131E+02    0.944E+00
DAV:   2    -0.181461576203E+04   -0.12480E+02   -0.11188E+02 16170   0.321E+01    0.275E+00
DAV:   3    -0.181502109379E+04   -0.40533E+00   -0.38482E+00 18750   0.109E+01    0.209E+00
DAV:   4    -0.181505651212E+04   -0.35418E-01   -0.56133E-01 18810   0.723E+00    0.142E+00
DAV:   5    -0.181505205634E+04    0.44558E-02   -0.29911E-01 19140   0.560E+00    0.152E+00
DAV:   6    -0.181505107858E+04    0.97777E-03   -0.99339E-02 18405   0.308E+00    0.109E+00
DAV:   7    -0.181505972316E+04   -0.86446E-02   -0.41943E-02 17565   0.196E+00    0.494E-01
DAV:   8    -0.181506192420E+04   -0.22010E-02   -0.11776E-02 17940   0.830E-01    0.215E-01
DAV:   9    -0.181506218684E+04   -0.26264E-03   -0.20477E-03 17580   0.458E-01    0.139E-01
DAV:  10    -0.181506226927E+04   -0.82433E-04   -0.90019E-04 17940   0.192E-01    0.103E-01
DAV:  11    -0.181506229066E+04   -0.21389E-04   -0.20397E-04 12435   0.963E-02    0.643E-02
DAV:  12    -0.181506230622E+04   -0.15564E-04   -0.46330E-05  8865   0.101E-01
   1 F= -.18150623E+04 E0= -.18150257E+04  d E =-.731199E-01

  FREE ENERGIE OF THE ION-ELECTRON SYSTEM (eV)
  ---------------------------------------------------
  free  energy   TOTEN  =     -1815.06230622 eV

  energy  without entropy=    -1814.98918637  energy(sigma->0) =    -1815.02574630

 dipolmoment           0.000000      0.000000      0.271419 electrons x Angstroem

 POSITION                                       TOTAL-FORCE (eV/Angst)
 -----------------------------------------------------------------------------------
      4.42902      2.48285     10.37859         0.003200      0.000679     -0.025280
      2.13953      8.37731     10.70852        -0.001374      0.009170     -0.012072
     -0.65182      8.27851     10.89191        -0.002056      0.032106     -0.000686
      4.63520      4.10687     12.43146        -0.016089     -0.004022      0.023044
      3.17889      1.68583     12.60014         0.010266     -0.039384      0.019431
      1.17389      7.47045     12.89686         0.004801      0.021318      0.036072
      4.63085      6.43203     16.55556         0.003073     -0.001330     -0.011239
      3.31447      1.68919     16.78001        -0.038943      0.015495     -0.019524
      0.56050      1.67270     16.96208         0.026217      0.043868     -0.031017
     -0.49377      8.12543     18.56052        -0.041708      0.039786      0.009845
      3.54144      5.68443     18.77356         0.050955     -0.043537     -0.038777
      2.42303      0.89697     19.06193         0.048285      0.076227      0.252286
     -0.68511     10.35052     22.67783         0.003087     -0.001210     -0.034540
      3.70478      5.66024     22.90274        -0.003123      0.021709     -0.011655
      0.89055      5.62342     23.08608        -0.000392      0.019080      0.000263
      0.91058      1.51137     24.42236        -0.014305      0.009287     -0.001120
      3.71090      9.50722     24.86848         0.007831     -0.007681     -0.011403
      2.84919      4.93823     25.19921         0.004474     -0.011521      0.011740
      3.43042      5.62705      8.45938         0.011012      0.011444     -0.002771
      1.64223      0.63332      8.99373         0.003604     -0.009994     -0.009010
      3.71088      9.52780     14.45564         0.041187      0.017172      0.085927
      1.93270      4.53238     15.02937         0.007257     -0.018452     -0.017150
      5.03512      2.85178     20.65583        -0.004173      0.007869      0.004186
      2.27185      8.47372     21.12101         0.006895     -0.000848     -0.008387
      4.35134      2.14943      7.87420         0.004726      0.025477     -0.012436
      3.52854      8.88583      8.60168         0.004744      0.025009     -0.004062
      0.69690      8.03236      8.58565         0.017373     -0.034627     -0.010165
      0.65950      3.91767      8.94498        -0.012320     -0.040078     -0.015456
      0.50917      5.87472     10.93438        -0.008085     -0.012391     -0.002385
      3.55195     10.55409     11.09877         0.004602     -0.025450     -0.037139
      2.30989      3.72192     11.20534         0.020870      0.019669     -0.032746
      3.29754      6.37519     11.78585        -0.009355     -0.047996      0.015795
      0.83434     10.02460     12.27289         0.015179     -0.029487      0.030015
      0.50211      1.91246     12.37705         0.007695     -0.033960     -0.011855
      4.76594      6.05814     14.06550        -0.063376      0.091356      0.121635
      4.64012      2.48472     14.71991        -0.038912      0.015090     -0.033269
      1.85811      0.99910     14.72187         0.041196     -0.022918      0.024310
      0.92431      7.87373     15.36229        -0.021101     -0.065348     -0.066392
      0.83624      9.94394     17.12991        -0.002531     -0.044710     -0.087388
      4.75198      3.88765     17.20097        -0.021370      0.005683     -0.061356
      2.63038      7.78307     17.51806         0.019324      0.023397     -0.096159
      3.64317     10.42389     17.97132        -0.060548      0.010331      0.017708
      2.08799      3.39561     18.41182         0.014757     -0.067158     -0.015242
      0.81496      5.86172     18.52979         0.030874     -0.076607     -0.000806
     -0.38390     10.09843     20.21442        -0.002340      0.013797      0.024060
     -0.52158      6.49158     20.86796        -0.003281      0.074968      0.004867
      2.24880      4.95652     20.85808        -0.008102     -0.020821      0.049464
      2.29014      1.14250     21.58933        -0.047489     -0.036668      0.020211
      2.22033      3.36120     23.25493         0.009314      0.053004      0.022775
     -0.45603      7.81834     23.41339        -0.021549      0.003118      0.024283
      3.89102      1.12346     23.90242         0.017859      0.033460     -0.040595
      5.00304      3.70018     24.06705         0.017867     -0.022476     -0.006210
      2.31907      7.35157     24.44357        -0.015691      0.019845     -0.045747
      1.06201      9.83722     24.59472        -0.000308     -0.020740      0.016118
 -----------------------------------------------------------------------------------
    total drift:                                0.078192      0.075736     -0.073936
```

For each point the relaxation's driver returned the following. Its force is the largest on a free atom, after the crystal's are taken off.

| Point | Energy (eV) | Work added back (eV) | Largest force (eV/Å) | Surface energy (J/m²) | Expected further fall (J/m²) | Electronic cycles |
| --- | --- | --- | --- | --- | --- | --- |
| 1 | −1814.9879 | −0.0209 | 0.157 | 1.0496 | 0.0051 | 7 |
| 2 | −1815.0257 | −0.0200 | 0.070 | 1.0446 | 0.0018 | 12 |

At the lowest point, γ = (E_slab + W − N e_crystal)/2A = (−1815.0257 + (−0.0200) − 54 × (−33.75421))/(2 × 58.91) = 0.06520 eV/Å², or 1.045 J/m². PET-MAD gave 1.088. The largest force on a held atom is 0.27 eV/Å. The relaxation ends here, since a further step is expected to gain under 0.004 J/m².

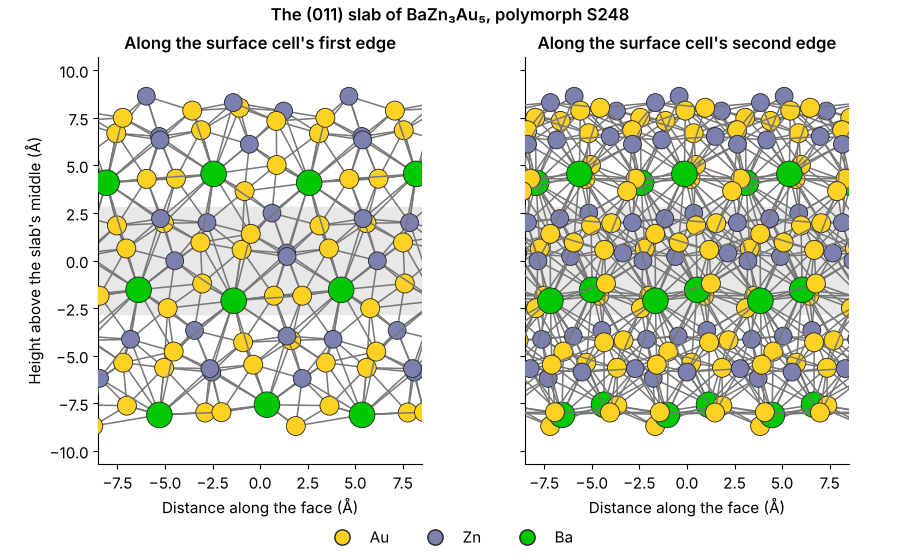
The (011) slab at its lowest point in DFT, seen edge on from two directions, with vacuum above and below. The grey band spans the atoms that were held where the crystal has them.

To test the thickness, the same cut is relaxed in PET-MAD with more repeats and a deeper skin of free atoms, in the cut's own symmetry. It returned:

| Atoms | Thickness (Å) | Energy (eV) | Crystal's energy per atom (eV) | γ (J/m²) |
| --- | --- | --- | --- | --- |
| 54 | 17.33 | −177.9823 | −3.444137 | 1.0880 |
| 72 | 23.49 | −239.9904 | −3.444137 | 1.0862 |
| 90 | 29.66 | −301.9889 | −3.444137 | 1.0856 |

Once relaxed it has Zn outermost on top and Au and Ba below. The atom that moved most is Au 27, by 0.43 Å. The atoms are numbered in the order of VASP's output. In the table x and y lie in the face and z is the height above the slab's middle, all in Å. The move is from the atom's place in the crystal, and a positive outward move is away from the middle. Neighbours are counted out to the bonds' cutoffs.

| Atom | x | y | z | Move | Outward | Neighbours in the crystal, as cut and relaxed |
| --- | --- | --- | --- | --- | --- | --- |
| Zn 1 | 4.429 | 2.483 | −6.185 | 0.191 | +0.011 | 10, 10, 10 |
| Zn 2 | 2.140 | 8.377 | −5.855 | 0.159 | −0.094 | 12, 12, 12 |
| Zn 3 | 4.883 | 8.279 | −5.672 | 0.123 | −0.095 | 12, 12, 12 |
| Zn 4 | 4.635 | 4.107 | −4.132 | 0.045 | −0.036 | 11, 11, 11 |
| Zn 5 | 3.179 | 1.686 | −3.964 | 0.026 | +0.008 | 12, 12, 12 |
| Zn 6 | 1.174 | 7.470 | −3.667 | 0.065 | 0.000 | 10, 10, 10 |
| Zn 7 | 4.631 | 6.432 | −0.008 | held |  | 10, 10, 10 |
| Zn 8 | 3.314 | 1.689 | 0.216 | held |  | 12, 12, 12 |
| Zn 9 | 0.560 | 1.673 | 0.398 | held |  | 12, 12, 12 |
| Zn 10 | −0.494 | 8.125 | 1.997 | held |  | 11, 11, 11 |
| Zn 11 | 3.541 | 5.684 | 2.210 | held |  | 12, 12, 12 |
| Zn 12 | 2.423 | 0.897 | 2.498 | held |  | 10, 10, 10 |
| Zn 13 | −0.685 | 10.351 | 6.114 | 0.193 | −0.043 | 10, 10, 10 |
| Zn 14 | 3.705 | 5.660 | 6.339 | 0.063 | −0.043 | 12, 11, 11 |
| Zn 15 | 0.891 | 5.623 | 6.522 | 0.092 | −0.042 | 12, 11, 11 |
| Zn 16 | 0.911 | 1.511 | 7.859 | 0.326 | −0.304 | 11, 7, 8 |
| Zn 17 | 3.711 | 9.507 | 8.305 | 0.295 | −0.071 | 12, 8, 8 |
| Zn 18 | 2.849 | 4.938 | 8.635 | 0.060 | −0.028 | 10, 5, 5 |
| Ba 19 | 3.430 | 5.627 | −8.104 | 0.228 | −0.169 | 24, 14, 14 |
| Ba 20 | 1.642 | 0.633 | −7.570 | 0.197 | −0.130 | 23, 16, 16 |
| Ba 21 | 3.711 | 9.528 | −2.108 | held |  | 24, 24, 24 |
| Ba 22 | 1.933 | 4.532 | −1.534 | held |  | 23, 23, 23 |
| Ba 23 | 5.035 | 2.852 | 4.092 | 0.071 | +0.035 | 24, 24, 24 |
| Ba 24 | 2.272 | 8.474 | 4.557 | 0.113 | −0.074 | 23, 23, 22 |
| Au 25 | 4.351 | 2.149 | −8.690 | 0.116 | +0.026 | 9, 5, 5 |
| Au 26 | 3.529 | 8.886 | −7.962 | 0.289 | −0.047 | 11, 8, 8 |
| Au 27 | 0.697 | 8.032 | −7.978 | 0.427 | −0.029 | 11, 8, 8 |
| Au 28 | 0.659 | 3.918 | −7.619 | 0.283 | +0.252 | 8, 7, 7 |
| Au 29 | 0.509 | 5.875 | −5.629 | 0.080 | +0.030 | 12, 12, 12 |
| Au 30 | 3.552 | 10.554 | −5.465 | 0.115 | −0.063 | 11, 11, 11 |
| Au 31 | 2.310 | 3.722 | −5.358 | 0.165 | +0.147 | 10, 10, 10 |
| Au 32 | 3.298 | 6.375 | −4.778 | 0.051 | +0.020 | 11, 11, 11 |
| Au 33 | 0.834 | 10.025 | −4.291 | 0.043 | −0.027 | 11, 11, 11 |
| Au 34 | 0.502 | 1.912 | −4.187 | 0.096 | −0.013 | 12, 12, 12 |
| Au 35 | 4.766 | 6.058 | −2.498 | held |  | 9, 9, 9 |
| Au 36 | 4.640 | 2.485 | −1.844 | held |  | 11, 11, 11 |
| Au 37 | 1.858 | 0.999 | −1.842 | held |  | 11, 11, 11 |
| Au 38 | 0.924 | 7.874 | −1.201 | held |  | 8, 8, 8 |
| Au 39 | 0.836 | 9.944 | 0.566 | held |  | 12, 12, 12 |
| Au 40 | 4.752 | 3.888 | 0.637 | held |  | 11, 11, 11 |
| Au 41 | 2.630 | 7.783 | 0.954 | held |  | 10, 10, 10 |
| Au 42 | 3.643 | 10.424 | 1.408 | held |  | 11, 11, 11 |
| Au 43 | 2.088 | 3.396 | 1.848 | held |  | 11, 11, 11 |
| Au 44 | 0.815 | 5.862 | 1.966 | held |  | 12, 12, 12 |
| Au 45 | −0.384 | 10.098 | 3.651 | 0.029 | −0.017 | 9, 9, 9 |
| Au 46 | −0.522 | 6.492 | 4.304 | 0.021 | −0.017 | 11, 11, 11 |
| Au 47 | 2.249 | 4.957 | 4.294 | 0.067 | −0.029 | 11, 11, 11 |
| Au 48 | 2.290 | 1.143 | 5.026 | 0.145 | +0.062 | 8, 8, 8 |
| Au 49 | 2.220 | 3.361 | 6.691 | 0.113 | −0.040 | 12, 11, 11 |
| Au 50 | −0.456 | 7.818 | 6.850 | 0.111 | +0.047 | 11, 10, 10 |
| Au 51 | 3.891 | 1.123 | 7.339 | 0.223 | +0.219 | 10, 9, 9 |
| Au 52 | 5.003 | 3.700 | 7.503 | 0.140 | −0.070 | 11, 8, 8 |
| Au 53 | 2.319 | 7.352 | 7.880 | 0.209 | −0.134 | 11, 8, 8 |
| Au 54 | 1.062 | 9.837 | 8.031 | 0.172 | −0.101 | 12, 8, 8 |

These are the cut slab's bonds that have an atom within 2 Å of the outermost ones, with the same pairs of atoms after relaxing.

| Bond | Count | Mean and range as cut (Å) | Relaxed (Å) |
| --- | --- | --- | --- |
| Au–Au | 20 | 2.890 (2.72 to 3.15) | 2.878 (2.77 to 3.19) |
| Au–Ba | 30 | 3.640 (3.25 to 4.15) | 3.612 (3.26 to 4.37) |
| Au–Zn | 29 | 2.662 (2.52 to 2.88) | 2.637 (2.53 to 2.92) |
| Ba–Zn | 11 | 4.000 (3.61 to 4.54) | 3.910 (3.59 to 4.42) |
| Zn–Zn | 5 | 2.720 (2.57 to 2.91) | 2.795 (2.55 to 3.25) |

The surface stress f is the face's pull on the crystal along it. VASP printed these stresses for the slab's lowest point and then for the crystal, where a negative one is tension. x and y are those of the coordinates above, in which the surface cell's edges are (5.535, 0.000) and (−0.908, 10.643) Å.

```
  Direction    XX          YY          ZZ          XY          YZ          ZX
  in kB      -6.52193    -1.47680    -0.33010     1.69637    -0.84110     0.11723

  Direction    XX          YY          ZZ          XY          YZ          ZX
  in kB      -3.65801     0.00385    -0.57575     0.07584    -1.35008     1.08801
```

With the slab's cell of 1951.5 Å³, and the 1089.6 Å³ that its atoms fill in the crystal, f = −0.01 (σ_slab V_slab − σ_crystal V_crystal)/2A in N/m. So f_xx = −0.01 × (−6.522 × 1951.5 − (−3.658) × 1089.6)/(2 × 58.91) = 0.74 N/m, and likewise f_yy = 0.24 and f_xy = −0.27. Its principal values are 0.12 and 0.86 N/m. A positive value means that the face would shrink, and each is the mean of the slab's two sides.

At point 1, one step from the lowest, the slab's stress was:

```
  Direction    XX          YY          ZZ          XY          YZ          ZX
  in kB      -6.07883    -2.08479    -1.01145     1.49699    -1.34227     0.05916
```

That step changes a principal value by at most 0.09 N/m.

The error bar of this face's principal stresses, in N/m, is 0.094 for the last step and 0.078 for the mesh, as tested on (100), which combine as √(0.094² + 0.078²) = 0.122. It leaves out the thickness and the held atoms.

By Tersoff and Hamann's rule, an STM's current follows the density of the states between the Fermi level and the bias, at the tip. The tip is set to follow the density that those states have on average 2.5 Å above the outermost atom, or 8 times their largest near 5 Å if that is more. From VASP's partial densities the program returned:

| States | Window on the slab's zero (eV) | Levels in it | Density followed (e/Å³) | Lowest and highest tip (Å) | Corrugation (Å) |
| --- | --- | --- | --- | --- | --- |
| filled | 1.51 to 2.01 | 38 | 1.70e−04 | 1.71 and 3.13 | 1.42 |
| empty | 2.01 to 2.51 | 48 | 2.51e−04 | 1.73 and 3.08 | 1.35 |

The tip is kept between −2.0 and 5 Å. An image that rests on few levels depends on the k-mesh.

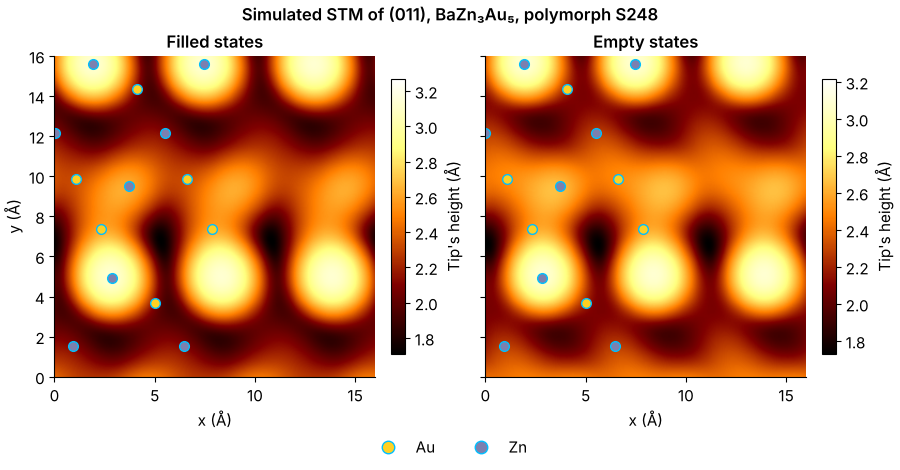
The (011) slab's upper side in a simulated constant-current STM, from its filled and empty states within 0.5 eV of the Fermi level. Heights are from the outermost atom, and the atoms within 1.2 Å of that are marked in the left half.

### What the slabs give

| Face | DFT (J/m²) | PET-MAD (J/m²) | Ratio | 2γ in DFT (meV/Å²) |
| --- | --- | --- | --- | --- |
| (100) | 1.032 | 1.046 | 0.99 | 128.8 |
| (011) | 1.045 | 1.088 | 0.96 | 130.4 |

The errors of (100) in J/m² are 0.001 for further relaxation, 0.017 for the thickness and 0.007 for the mesh, which combine as √(0.001² + 0.017² + 0.007²) = 0.018. The errors of (011) in J/m² are 0.002 for further relaxation, 0.002 for the thickness and 0.007 for the mesh, which combine as √(0.002² + 0.002² + 0.007²) = 0.008. The mesh's was found on (100), and is taken for every face. The error bars cover further relaxation, the thickness and the mesh. They don't cover the functional's own error.

The least work that parts the crystal along (100) is that of making two faces, 2γ = 2.063 J/m². A real crack takes more.

### Result

Of the 2 faces calculated in r²SCAN+rVV10, the lowest is (100) at 1.03 ± 0.02 J/m², with Ba, Zn and Au outermost on top and Au and Zn below. Its cut breaks 6 Au–Au bonds, 10 Au–Ba bonds, 7 Au–Zn bonds, 2 Zn–Zn bonds and 6 Ba–Zn bonds in each surface cell. Making two such faces takes 2γ = 2.06 J/m², or 129 meV/Å². Next comes (011) at 1.04 ± 0.01 J/m². Within the error bars (100) ties with (011). PET-MAD gives 1.05 and 1.09 for these. The error bars cover further relaxation, the thickness and the mesh. They don't cover the functional's own error. In PET-MAD the 10 faces run from 1.05 to 1.13 J/m².

By PET-MAD's energies the equilibrium crystal has the most area on (001) (15% of its area), (011) (13%) and (1 −1 0) (11%), with a mean of 1.08 J/m².

### Limits

The faces are clean, in vacuum and at 0 K, and have the crystal's own composition. A rearrangement that one shake missed, a reconstruction in a larger cell, another termination or adsorbed molecules could lower them. The two sides of (100) differ, so its energy is their mean. The two sides of (011) differ, so its energy is their mean. (001) has no DFT value, since its run didn't finish. Spin–orbit coupling is left out, though it is strong in Au. PET-MAD's test of the thickness didn't settle on (100), so that part of its error bar is unsure.
